# Simulated properties of Na4Tl2Zn12Ag3Hg3Au36, polymorph F2

The nominal charges in Na4Tl2Zn12Ag3Hg3Au36 are Na +1, Tl +1, Zn +2, Ag +1, Hg +1 and Au -1. A structure search gave the polymorphs and their orderings their names. “The learned potential” is the interatomic potential of that search. These logs supplement a report on the compound, whose other calculations supply the inputs that aren't derived here.

F2-166, an ordering of polymorph F2, as relaxed in r²SCAN+rVV10 with no U, in fractional coordinates:
P1; a 9.707, b 10.564, c 10.577, α 84.3, β 79.5, γ 74.8
Na 0.050 0.898 0.909
Na 0.444 0.592 0.598
Na 0.724 0.561 0.239
Na 0.112 0.256 0.931
Tl 0.614 0.758 0.428
Tl 0.553 0.393 0.408
Zn 0.718 0.046 0.723
Zn 0.948 0.604 0.621
Zn 0.553 0.882 0.888
Zn 0.782 0.436 0.785
Zn 0.386 0.715 0.053
Zn 0.614 0.271 0.948
Zn 0.222 0.547 0.215
Zn 0.442 0.106 0.114
Zn 0.049 0.382 0.382
Zn 0.276 0.940 0.284
Zn 0.885 0.212 0.551
Zn 0.118 0.768 0.454
Ag 0.383 0.227 0.574
Ag 0.945 0.089 0.097
Ag 0.648 0.194 0.198
Hg 0.888 0.730 0.075
Hg 0.282 0.419 0.761
Hg 0.216 0.064 0.742
Au 0.958 0.641 0.350
Au 0.719 0.014 0.988
Au 0.834 0.844 0.529
Au 0.837 0.807 0.809
Au 0.144 0.700 0.702
Au 0.520 0.954 0.641
Au 0.788 0.474 0.520
Au 0.547 0.848 0.150
Au 0.663 0.680 0.698
Au 0.671 0.638 0.978
Au 0.976 0.532 0.867
Au 0.356 0.787 0.806
Au 0.617 0.306 0.685
Au 0.379 0.677 0.316
Au 0.498 0.514 0.859
Au 0.508 0.469 0.138
Au 0.811 0.362 0.033
Au 0.193 0.620 0.969
Au 0.446 0.142 0.850
Au 0.215 0.505 0.488
Au 0.330 0.345 0.029
Au 0.335 0.304 0.305
Au 0.780 0.923 0.257
Au 0.024 0.453 0.135
Au 0.277 0.978 0.017
Au 0.051 0.340 0.655
Au 0.157 0.180 0.192
Au 0.169 0.139 0.471
Au 0.475 0.037 0.361
Au 0.858 0.284 0.300
Au 0.113 0.813 0.179
Au 0.887 0.174 0.823
Au 0.990 0.011 0.360
Au 0.003 0.973 0.643
Au 0.307 0.867 0.533
Au 0.686 0.114 0.474
Na has 9 Au at 2.87–3.23 Å; Tl has 8 or 10 Au at 2.93–3.23 Å; Zn has 8 or 9 Au at 2.61–2.97 Å; Ag has 8 or 9 Au at 2.85–3.12 Å; Hg has 9 or 10 Au at 2.80–3.19 Å; Au–Au contacts of 2.84–3.13 Å.
By those neighbours, the Na polyhedra share edges with one another and form chains; the Tl polyhedra share edges with one another and form isolated groups; the Zn polyhedra share edges and faces with one another and form sheets; the Ag polyhedra share faces with one another and form isolated groups; the Hg polyhedra share edges with one another and form isolated groups. All the bonds between cations and anions together form a three-dimensional network.

F2-1, one ordering of polymorph F2, as partly relaxed in r²SCAN+rVV10 with no U, in fractional coordinates:
P1; a 9.664, b 10.576, c 10.596, α 84.0, β 74.6, γ 80.0
Na 0.384 0.573 0.239
Na 0.116 0.922 0.269
Na 0.719 0.238 0.577
Na 0.057 0.899 0.910
Tl 0.947 0.090 0.104
Tl 0.282 0.757 0.440
Zn 0.281 0.277 0.952
Zn 0.051 0.385 0.398
Zn 0.449 0.115 0.119
Zn 0.220 0.217 0.561
Zn 0.616 0.946 0.284
Zn 0.385 0.053 0.730
Zn 0.785 0.783 0.451
Zn 0.557 0.881 0.895
Zn 0.947 0.616 0.617
Zn 0.720 0.716 0.064
Zn 0.116 0.449 0.787
Zn 0.888 0.547 0.228
Ag 0.448 0.589 0.608
Ag 0.777 0.261 0.937
Ag 0.357 0.797 0.801
Hg 0.550 0.410 0.411
Hg 0.885 0.074 0.748
Hg 0.616 0.425 0.771
Au 0.050 0.648 0.354
Au 0.289 0.007 0.988
Au 0.173 0.471 0.150
Au 0.166 0.191 0.195
Au 0.858 0.303 0.303
Au 0.479 0.363 0.048
Au 0.216 0.481 0.527
Au 0.447 0.846 0.156
Au 0.336 0.309 0.319
Au 0.332 0.027 0.359
Au 0.024 0.135 0.466
Au 0.642 0.199 0.214
Au 0.386 0.317 0.692
Au 0.622 0.681 0.324
Au 0.505 0.138 0.486
Au 0.498 0.857 0.532
Au 0.192 0.970 0.636
Au 0.808 0.031 0.385
Au 0.553 0.151 0.859
Au 0.781 0.513 0.492
Au 0.668 0.973 0.657
Au 0.660 0.692 0.694
Au 0.219 0.738 0.075
Au 0.974 0.868 0.550
Au 0.716 0.980 0.023
Au 0.950 0.347 0.659
Au 0.840 0.799 0.821
Au 0.830 0.525 0.862
Au 0.521 0.639 0.970
Au 0.145 0.695 0.716
Au 0.888 0.814 0.189
Au 0.117 0.180 0.821
Au 0.008 0.638 0.988
Au 0.994 0.358 0.025
Au 0.690 0.470 0.133
Au 0.314 0.528 0.879
Na has 9 or 10 Au at 2.85–3.19 Å; Tl has 9 Au at 2.92–3.21 Å; Zn has 8 or 9 Au at 2.62–2.99 Å; Ag has 8 or 9 Au at 2.85–3.19 Å; Hg has 9 Au at 2.89–3.12 Å; Au–Au contacts of 2.85–3.14 Å.
By those neighbours, the Na polyhedra share corners, edges and faces with one another and form isolated groups; no two Tl share an anion; the Zn polyhedra share edges and faces with one another and form sheets; the Ag polyhedra share faces with one another and form isolated groups; the Hg polyhedra share edges with one another and form isolated groups. All the bonds between cations and anions together form a three-dimensional network.

F2-435, an ordering of polymorph F2, as partly relaxed in r²SCAN+rVV10 with no U, in fractional coordinates:
P1; a 9.631, b 10.623, c 10.637, α 83.0, β 80.2, γ 74.3
Na 0.722 0.059 0.736
Na 0.389 0.723 0.071
Na 0.882 0.238 0.577
Na 0.107 0.764 0.424
Tl 0.947 0.581 0.587
Tl 0.613 0.254 0.922
Zn 0.046 0.884 0.890
Zn 0.624 0.775 0.445
Zn 0.885 0.717 0.052
Zn 0.448 0.604 0.615
Zn 0.714 0.554 0.219
Zn 0.282 0.436 0.785
Zn 0.550 0.387 0.392
Zn 0.116 0.268 0.955
Zn 0.386 0.219 0.559
Zn 0.949 0.093 0.130
Zn 0.216 0.050 0.722
Zn 0.648 0.181 0.208
Ag 0.775 0.426 0.765
Ag 0.448 0.090 0.095
Ag 0.054 0.390 0.397
Hg 0.548 0.899 0.909
Hg 0.220 0.561 0.241
Hg 0.279 0.920 0.256
Au 0.889 0.666 0.312
Au 0.773 0.984 0.017
Au 0.809 0.869 0.546
Au 0.857 0.783 0.808
Au 0.164 0.679 0.689
Au 0.502 0.973 0.637
Au 0.714 0.509 0.483
Au 0.613 0.812 0.177
Au 0.639 0.700 0.700
Au 0.692 0.614 0.972
Au 0.994 0.507 0.861
Au 0.332 0.808 0.806
Au 0.553 0.342 0.651
Au 0.446 0.647 0.348
Au 0.475 0.537 0.866
Au 0.532 0.444 0.140
Au 0.831 0.334 0.029
Au 0.171 0.634 0.966
Au 0.380 0.173 0.819
Au 0.282 0.477 0.514
Au 0.310 0.364 0.035
Au 0.364 0.284 0.304
Au 0.793 0.943 0.286
Au 0.001 0.467 0.137
Au 0.216 0.008 0.989
Au 0.114 0.310 0.684
Au 0.146 0.197 0.202
Au 0.192 0.128 0.479
Au 0.488 0.013 0.357
Au 0.830 0.305 0.302
Au 0.066 0.828 0.145
Au 0.952 0.143 0.849
Au 0.982 0.046 0.387
Au 0.027 0.951 0.643
Au 0.330 0.846 0.524
Au 0.665 0.141 0.472
Na has 9 Au at 2.89–3.20 Å; Tl has 8 or 9 Au at 2.90–3.23 Å; Zn has 8 to 10 Au at 2.61–3.13 Å; Ag has 8 or 9 Au at 2.83–3.19 Å; Hg has 9 Au at 2.88–3.29 Å; Au–Au contacts of 2.77–3.14 Å.
By those neighbours, the Na polyhedra share edges and faces with one another and form isolated groups; no two Tl share an anion; the Zn polyhedra share corners, edges and faces with one another and form sheets; the Ag polyhedra share edges with one another and form isolated groups; the Hg polyhedra share edges with one another and form isolated groups. All the bonds between cations and anions together form a three-dimensional network.

A calculation below may use another cell or other axes, or relax the structure again.

## Charges and bonding of Na4Tl2Zn12Ag3Hg3Au36 in polymorph F2

Values are weighted means over 2 orderings of this polymorph, ordering F2-166 (P1) (56%) and ordering F2-1 (P1) (37%), which together stand for 93% of its weight at 300 K. Each one's share includes the orderings that it stands for, which have no DFT of their own.

Bader's analysis divides space at the surfaces across which the electron density has no gradient, so that each nucleus has a basin. The basins were found in the density of all electrons, rebuilt from the projector-augmented waves, with the weights of Yu and Trinkle in critic2. The smooth valence density was then added up in them, since a grid can't resolve the cusps at the nuclei.

### Ordering F2-166 (P1)

The cell has 60 atoms, and these vectors in Å, which fix the axes x, y and z and all fractional coordinates: a₁ = (9.7075, 0.0152, -0.0047); a₂ = (2.7589, 10.1973, -0.0062); a₃ = (1.9309, 0.5810, 10.3833). The density is that of r²SCAN+rVV10 in VASP at 600 eV, on a 4×4×3 mesh of k-points, and is tabulated on a grid of 162×180×180 points.

```
       N       E                     dE             d eps       ncg     rms          rms(c)
DAV:   1    -0.221243728797E+04   -0.22124E+04   -0.30839E+01 47880   0.388E+01    0.195E+01
DAV:   2    -0.221098079552E+04    0.14565E+01   -0.74070E+00 48896   0.308E+01    0.165E+01
DAV:   3    -0.221105384601E+04   -0.73050E-01   -0.12794E+00 51088   0.808E+00    0.123E+01
DAV:   4    -0.221106432810E+04   -0.10482E-01   -0.37168E-01 45480   0.107E+01    0.234E+00
DAV:   5    -0.221104645161E+04    0.17876E-01   -0.16542E-01 43856   0.817E+00    0.483E-01
DAV:   6    -0.221105190263E+04   -0.54510E-02   -0.56291E-02 53760   0.136E+00    0.373E-01
DAV:   7    -0.221105216716E+04   -0.26454E-03   -0.55115E-03 45720   0.514E-01    0.293E-01
DAV:   8    -0.221105210474E+04    0.62422E-04   -0.12252E-03 40264   0.692E-01    0.187E-01
DAV:   9    -0.221105195147E+04    0.15327E-03   -0.67131E-04 38696   0.199E-01    0.549E-02
DAV:  10    -0.221105192815E+04    0.23325E-04   -0.45183E-04 36328   0.301E-01    0.479E-02
DAV:  11    -0.221105193802E+04   -0.98688E-05   -0.10820E-04 22024   0.541E-02
   1 F= -.22110519E+04 E0= -.22110140E+04  d E =-.759008E-01
```

This is critic2's table, with the atoms in order of atomic number. Volumes are in bohr³, each of 0.14818 Å³. The last column has the valence electrons in each basin, and the columns cp, ncp and mult, which label the sites, aren't used. Nor are Pop and Lap, the sums of the whole density and its Laplacian, which the cusps spoil.

```
* Integrated atomic properties
# Integrable properties 1 to 4
# Id   cp   ncp   Name  Z   mult     Volume            Pop             Lap          electrons
  1    1    1      Na   11  --   5.07114705E+01  1.01524047E+01  5.93613316E-01  6.20115871E+00
  2    2    2      Na   11  --   5.14529925E+01  1.01472944E+01 -1.48903357E-01  6.19976865E+00
  3    3    3      Na   11  --   5.14620017E+01  1.03933424E+01 -2.26197193E-01  6.20005867E+00
  4    4    4      Na   11  --   5.04574572E+01  1.02536172E+01 -2.24927243E+00  6.20219363E+00
  5    5    5      Zn   30  --   7.35458563E+01  2.83422477E+01 -3.60387352E-01  1.13334445E+01
  6    6    6      Zn   30  --   7.36630451E+01  2.82058897E+01 -2.73297934E-01  1.13336497E+01
  7    7    7      Zn   30  --   7.38687824E+01  2.84802681E+01 -1.31339779E+00  1.13388821E+01
  8    8    8      Zn   30  --   7.36562399E+01  2.82567013E+01  5.55333637E-01  1.13309278E+01
  9    9    9      Zn   30  --   7.34821461E+01  2.81530020E+01  6.56074096E+00  1.13289841E+01
  10   10   10     Zn   30  --   7.46157889E+01  2.81602189E+01  8.58114965E-01  1.13613256E+01
  11   11   11     Zn   30  --   7.38691958E+01  2.87305806E+01 -1.16285560E+00  1.13389019E+01
  12   12   12     Zn   30  --   7.46184239E+01  2.83669008E+01  8.46035884E-01  1.13613422E+01
  13   13   13     Zn   30  --   7.37438481E+01  3.02569173E+01  1.08308746E-01  1.13361940E+01
  14   14   14     Zn   30  --   7.39469900E+01  3.03744320E+01 -4.99906836E+00  1.13328165E+01
  15   15   15     Zn   30  --   7.47832657E+01  2.89064209E+01 -1.67092179E+00  1.13415742E+01
  16   16   16     Zn   30  --   7.39464675E+01  3.01114438E+01  1.17415602E+00  1.13405549E+01
  17   17   17     Ag   47  --   1.10309275E+02  4.60853915E+01  2.23786995E+00  1.87804547E+01
  18   18   18     Ag   47  --   1.19207944E+02  4.55763665E+01  5.56003655E+00  1.88591843E+01
  19   19   19     Ag   47  --   1.08656632E+02  4.69158532E+01  1.64525171E+00  1.88743116E+01
  20   20   20     Au   79  --   1.37836234E+02  7.69062799E+01 -5.12078085E-01  1.94088004E+01
  21   21   21     Au   79  --   1.36478742E+02  7.50244038E+01 -8.03867186E-01  1.94167798E+01
  22   22   22     Au   79  --   1.24674892E+02  8.20615659E+01 -2.43616675E+00  1.92572505E+01
  23   23   23     Au   79  --   1.29838470E+02  7.44201594E+01 -8.19609283E-01  1.93032548E+01
  24   24   24     Au   79  --   1.36962044E+02  7.68292887E+01  9.29516142E-01  1.93550491E+01
  25   25   25     Au   79  --   1.28044749E+02  7.60326530E+01  3.50816144E+00  1.92836351E+01
  26   26   26     Au   79  --   1.44635075E+02  7.44123416E+01 -1.29515864E+00  1.94929690E+01
  27   27   27     Au   79  --   1.36542746E+02  7.59685910E+01 -3.33554108E+00  1.93993323E+01
  28   28   28     Au   79  --   1.30998789E+02  7.49148677E+01 -4.87284715E-01  1.93185315E+01
  29   29   29     Au   79  --   1.30203942E+02  8.24146247E+01 -1.68777144E+00  1.92962945E+01
  30   30   30     Au   79  --   1.32061963E+02  8.60763255E+01 -2.97015445E+00  1.93031094E+01
  31   31   31     Au   79  --   1.36318311E+02  7.63272264E+01  7.92915555E-01  1.93463148E+01
  32   32   32     Au   79  --   1.38415337E+02  8.26661067E+01  1.09265111E+00  1.94306120E+01
  33   33   33     Au   79  --   1.44637078E+02  7.95645228E+01 -1.45765939E+00  1.94952069E+01
  34   34   34     Au   79  --   1.29837505E+02  7.41631686E+01  1.19436295E+00  1.92965662E+01
  35   35   35     Au   79  --   1.32308295E+02  7.55993178E+01 -2.34297924E-01  1.93487297E+01
  36   36   36     Au   79  --   1.37378119E+02  7.70806609E+01  2.28795725E+00  1.93807220E+01
  37   37   37     Au   79  --   1.31600818E+02  7.52373255E+01 -1.82119803E+00  1.92993554E+01
  38   38   38     Au   79  --   1.35724539E+02  7.71878095E+01  8.07574154E-01  1.93926820E+01
  39   39   39     Au   79  --   1.38773006E+02  8.07294319E+01 -4.34344410E-01  1.94195455E+01
  40   40   40     Au   79  --   1.29364146E+02  7.66127846E+01 -6.80548305E+00  1.93041632E+01
  41   41   41     Au   79  --   1.26786189E+02  7.94529402E+01 -2.95138367E-01  1.93096519E+01
  42   42   42     Au   79  --   1.29090146E+02  7.66764382E+01  2.17119878E+00  1.91599154E+01
  43   43   43     Au   79  --   1.36116018E+02  7.63287056E+01 -1.67925451E-01  1.93524757E+01
  44   44   44     Au   79  --   1.41530336E+02  2.42006324E+02 -8.39379042E-01  1.94470211E+01
  45   45   45     Au   79  --   1.36457281E+02  7.94389245E+01  1.42173635E+00  1.93790201E+01
  46   46   46     Au   79  --   1.28795491E+02  7.37977837E+01  2.08546061E+00  1.92966587E+01
  47   47   47     Au   79  --   1.25363800E+02  7.68892027E+01 -2.26603973E+00  1.92579148E+01
  48   48   48     Au   79  --   1.28349619E+02  7.87957835E+01 -8.68414805E-01  1.92891212E+01
  49   49   49     Au   79  --   1.34000357E+02  9.03349265E+01 -3.68177696E+00  1.93571101E+01
  50   50   50     Au   79  --   1.35570929E+02  7.51777883E+01  2.38216961E+00  1.93660256E+01
  51   51   51     Au   79  --   1.41717728E+02  7.60951755E+01  1.20176327E+00  1.94416140E+01
  52   52   52     Au   79  --   1.23747335E+02  7.79151408E+01  6.63735295E-02  1.92200489E+01
  53   53   53     Au   79  --   1.29202679E+02  7.63159310E+01  8.84570115E-02  1.92926219E+01
  54   54   54     Au   79  --   1.33711415E+02  8.03720890E+01  1.62226888E+00  1.93379459E+01
  55   55   55     Au   79  --   1.28778436E+02  7.53056694E+01 -5.24592825E-01  1.92884759E+01
  56   56   56     Hg   80  --   1.36245649E+02  7.50297529E+01  3.33649516E+00  1.99089148E+01
  57   57   57     Hg   80  --   1.38741780E+02  7.64920518E+01 -4.38686742E+00  1.99467965E+01
  58   58   58     Hg   80  --   1.38782883E+02  7.62100383E+01  4.38226459E-01  1.99558093E+01
  59   59   59     Tl   81  --   1.43506232E+02  7.65912878E+01  2.96724279E+00  1.47006360E+01
  60   60   60     Tl   81  --   1.45029304E+02  7.63514343E+01  2.00105805E+00  1.47475985E+01
------------------------------------------------------------------------------------------------
  Sum                            6.93415623E+03  3.87167614E+03 -1.09901865E-10  1.00300001E+03
```

critic2 took 26.2 s, reading the grids included, with 16 threads (AMD EPYC).

The basins hold 1003.000 of the cell's 1003 valence electrons, and fill 1027.54 of its 1027.54 Å³. An atom's charge is the valence count that the calculation gives it, less the electrons N in its basin. Its radius is that of a sphere of the basin's volume.

| Site | Atoms | Fractional position | Valence | N | Charge (e) | Volume (Å³) | Radius (Å) |
| --- | --- | --- | --- | --- | --- | --- | --- |
| Na1 | 1 | 0.050 0.898 0.909 | 7 | 6.201 | +0.799 | 7.51 | 1.22 |
| Na2 | 1 | 0.444 0.592 0.598 | 7 | 6.200 | +0.800 | 7.62 | 1.22 |
| Na3 | 1 | 0.724 0.561 0.239 | 7 | 6.200 | +0.800 | 7.63 | 1.22 |
| Na4 | 1 | 0.112 0.256 0.931 | 7 | 6.202 | +0.798 | 7.48 | 1.21 |
| Tl1 | 1 | 0.614 0.758 0.428 | 15 | 14.701 | +0.299 | 21.27 | 1.72 |
| Tl2 | 1 | 0.553 0.393 0.408 | 15 | 14.748 | +0.252 | 21.49 | 1.72 |
| Zn1 | 1 | 0.718 0.046 0.723 | 12 | 11.333 | +0.667 | 10.90 | 1.38 |
| Zn2 | 1 | 0.948 0.604 0.621 | 12 | 11.334 | +0.666 | 10.92 | 1.38 |
| Zn3 | 1 | 0.553 0.882 0.888 | 12 | 11.339 | +0.661 | 10.95 | 1.38 |
| Zn4 | 1 | 0.782 0.436 0.785 | 12 | 11.331 | +0.669 | 10.91 | 1.38 |
| Zn5 | 1 | 0.386 0.715 0.053 | 12 | 11.329 | +0.671 | 10.89 | 1.37 |
| Zn6 | 1 | 0.614 0.271 0.948 | 12 | 11.361 | +0.639 | 11.06 | 1.38 |
| Zn7 | 1 | 0.222 0.547 0.215 | 12 | 11.339 | +0.661 | 10.95 | 1.38 |
| Zn8 | 1 | 0.442 0.106 0.114 | 12 | 11.361 | +0.639 | 11.06 | 1.38 |
| Zn9 | 1 | 0.049 0.382 0.382 | 12 | 11.336 | +0.664 | 10.93 | 1.38 |
| Zn10 | 1 | 0.276 0.940 0.284 | 12 | 11.333 | +0.667 | 10.96 | 1.38 |
| Zn11 | 1 | 0.885 0.212 0.551 | 12 | 11.342 | +0.658 | 11.08 | 1.38 |
| Zn12 | 1 | 0.118 0.768 0.454 | 12 | 11.341 | +0.659 | 10.96 | 1.38 |
| Ag1 | 1 | 0.383 0.227 0.574 | 19 | 18.780 | +0.220 | 16.35 | 1.57 |
| Ag2 | 1 | 0.945 0.089 0.097 | 19 | 18.859 | +0.141 | 17.66 | 1.62 |
| Ag3 | 1 | 0.648 0.194 0.198 | 19 | 18.874 | +0.126 | 16.10 | 1.57 |
| Hg1 | 1 | 0.887 0.730 0.075 | 20 | 19.909 | +0.091 | 20.19 | 1.69 |
| Hg2 | 1 | 0.282 0.419 0.761 | 20 | 19.947 | +0.053 | 20.56 | 1.70 |
| Hg3 | 1 | 0.216 0.064 0.742 | 20 | 19.956 | +0.044 | 20.57 | 1.70 |
| Au1 | 1 | 0.958 0.641 0.350 | 19 | 19.409 | -0.409 | 20.43 | 1.70 |
| Au2 | 1 | 0.719 0.014 0.988 | 19 | 19.417 | -0.417 | 20.22 | 1.69 |
| Au3 | 1 | 0.834 0.844 0.529 | 19 | 19.257 | -0.257 | 18.47 | 1.64 |
| Au4 | 1 | 0.837 0.807 0.809 | 19 | 19.303 | -0.303 | 19.24 | 1.66 |
| Au5 | 1 | 0.144 0.700 0.702 | 19 | 19.355 | -0.355 | 20.30 | 1.69 |
| Au6 | 1 | 0.520 0.954 0.641 | 19 | 19.284 | -0.284 | 18.97 | 1.65 |
| Au7 | 1 | 0.788 0.474 0.520 | 19 | 19.493 | -0.493 | 21.43 | 1.72 |
| Au8 | 1 | 0.547 0.848 0.150 | 19 | 19.399 | -0.399 | 20.23 | 1.69 |
| Au9 | 1 | 0.663 0.680 0.698 | 19 | 19.319 | -0.319 | 19.41 | 1.67 |
| Au10 | 1 | 0.671 0.638 0.978 | 19 | 19.296 | -0.296 | 19.29 | 1.66 |
| Au11 | 1 | 0.976 0.532 0.867 | 19 | 19.303 | -0.303 | 19.57 | 1.67 |
| Au12 | 1 | 0.356 0.787 0.806 | 19 | 19.346 | -0.346 | 20.20 | 1.69 |
| Au13 | 1 | 0.617 0.306 0.685 | 19 | 19.431 | -0.431 | 20.51 | 1.70 |
| Au14 | 1 | 0.379 0.677 0.316 | 19 | 19.495 | -0.495 | 21.43 | 1.72 |
| Au15 | 1 | 0.498 0.514 0.859 | 19 | 19.297 | -0.297 | 19.24 | 1.66 |
| Au16 | 1 | 0.508 0.469 0.138 | 19 | 19.349 | -0.349 | 19.61 | 1.67 |
| Au17 | 1 | 0.811 0.362 0.033 | 19 | 19.381 | -0.381 | 20.36 | 1.69 |
| Au18 | 1 | 0.193 0.620 0.969 | 19 | 19.299 | -0.299 | 19.50 | 1.67 |
| Au19 | 1 | 0.446 0.142 0.850 | 19 | 19.393 | -0.393 | 20.11 | 1.69 |
| Au20 | 1 | 0.215 0.505 0.488 | 19 | 19.419 | -0.419 | 20.56 | 1.70 |
| Au21 | 1 | 0.330 0.345 0.029 | 19 | 19.304 | -0.304 | 19.17 | 1.66 |
| Au22 | 1 | 0.335 0.304 0.305 | 19 | 19.310 | -0.310 | 18.79 | 1.65 |
| Au23 | 1 | 0.780 0.923 0.257 | 19 | 19.160 | -0.160 | 19.13 | 1.66 |
| Au24 | 1 | 0.024 0.453 0.135 | 19 | 19.352 | -0.352 | 20.17 | 1.69 |
| Au25 | 1 | 0.277 0.978 0.017 | 19 | 19.447 | -0.447 | 20.97 | 1.71 |
| Au26 | 1 | 0.051 0.340 0.655 | 19 | 19.379 | -0.379 | 20.22 | 1.69 |
| Au27 | 1 | 0.157 0.180 0.192 | 19 | 19.297 | -0.297 | 19.09 | 1.66 |
| Au28 | 1 | 0.169 0.139 0.471 | 19 | 19.258 | -0.258 | 18.58 | 1.64 |
| Au29 | 1 | 0.474 0.037 0.361 | 19 | 19.289 | -0.289 | 19.02 | 1.66 |
| Au30 | 1 | 0.858 0.284 0.300 | 19 | 19.357 | -0.357 | 19.86 | 1.68 |
| Au31 | 1 | 0.113 0.813 0.179 | 19 | 19.366 | -0.366 | 20.09 | 1.69 |
| Au32 | 1 | 0.887 0.174 0.823 | 19 | 19.442 | -0.442 | 21.00 | 1.71 |
| Au33 | 1 | 0.990 0.011 0.360 | 19 | 19.220 | -0.220 | 18.34 | 1.64 |
| Au34 | 1 | 0.003 0.973 0.643 | 19 | 19.293 | -0.293 | 19.15 | 1.66 |
| Au35 | 1 | 0.307 0.867 0.532 | 19 | 19.338 | -0.338 | 19.81 | 1.68 |
| Au36 | 1 | 0.686 0.114 0.474 | 19 | 19.288 | -0.288 | 19.08 | 1.66 |

For an error bar the charges were found again in r²SCAN with lighter settings: 500 eV, a 3×3×3 mesh, a grid of 144×150×150 points and no rVV10.

```
* Integrated atomic properties
# Integrable properties 1 to 4
# Id   cp   ncp   Name  Z   mult     Volume            Pop             Lap          electrons
  1    1    1      Na   11  --   5.08398034E+01  1.01146101E+01 -5.53567444E-01  6.20104550E+00
  2    2    2      Na   11  --   5.15670513E+01  1.02092735E+01  2.22477342E+00  6.19974444E+00
  3    3    3      Na   11  --   5.15723031E+01  1.04518076E+01 -1.12967209E+00  6.20000592E+00
  4    4    4      Na   11  --   5.05855444E+01  1.01334066E+01 -2.66177459E+00  6.20211866E+00
  5    5    5      Zn   30  --   7.33889334E+01  2.80309882E+01  2.50055386E+00  1.13279865E+01
  6    6    6      Zn   30  --   7.35229646E+01  2.80452048E+01  2.17556999E+00  1.13297597E+01
  7    7    7      Zn   30  --   7.36947622E+01  2.84601897E+01  2.00518074E+00  1.13332227E+01
  8    8    8      Zn   30  --   7.34634304E+01  2.79699762E+01  8.99462580E-01  1.13237400E+01
  9    9    9      Zn   30  --   7.32896148E+01  2.86864490E+01  2.45036617E+00  1.13221835E+01
  10   10   10     Zn   30  --   7.44319830E+01  2.80470388E+01  1.78178063E+00  1.13549203E+01
  11   11   11     Zn   30  --   7.36874745E+01  3.24858439E+01  1.60626632E+00  1.13326756E+01
  12   12   12     Zn   30  --   7.44228508E+01  3.08416699E+01  1.73332633E+00  1.13548883E+01
  13   13   13     Zn   30  --   7.35420624E+01  2.82244452E+01  1.70180435E+00  1.13288695E+01
  14   14   14     Zn   30  --   7.37759334E+01  2.81479418E+01  1.22410339E+00  1.13267392E+01
  15   15   15     Zn   30  --   7.46493987E+01  2.81508650E+01  3.18711367E+00  1.13369774E+01
  16   16   16     Zn   30  --   7.37893601E+01  3.28384128E+01  1.52427162E+00  1.13347465E+01
  17   17   17     Ag   47  --   1.10675883E+02  4.77352428E+01  1.19869785E+00  1.87880636E+01
  18   18   18     Ag   47  --   1.19555302E+02  4.52409649E+01  1.28032022E-01  1.88674582E+01
  19   19   19     Ag   47  --   1.08975003E+02  4.54571132E+01 -3.49170089E+00  1.88821145E+01
  20   20   20     Au   79  --   1.37820639E+02  7.59687385E+01 -1.81766748E+00  1.94118722E+01
  21   21   21     Au   79  --   1.36368776E+02  7.74164887E+01 -1.07867019E+00  1.94168296E+01
  22   22   22     Au   79  --   1.24708937E+02  7.53763668E+01  3.51408851E-01  1.92575104E+01
  23   23   23     Au   79  --   1.29920851E+02  7.53236528E+01 -2.19435858E+00  1.93093474E+01
  24   24   24     Au   79  --   1.36944859E+02  8.01824705E+01 -2.66465421E+00  1.93554966E+01
  25   25   25     Au   79  --   1.27982582E+02  9.27036451E+01  4.72393247E+00  1.92821743E+01
  26   26   26     Au   79  --   1.44637418E+02  7.86261038E+01  9.53015278E-02  1.94948993E+01
  27   27   27     Au   79  --   1.36655824E+02  7.67644707E+01  1.37192756E+00  1.94036398E+01
  28   28   28     Au   79  --   1.31020446E+02  7.74118589E+01 -2.13748661E-01  1.93212694E+01
  29   29   29     Au   79  --   1.30306749E+02  7.37063373E+01 -9.41294974E-01  1.92991809E+01
  30   30   30     Au   79  --   1.32075767E+02  7.69067501E+01 -3.64660911E+00  1.93034944E+01
  31   31   31     Au   79  --   1.36282329E+02  8.61818992E+01  1.90937852E-02  1.93464506E+01
  32   32   32     Au   79  --   1.38402028E+02  7.97849164E+01 -3.97122420E+00  1.94308760E+01
  33   33   33     Au   79  --   1.44650586E+02  7.29467474E+01 -1.87346065E+00  1.94976782E+01
  34   34   34     Au   79  --   1.29923679E+02  8.12524913E+01  8.88900428E-01  1.92987107E+01
  35   35   35     Au   79  --   1.32335172E+02  7.47034462E+01  9.98313041E-01  1.93525287E+01
  36   36   36     Au   79  --   1.37289653E+02  8.20322245E+01 -3.08723195E+00  1.93791901E+01
  37   37   37     Au   79  --   1.31647079E+02  8.00952446E+01  2.13488335E+00  1.93011621E+01
  38   38   38     Au   79  --   1.35737440E+02  7.34721946E+01  2.13723950E-01  1.93979726E+01
  39   39   39     Au   79  --   1.38720935E+02  8.71138349E+01  2.86512605E+00  1.94209571E+01
  40   40   40     Au   79  --   1.29411692E+02  7.41733423E+01  1.00714847E+00  1.93085999E+01
  41   41   41     Au   79  --   1.26759831E+02  7.51630244E+01 -1.22171844E+00  1.93088185E+01
  42   42   42     Au   79  --   1.29103308E+02  7.19953875E+01 -1.46942496E+00  1.91611786E+01
  43   43   43     Au   79  --   1.36072601E+02  7.69746935E+01  3.91917306E-01  1.93515716E+01
  44   44   44     Au   79  --   1.41526873E+02  7.37791744E+01 -2.83058596E-02  1.94504435E+01
  45   45   45     Au   79  --   1.36514850E+02  7.62776893E+01  8.73908089E-01  1.93813480E+01
  46   46   46     Au   79  --   1.28839714E+02  7.59133478E+01 -1.71252328E+00  1.92977533E+01
  47   47   47     Au   79  --   1.25381144E+02  7.56876252E+01 -6.25185069E+00  1.92592472E+01
  48   48   48     Au   79  --   1.28420068E+02  7.39096509E+01 -4.82364629E-01  1.92932130E+01
  49   49   49     Au   79  --   1.34016381E+02  7.49262113E+01 -6.50293341E-01  1.93578196E+01
  50   50   50     Au   79  --   1.35625218E+02  8.59301454E+01  2.89861441E+00  1.93675536E+01
  51   51   51     Au   79  --   1.41741810E+02  7.43838948E+01  9.37400713E-01  1.94451664E+01
  52   52   52     Au   79  --   1.23771078E+02  7.50361002E+01  3.02973196E+00  1.92216660E+01
  53   53   53     Au   79  --   1.29226842E+02  7.38788624E+01 -5.07326827E-01  1.92926675E+01
  54   54   54     Au   79  --   1.33770130E+02  9.24187916E+01 -7.91131171E+00  1.93396038E+01
  55   55   55     Au   79  --   1.28772134E+02  9.95752414E+01 -3.60941479E+00  1.92897535E+01
  56   56   56     Hg   80  --   1.36282460E+02  7.43372614E+01  7.83657629E-01  1.99081018E+01
  57   57   57     Hg   80  --   1.38775022E+02  7.84245989E+01 -1.22830570E+00  1.99456859E+01
  58   58   58     Hg   80  --   1.38964718E+02  7.54729866E+01  2.29640329E+00  1.99599615E+01
  59   59   59     Tl   81  --   1.43403995E+02  7.68147831E+01 -2.34765596E+00  1.46920455E+01
  60   60   60     Tl   81  --   1.44914956E+02  8.24020273E+01  4.52343535E+00  1.47392999E+01
------------------------------------------------------------------------------------------------
  Sum                            6.93415623E+03  3.74471617E+03 -2.01607619E-11  1.00300000E+03
```

critic2 took 13.8 s, reading the grids included, with 16 threads (Intel(R) Xeon(R) Processor @ 2.80GHz).

The error bar is the size of the change in each element's mean. It covers the settings, but neither the functional nor the choice of how to divide space.

| Element | First run (e) | Lighter settings (e) | ± |
| --- | --- | --- | --- |
| Na | +0.799 | +0.799 | 0.000 |
| Tl | +0.276 | +0.284 | 0.008 |
| Zn | +0.660 | +0.666 | 0.006 |
| Ag | +0.162 | +0.154 | 0.008 |
| Hg | +0.063 | +0.062 | 0.001 |
| Au | -0.343 | -0.345 | 0.002 |

Hirshfeld's rule divides space otherwise. It shares the density at each point among the atoms in proportion to their free, neutral densities, and usually gives smaller charges. Here it was applied to the smooth valence density of the first run.

```
* Integrated atomic properties
# Integrable properties 1 to 4
# Id   cp   ncp   Name  Z   mult     Volume            Pop             Lap          electrons
  1    1    1      Na   11  --   8.23815984E+01  1.09825535E+01  1.83160711E+00  7.02172586E+00
  2    2    2      Na   11  --   8.36826406E+01  1.09639170E+01  1.65398902E+00  7.00169673E+00
  3    3    3      Na   11  --   8.36647865E+01  1.12090895E+01  1.65314411E+00  7.00103979E+00
  4    4    4      Na   11  --   8.20042653E+01  1.10844856E+01  1.82149490E+00  7.02335831E+00
  5    5    5      Zn   30  --   9.03449949E+01  2.89554650E+01  1.03139662E+00  1.19467797E+01
  6    6    6      Zn   30  --   9.03076392E+01  2.88161730E+01  1.03788715E+00  1.19440506E+01
  7    7    7      Zn   30  --   9.03903043E+01  2.90879769E+01  1.06550619E+00  1.19466880E+01
  8    8    8      Zn   30  --   9.07476349E+01  2.88685284E+01  1.00846428E+00  1.19430411E+01
  9    9    9      Zn   30  --   9.05796953E+01  2.87671562E+01  1.04395692E+00  1.19434246E+01
  10   10   10     Zn   30  --   9.05898714E+01  2.87469649E+01  1.00631692E+00  1.19488358E+01
  11   11   11     Zn   30  --   9.04137800E+01  2.93370616E+01  1.02467252E+00  1.19455061E+01
  12   12   12     Zn   30  --   9.07020794E+01  2.89540320E+01  1.03232153E+00  1.19492348E+01
  13   13   13     Zn   30  --   9.06084264E+01  3.08663967E+01  1.00417666E+00  1.19458714E+01
  14   14   14     Zn   30  --   9.06140697E+01  3.09842663E+01  1.03696956E+00  1.19427099E+01
  15   15   15     Zn   30  --   9.14526599E+01  2.95094616E+01  1.02067062E+00  1.19446864E+01
  16   16   16     Zn   30  --   9.07269404E+01  3.07175869E+01  1.00386838E+00  1.19468683E+01
  17   17   17     Ag   47  --   1.16928194E+02  4.62855204E+01  2.02656327E-01  1.89733384E+01
  18   18   18     Ag   47  --   1.22615738E+02  4.57029976E+01  1.45832168E-01  1.89809196E+01
  19   19   19     Ag   47  --   1.11785187E+02  4.70192404E+01  5.08039538E-02  1.89701076E+01
  20   20   20     Au   79  --   1.25573755E+02  7.65148402E+01 -7.21529542E-01  1.90178989E+01
  21   21   21     Au   79  --   1.24234096E+02  7.46297889E+01 -6.74602871E-01  1.90240036E+01
  22   22   22     Au   79  --   1.18235494E+02  8.18142171E+01 -4.95709316E-01  1.90088535E+01
  23   23   23     Au   79  --   1.21747411E+02  7.41384132E+01 -5.13875304E-01  1.90226327E+01
  24   24   24     Au   79  --   1.26717761E+02  7.65141482E+01 -5.74171720E-01  1.90417822E+01
  25   25   25     Au   79  --   1.20848779E+02  7.57722816E+01 -4.85193031E-01  1.90234868E+01
  26   26   26     Au   79  --   1.28314872E+02  7.39345987E+01 -9.14826228E-01  1.90154832E+01
  27   27   27     Au   79  --   1.24531488E+02  7.55811762E+01 -7.07530275E-01  1.90121532E+01
  28   28   28     Au   79  --   1.22130231E+02  7.46119191E+01 -6.01444704E-01  1.90156134E+01
  29   29   29     Au   79  --   1.21966358E+02  8.21375534E+01 -5.29594102E-01  1.90204315E+01
  30   30   30     Au   79  --   1.23779877E+02  8.58003838E+01 -5.26713335E-01  1.90285287E+01
  31   31   31     Au   79  --   1.26275558E+02  7.60165115E+01 -5.64018647E-01  1.90374482E+01
  32   32   32     Au   79  --   1.25449315E+02  8.22542161E+01 -7.68657793E-01  1.90193058E+01
  33   33   33     Au   79  --   1.28251244E+02  7.90828951E+01 -9.26983977E-01  1.90138320E+01
  34   34   34     Au   79  --   1.21675723E+02  7.38857544E+01 -5.17880330E-01  1.90203665E+01
  35   35   35     Au   79  --   1.22593908E+02  7.52700905E+01 -6.40632571E-01  1.90200010E+01
  36   36   36     Au   79  --   1.26437650E+02  7.67357542E+01 -6.12829997E-01  1.90387604E+01
  37   37   37     Au   79  --   1.23450559E+02  7.49644704E+01 -5.02569089E-01  1.90278301E+01
  38   38   38     Au   79  --   1.24193385E+02  7.68155800E+01 -6.46786093E-01  1.90217437E+01
  39   39   39     Au   79  --   1.26095433E+02  8.03317106E+01 -7.48426303E-01  1.90226205E+01
  40   40   40     Au   79  --   1.21269716E+02  7.63275513E+01 -5.26564013E-01  1.90201335E+01
  41   41   41     Au   79  --   1.18822380E+02  7.91595742E+01 -5.56360110E-01  1.90162237E+01
  42   42   42     Au   79  --   1.25123088E+02  7.65390386E+01 -3.23144940E-01  1.90232009E+01
  43   43   43     Au   79  --   1.26021558E+02  7.60126575E+01 -5.76145490E-01  1.90383944E+01
  44   44   44     Au   79  --   1.27429759E+02  2.41585668E+02 -1.06555599E+00  1.90283044E+01
  45   45   45     Au   79  --   1.25214490E+02  7.90815259E+01 -6.51817079E-01  1.90228905E+01
  46   46   46     Au   79  --   1.20773863E+02  7.35184625E+01 -4.80921679E-01  1.90191038E+01
  47   47   47     Au   79  --   1.18894083E+02  7.66481161E+01 -4.21939846E-01  1.90176405E+01
  48   48   48     Au   79  --   1.21014649E+02  7.85318159E+01 -4.88782505E-01  1.90252873E+01
  49   49   49     Au   79  --   1.23918184E+02  9.00034247E+01 -6.54247537E-01  1.90266458E+01
  50   50   50     Au   79  --   1.24638032E+02  7.48302118E+01 -6.08117035E-01  1.90197724E+01
  51   51   51     Au   79  --   1.27797853E+02  7.56805025E+01 -7.60708643E-01  1.90289846E+01
  52   52   52     Au   79  --   1.18129718E+02  7.77025392E+01 -3.82546475E-01  1.90082110E+01
  53   53   53     Au   79  --   1.21272853E+02  7.60419800E+01 -5.07264496E-01  1.90197885E+01
  54   54   54     Au   79  --   1.24217632E+02  8.00621820E+01 -6.00440510E-01  1.90280945E+01
  55   55   55     Au   79  --   1.21304240E+02  7.50413131E+01 -4.89898522E-01  1.90242393E+01
  56   56   56     Hg   80  --   1.35541653E+02  7.50289508E+01 -5.21763047E-02  1.99083584E+01
  57   57   57     Hg   80  --   1.36986876E+02  7.64606321E+01 -9.31630687E-02  1.99163064E+01
  58   58   58     Hg   80  --   1.36659324E+02  7.61745554E+01 -7.46215760E-02  1.99212345E+01
  59   59   59     Tl   81  --   1.52870024E+02  7.69313135E+01  1.18728556E+00  1.50540194E+01
  60   60   60     Tl   81  --   1.53212852E+02  7.66489456E+01  1.12537059E+00  1.50605155E+01
------------------------------------------------------------------------------------------------
  Sum                            6.93415623E+03  3.87167614E+03  3.34939823E-08  1.00300001E+03
```

critic2 took 48.3 s, reading the grids included, with 16 threads (AMD EPYC).

| Element | Valence | Mean N | Hirshfeld charge (e) | Bader charge (e) |
| --- | --- | --- | --- | --- |
| Na | 7 | 7.012 | -0.012 | +0.799 |
| Tl | 15 | 15.057 | -0.057 | +0.276 |
| Zn | 12 | 11.946 | +0.054 | +0.660 |
| Ag | 19 | 18.975 | +0.025 | +0.162 |
| Hg | 20 | 19.915 | +0.085 | +0.063 |
| Au | 19 | 19.023 | -0.023 | -0.343 |

The nominal charges are oxidation states that were assumed with the composition, and not calculated, so they need not be this structure's. Against them the mean Bader charges are Na +0.80 for +1 (80%), Tl +0.28 for +1 (28%), Zn +0.66 for +2 (33%), Ag +0.16 for +1 (16%), Hg +0.06 for +1 (6%) and Au -0.34 for -1 (34%).

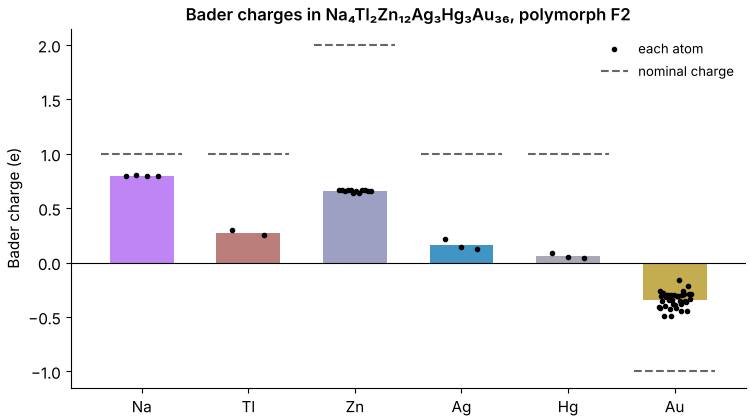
Ordering F2-166 (P1). The Bader charge of each atom (dots) and each element's mean (bars), with the assumed nominal charges (dashed).

Neighbours are pairs with no third atom in the sphere that they span, and within 1.2 times either atom's nearest distance, with each distance scaled by the two covalent radii. A contact with under a fifth of the density of the densest one between the same elements is left out, as is one whose line dips twice. Along each pair's straight line the density of all electrons was interpolated, and its least value found. That lies close to the bond critical point of an unbent bond. It is low where closed shells touch, and higher where electrons are shared. Its place divides the distance into two radii.

| Pair | Distance (Å) | In the cell | Least density (e/Å³) | First radius (Å) | Second radius (Å) |
| --- | --- | --- | --- | --- | --- |
| Zn8–Au21 | 2.613 | 1 | 0.324 | 1.18 | 1.44 |
| Zn12–Au35 | 2.620 | 1 | 0.319 | 1.18 | 1.44 |
| Zn1–Au4 | 2.633 | 1 | 0.313 | 1.18 | 1.45 |
| Zn9–Au30 | 2.651 | 1 | 0.298 | 1.19 | 1.46 |
| Zn12–Au3 | 2.651 | 1 | 0.304 | 1.17 | 1.48 |
| Zn9–Au1 | 2.654 | 1 | 0.304 | 1.17 | 1.49 |
| Zn4–Au15 | 2.656 | 1 | 0.300 | 1.17 | 1.49 |
| Zn11–Au34 | 2.656 | 1 | 0.299 | 1.20 | 1.46 |
| Zn2–Au3 | 2.657 | 1 | 0.299 | 1.20 | 1.46 |
| Zn6–Au2 | 2.657 | 1 | 0.301 | 1.17 | 1.49 |
| Zn10–Au27 | 2.661 | 1 | 0.296 | 1.20 | 1.46 |
| Zn11–Au28 | 2.662 | 1 | 0.298 | 1.17 | 1.49 |
| Zn1–Au34 | 2.663 | 1 | 0.298 | 1.17 | 1.49 |
| Zn5–Au18 | 2.663 | 1 | 0.296 | 1.20 | 1.46 |
| Zn3–Au4 | 2.664 | 1 | 0.296 | 1.20 | 1.47 |
| Zn7–Au22 | 2.666 | 1 | 0.295 | 1.20 | 1.47 |
| Zn4–Au11 | 2.667 | 1 | 0.294 | 1.20 | 1.47 |
| Zn5–Au10 | 2.667 | 1 | 0.295 | 1.17 | 1.49 |
| Zn10–Au33 | 2.667 | 1 | 0.294 | 1.17 | 1.49 |
| Zn6–Au21 | 2.668 | 1 | 0.294 | 1.20 | 1.47 |
| Zn8–Au8 | 2.669 | 1 | 0.292 | 1.20 | 1.47 |
| Zn12–Au14 | 2.669 | 1 | 0.293 | 1.20 | 1.47 |
| Zn6–Au15 | 2.670 | 1 | 0.293 | 1.20 | 1.47 |
| Zn8–Au27 | 2.670 | 1 | 0.293 | 1.20 | 1.47 |
| Zn1–Au13 | 2.671 | 1 | 0.290 | 1.20 | 1.47 |
| Zn2–Au5 | 2.672 | 1 | 0.291 | 1.20 | 1.47 |
| Zn2–Au9 | 2.673 | 1 | 0.292 | 1.20 | 1.47 |
| Zn9–Au28 | 2.673 | 1 | 0.292 | 1.18 | 1.50 |
| Zn9–Au22 | 2.673 | 1 | 0.290 | 1.18 | 1.50 |
| Zn4–Au9 | 2.674 | 1 | 0.292 | 1.18 | 1.50 |
| Zn6–Au17 | 2.675 | 1 | 0.292 | 1.20 | 1.47 |
| Zn7–Au24 | 2.675 | 1 | 0.289 | 1.20 | 1.47 |
| Zn9–Au7 | 2.675 | 1 | 0.289 | 1.20 | 1.47 |
| Zn2–Au11 | 2.679 | 1 | 0.288 | 1.21 | 1.47 |
| Zn7–Au1 | 2.679 | 1 | 0.288 | 1.18 | 1.50 |
| Zn1–Au6 | 2.680 | 1 | 0.287 | 1.21 | 1.47 |
| Zn7–Au16 | 2.681 | 1 | 0.288 | 1.21 | 1.47 |
| Zn3–Au12 | 2.684 | 1 | 0.285 | 1.21 | 1.48 |
| Zn7–Au18 | 2.684 | 1 | 0.286 | 1.21 | 1.48 |
| Zn3–Au19 | 2.685 | 1 | 0.285 | 1.18 | 1.50 |
| Zn3–Au10 | 2.685 | 1 | 0.285 | 1.21 | 1.48 |
| Zn11–Au7 | 2.685 | 1 | 0.285 | 1.18 | 1.50 |
| Zn12–Au5 | 2.685 | 1 | 0.284 | 1.21 | 1.48 |
| Zn9–Au24 | 2.687 | 1 | 0.283 | 1.21 | 1.48 |
| Zn10–Au29 | 2.692 | 1 | 0.281 | 1.21 | 1.48 |
| Zn11–Au36 | 2.692 | 1 | 0.281 | 1.21 | 1.48 |
| Zn12–Au20 | 2.693 | 1 | 0.282 | 1.21 | 1.48 |
| Zn10–Au14 | 2.695 | 1 | 0.280 | 1.19 | 1.51 |
| Zn5–Au16 | 2.697 | 1 | 0.278 | 1.21 | 1.48 |
| Zn3–Au6 | 2.699 | 1 | 0.278 | 1.21 | 1.48 |
| Zn5–Au12 | 2.699 | 1 | 0.279 | 1.21 | 1.48 |
| Zn8–Au29 | 2.700 | 1 | 0.280 | 1.19 | 1.51 |
| Zn2–Au20 | 2.701 | 1 | 0.277 | 1.19 | 1.51 |
| Zn4–Au32 | 2.702 | 1 | 0.274 | 1.22 | 1.49 |
| Zn4–Au17 | 2.703 | 1 | 0.277 | 1.22 | 1.49 |
| Zn5–Au25 | 2.708 | 1 | 0.270 | 1.22 | 1.49 |
| Zn6–Au32 | 2.708 | 1 | 0.275 | 1.22 | 1.49 |
| Zn11–Au13 | 2.708 | 1 | 0.276 | 1.19 | 1.52 |
| Zn1–Au36 | 2.709 | 1 | 0.271 | 1.22 | 1.49 |
| Zn4–Au26 | 2.709 | 1 | 0.274 | 1.22 | 1.49 |
| Zn7–Au14 | 2.712 | 1 | 0.271 | 1.19 | 1.52 |
| Zn2–Au26 | 2.716 | 1 | 0.270 | 1.20 | 1.52 |
| Zn10–Au35 | 2.717 | 1 | 0.270 | 1.22 | 1.49 |
| Zn1–Au19 | 2.719 | 1 | 0.267 | 1.22 | 1.50 |
| Zn12–Au33 | 2.721 | 1 | 0.268 | 1.20 | 1.52 |
| Zn5–Au31 | 2.722 | 1 | 0.269 | 1.20 | 1.52 |
| Zn11–Au30 | 2.724 | 1 | 0.266 | 1.23 | 1.50 |
| Zn12–Au1 | 2.724 | 1 | 0.263 | 1.23 | 1.50 |
| Zn5–Au8 | 2.729 | 1 | 0.266 | 1.20 | 1.53 |
| Zn2–Au7 | 2.733 | 1 | 0.261 | 1.20 | 1.53 |
| Zn10–Au8 | 2.733 | 1 | 0.263 | 1.20 | 1.53 |
| Zn8–Au25 | 2.737 | 1 | 0.255 | 1.23 | 1.51 |
| Zn8–Au2 | 2.741 | 1 | 0.260 | 1.23 | 1.51 |
| Zn3–Au8 | 2.745 | 1 | 0.257 | 1.24 | 1.51 |
| Zn7–Au31 | 2.746 | 1 | 0.256 | 1.24 | 1.51 |
| Zn3–Au25 | 2.747 | 1 | 0.256 | 1.24 | 1.51 |
| Zn10–Au31 | 2.747 | 1 | 0.255 | 1.24 | 1.51 |
| Zn5–Au14 | 2.752 | 1 | 0.251 | 1.24 | 1.51 |
| Zn9–Au20 | 2.752 | 1 | 0.249 | 1.24 | 1.51 |
| Zn4–Au13 | 2.764 | 1 | 0.249 | 1.22 | 1.55 |
| Zn6–Au13 | 2.766 | 1 | 0.247 | 1.22 | 1.55 |
| Zn6–Au19 | 2.769 | 1 | 0.246 | 1.25 | 1.52 |
| Zn8–Au19 | 2.773 | 1 | 0.246 | 1.25 | 1.53 |
| Zn1–Au32 | 2.775 | 1 | 0.239 | 1.25 | 1.53 |
| Zn3–Au2 | 2.780 | 1 | 0.242 | 1.25 | 1.53 |
| Zn4–Au7 | 2.781 | 1 | 0.238 | 1.25 | 1.53 |
| Zn11–Au26 | 2.783 | 1 | 0.240 | 1.25 | 1.53 |
| Zn1–Au2 | 2.789 | 1 | 0.240 | 1.26 | 1.53 |
| Zn10–Au25 | 2.809 | 1 | 0.231 | 1.26 | 1.54 |
| Zn2–Au1 | 2.842 | 1 | 0.218 | 1.28 | 1.56 |
| Zn7–Au20 | 2.865 | 1 | 0.211 | 1.29 | 1.58 |
| Zn11–Au32 | 2.877 | 1 | 0.205 | 1.29 | 1.58 |
| Zn9–Au26 | 2.878 | 1 | 0.204 | 1.30 | 1.58 |
| Zn10–Au28 | 2.896 | 1 | 0.202 | 1.30 | 1.59 |
| Zn7–Au21 | 2.901 | 1 | 0.203 | 1.31 | 1.60 |
| Zn6–Au16 | 2.907 | 1 | 0.203 | 1.31 | 1.60 |
| Zn8–Au22 | 2.907 | 1 | 0.202 | 1.31 | 1.60 |
| Zn12–Au31 | 2.908 | 1 | 0.195 | 1.31 | 1.60 |
| Zn11–Au33 | 2.929 | 1 | 0.193 | 1.32 | 1.61 |
| Zn3–Au9 | 2.933 | 1 | 0.192 | 1.32 | 1.61 |
| Zn2–Au4 | 2.934 | 1 | 0.193 | 1.32 | 1.61 |
| Zn9–Au27 | 2.941 | 1 | 0.189 | 1.32 | 1.62 |
| Zn12–Au34 | 2.948 | 1 | 0.187 | 1.33 | 1.62 |
| Zn4–Au10 | 2.959 | 1 | 0.183 | 1.33 | 1.63 |
| Zn5–Au15 | 2.964 | 1 | 0.182 | 1.33 | 1.63 |
| Zn1–Au3 | 2.966 | 1 | 0.181 | 1.33 | 1.63 |
| Au25–Au27 | 2.836 | 1 | 0.322 | 1.42 | 1.42 |
| Au22–Au29 | 2.845 | 1 | 0.303 | 1.42 | 1.42 |
| Au31–Au33 | 2.851 | 1 | 0.308 | 1.43 | 1.43 |
| Au3–Au34 | 2.859 | 1 | 0.295 | 1.43 | 1.43 |
| Au32–Au34 | 2.867 | 1 | 0.303 | 1.43 | 1.43 |
| Au23–Au33 | 2.869 | 1 | 0.290 | 1.43 | 1.43 |
| Au19–Au21 | 2.870 | 1 | 0.304 | 1.44 | 1.44 |
| Au10–Au8 | 2.871 | 1 | 0.302 | 1.44 | 1.44 |
| Au29–Au36 | 2.874 | 1 | 0.285 | 1.44 | 1.44 |
| Au1–Au3 | 2.875 | 1 | 0.297 | 1.44 | 1.44 |
| Au13–Au15 | 2.875 | 1 | 0.301 | 1.44 | 1.44 |
| Au16–Au21 | 2.875 | 1 | 0.281 | 1.44 | 1.44 |
| Au4–Au9 | 2.877 | 1 | 0.280 | 1.44 | 1.44 |
| Au27–Au30 | 2.881 | 1 | 0.283 | 1.44 | 1.44 |
| Au12–Au5 | 2.884 | 1 | 0.287 | 1.44 | 1.44 |
| Au3–Au36 | 2.885 | 1 | 0.278 | 1.44 | 1.44 |
| Au26–Au28 | 2.885 | 1 | 0.292 | 1.44 | 1.44 |
| Au20–Au22 | 2.887 | 1 | 0.292 | 1.44 | 1.44 |
| Au7–Au9 | 2.890 | 1 | 0.294 | 1.45 | 1.45 |
| Au24–Au27 | 2.890 | 1 | 0.282 | 1.45 | 1.45 |
| Au2–Au4 | 2.892 | 1 | 0.291 | 1.45 | 1.45 |
| Au30–Au33 | 2.892 | 1 | 0.274 | 1.45 | 1.45 |
| Au3–Au33 | 2.894 | 1 | 0.281 | 1.45 | 1.45 |
| Au36–Au6 | 2.894 | 1 | 0.286 | 1.45 | 1.45 |
| Au2–Au32 | 2.896 | 1 | 0.290 | 1.45 | 1.45 |
| Au17–Au24 | 2.897 | 1 | 0.281 | 1.45 | 1.45 |
| Au25–Au31 | 2.897 | 1 | 0.290 | 1.45 | 1.45 |
| Au22–Au27 | 2.898 | 1 | 0.275 | 1.45 | 1.45 |
| Au12–Au15 | 2.900 | 1 | 0.277 | 1.45 | 1.45 |
| Au12–Au18 | 2.902 | 1 | 0.286 | 1.45 | 1.45 |
| Au10–Au15 | 2.903 | 1 | 0.274 | 1.45 | 1.45 |
| Au15–Au9 | 2.903 | 1 | 0.284 | 1.45 | 1.45 |
| Au28–Au35 | 2.906 | 1 | 0.267 | 1.45 | 1.45 |
| Au10–Au16 | 2.909 | 1 | 0.281 | 1.45 | 1.45 |
| Au14–Au16 | 2.909 | 1 | 0.285 | 1.45 | 1.45 |
| Au34–Au5 | 2.910 | 1 | 0.271 | 1.46 | 1.46 |
| Au16–Au17 | 2.914 | 1 | 0.269 | 1.46 | 1.46 |
| Au22–Au28 | 2.915 | 1 | 0.274 | 1.46 | 1.46 |
| Au28–Au33 | 2.916 | 1 | 0.270 | 1.46 | 1.46 |
| Au18–Au21 | 2.918 | 1 | 0.262 | 1.46 | 1.46 |
| Au21–Au22 | 2.919 | 1 | 0.267 | 1.46 | 1.46 |
| Au6–Au9 | 2.920 | 1 | 0.266 | 1.46 | 1.46 |
| Au35–Au6 | 2.920 | 1 | 0.265 | 1.46 | 1.46 |
| Au11–Au4 | 2.921 | 1 | 0.261 | 1.46 | 1.46 |
| Au11–Au18 | 2.921 | 1 | 0.261 | 1.46 | 1.46 |
| Au20–Au26 | 2.921 | 1 | 0.274 | 1.46 | 1.46 |
| Au12–Au6 | 2.922 | 1 | 0.273 | 1.46 | 1.46 |
| Au10–Au17 | 2.925 | 1 | 0.265 | 1.46 | 1.46 |
| Au34–Au4 | 2.925 | 1 | 0.274 | 1.46 | 1.46 |
| Au1–Au31 | 2.930 | 1 | 0.268 | 1.47 | 1.47 |
| Au26–Au32 | 2.932 | 1 | 0.272 | 1.47 | 1.47 |
| Au34–Au35 | 2.933 | 1 | 0.258 | 1.47 | 1.47 |
| Au15–Au18 | 2.936 | 1 | 0.256 | 1.47 | 1.47 |
| Au28–Au29 | 2.936 | 1 | 0.259 | 1.47 | 1.47 |
| Au33–Au36 | 2.936 | 1 | 0.256 | 1.47 | 1.47 |
| Au19–Au25 | 2.937 | 1 | 0.270 | 1.47 | 1.47 |
| Au10–Au11 | 2.938 | 1 | 0.255 | 1.47 | 1.47 |
| Au35–Au5 | 2.938 | 1 | 0.271 | 1.47 | 1.47 |
| Au13–Au19 | 2.941 | 1 | 0.265 | 1.47 | 1.47 |
| Au21–Au24 | 2.941 | 1 | 0.255 | 1.47 | 1.47 |
| Au2–Au8 | 2.942 | 1 | 0.263 | 1.47 | 1.47 |
| Au24–Au30 | 2.943 | 1 | 0.268 | 1.47 | 1.47 |
| Au17–Au30 | 2.947 | 1 | 0.258 | 1.47 | 1.47 |
| Au23–Au29 | 2.947 | 1 | 0.255 | 1.47 | 1.47 |
| Au12–Au9 | 2.948 | 1 | 0.252 | 1.47 | 1.47 |
| Au4–Au5 | 2.949 | 1 | 0.251 | 1.47 | 1.47 |
| Au11–Au5 | 2.949 | 1 | 0.261 | 1.47 | 1.47 |
| Au11–Au17 | 2.950 | 1 | 0.263 | 1.48 | 1.48 |
| Au3–Au4 | 2.951 | 1 | 0.252 | 1.48 | 1.48 |
| Au18–Au5 | 2.952 | 1 | 0.252 | 1.48 | 1.48 |
| Au11–Au24 | 2.954 | 1 | 0.251 | 1.48 | 1.48 |
| Au15–Au16 | 2.954 | 1 | 0.247 | 1.48 | 1.48 |
| Au27–Au28 | 2.956 | 1 | 0.246 | 1.48 | 1.48 |
| Au21–Au27 | 2.958 | 1 | 0.259 | 1.48 | 1.48 |
| Au10–Au9 | 2.959 | 1 | 0.245 | 1.48 | 1.48 |
| Au18–Au24 | 2.961 | 1 | 0.256 | 1.48 | 1.48 |
| Au27–Au33 | 2.962 | 1 | 0.253 | 1.48 | 1.48 |
| Au10–Au4 | 2.967 | 1 | 0.251 | 1.48 | 1.48 |
| Au28–Au34 | 2.967 | 1 | 0.250 | 1.48 | 1.48 |
| Au3–Au9 | 2.970 | 1 | 0.251 | 1.49 | 1.49 |
| Au13–Au7 | 2.970 | 1 | 0.256 | 1.49 | 1.49 |
| Au15–Au21 | 2.974 | 1 | 0.248 | 1.49 | 1.49 |
| Au16–Au22 | 2.977 | 1 | 0.250 | 1.49 | 1.49 |
| Au14–Au8 | 2.978 | 1 | 0.253 | 1.49 | 1.49 |
| Au19–Au6 | 2.981 | 1 | 0.251 | 1.49 | 1.49 |
| Au17–Au32 | 2.982 | 1 | 0.252 | 1.49 | 1.49 |
| Au1–Au7 | 2.988 | 1 | 0.250 | 1.49 | 1.49 |
| Au14–Au20 | 2.992 | 1 | 0.247 | 1.50 | 1.50 |
| Au29–Au35 | 2.994 | 1 | 0.242 | 1.50 | 1.50 |
| Au33–Au34 | 2.999 | 1 | 0.229 | 1.50 | 1.50 |
| Au23–Au8 | 3.015 | 1 | 0.224 | 1.51 | 1.51 |
| Au29–Au8 | 3.015 | 1 | 0.236 | 1.51 | 1.51 |
| Au12–Au35 | 3.016 | 1 | 0.227 | 1.51 | 1.51 |
| Au12–Au25 | 3.017 | 1 | 0.237 | 1.51 | 1.51 |
| Au23–Au3 | 3.018 | 1 | 0.224 | 1.51 | 1.51 |
| Au18–Au31 | 3.021 | 1 | 0.238 | 1.51 | 1.51 |
| Au2–Au23 | 3.023 | 1 | 0.224 | 1.51 | 1.51 |
| Au3–Au6 | 3.027 | 1 | 0.222 | 1.51 | 1.51 |
| Au13–Au36 | 3.032 | 1 | 0.234 | 1.52 | 1.52 |
| Au30–Au36 | 3.038 | 1 | 0.229 | 1.52 | 1.52 |
| Au11–Au26 | 3.040 | 1 | 0.232 | 1.52 | 1.52 |
| Au1–Au24 | 3.042 | 1 | 0.231 | 1.52 | 1.52 |
| Au14–Au35 | 3.058 | 1 | 0.227 | 1.53 | 1.53 |
| Au23–Au36 | 3.061 | 1 | 0.209 | 1.53 | 1.53 |
| Au1–Au20 | 3.066 | 1 | 0.219 | 1.53 | 1.53 |
| Au20–Au5 | 3.070 | 1 | 0.220 | 1.53 | 1.53 |
| Au29–Au6 | 3.076 | 1 | 0.203 | 1.54 | 1.54 |
| Au30–Au7 | 3.089 | 1 | 0.217 | 1.54 | 1.54 |
| Au26–Au7 | 3.104 | 1 | 0.207 | 1.55 | 1.55 |
| Au23–Au31 | 3.115 | 1 | 0.191 | 1.56 | 1.56 |
| Au14–Au31 | 3.127 | 1 | 0.200 | 1.56 | 1.56 |
| Au25–Au8 | 3.129 | 1 | 0.201 | 1.56 | 1.56 |
| Au13–Au32 | 3.162 | 1 | 0.190 | 1.58 | 1.58 |
| Au19–Au2 | 3.175 | 1 | 0.189 | 1.59 | 1.59 |
| Au1–Au23 | 3.186 | 1 | 0.167 | 1.59 | 1.59 |
| Ag1–Hg2 | 2.829 | 1 | 0.262 | 1.36 | 1.47 |
| Ag1–Hg3 | 2.927 | 1 | 0.215 | 1.43 | 1.49 |
| Hg1–Au23 | 2.800 | 1 | 0.326 | 1.40 | 1.40 |
| Hg3–Au34 | 2.897 | 1 | 0.276 | 1.45 | 1.45 |
| Hg1–Au10 | 2.909 | 1 | 0.270 | 1.45 | 1.45 |
| Hg3–Au6 | 2.914 | 1 | 0.261 | 1.46 | 1.46 |
| Hg2–Au15 | 2.930 | 1 | 0.259 | 1.47 | 1.47 |
| Hg1–Au24 | 2.935 | 1 | 0.255 | 1.47 | 1.47 |
| Hg1–Au18 | 2.941 | 1 | 0.253 | 1.47 | 1.47 |
| Hg1–Au4 | 2.947 | 1 | 0.252 | 1.47 | 1.47 |
| Hg2–Au11 | 2.948 | 1 | 0.250 | 1.47 | 1.47 |
| Hg2–Au21 | 2.953 | 1 | 0.249 | 1.48 | 1.48 |
| Hg3–Au12 | 2.955 | 1 | 0.246 | 1.48 | 1.48 |
| Hg2–Au5 | 2.966 | 1 | 0.242 | 1.48 | 1.48 |
| Hg1–Au31 | 2.972 | 1 | 0.239 | 1.49 | 1.49 |
| Hg3–Au28 | 2.991 | 1 | 0.228 | 1.50 | 1.50 |
| Hg3–Au19 | 3.003 | 1 | 0.230 | 1.50 | 1.50 |
| Hg2–Au26 | 3.006 | 1 | 0.228 | 1.50 | 1.50 |
| Hg1–Au11 | 3.043 | 1 | 0.212 | 1.52 | 1.52 |
| Hg3–Au35 | 3.052 | 1 | 0.204 | 1.50 | 1.56 |
| Hg2–Au18 | 3.067 | 1 | 0.202 | 1.50 | 1.56 |
| Hg3–Au25 | 3.068 | 1 | 0.211 | 1.53 | 1.53 |
| Hg2–Au20 | 3.070 | 1 | 0.206 | 1.53 | 1.53 |
| Hg3–Au26 | 3.070 | 1 | 0.204 | 1.53 | 1.53 |
| Hg2–Au19 | 3.093 | 1 | 0.197 | 1.55 | 1.55 |
| Hg3–Au32 | 3.095 | 1 | 0.203 | 1.55 | 1.55 |
| Hg1–Au1 | 3.103 | 1 | 0.193 | 1.55 | 1.55 |
| Hg2–Au13 | 3.142 | 1 | 0.182 | 1.57 | 1.57 |
| Hg1–Au2 | 3.151 | 1 | 0.176 | 1.58 | 1.58 |
| Hg1–Au8 | 3.187 | 1 | 0.167 | 1.59 | 1.59 |
| Zn8–Ag3 | 2.728 | 1 | 0.227 | 1.25 | 1.47 |
| Zn6–Ag3 | 2.740 | 1 | 0.223 | 1.29 | 1.45 |
| Ag2–Ag3 | 2.846 | 1 | 0.219 | 1.42 | 1.42 |
| Tl1–Au3 | 2.930 | 1 | 0.254 | 1.44 | 1.49 |
| Tl2–Au30 | 2.940 | 1 | 0.259 | 1.44 | 1.50 |
| Tl2–Au22 | 2.943 | 1 | 0.252 | 1.44 | 1.50 |
| Tl1–Au35 | 2.946 | 1 | 0.254 | 1.44 | 1.50 |
| Tl1–Au23 | 2.950 | 1 | 0.247 | 1.45 | 1.50 |
| Tl2–Au16 | 2.962 | 1 | 0.249 | 1.45 | 1.51 |
| Tl2–Au36 | 2.968 | 1 | 0.239 | 1.45 | 1.51 |
| Tl1–Au29 | 2.970 | 1 | 0.234 | 1.46 | 1.51 |
| Tl1–Au9 | 2.984 | 1 | 0.237 | 1.46 | 1.52 |
| Tl1–Au6 | 3.062 | 1 | 0.205 | 1.50 | 1.56 |
| Tl2–Au7 | 3.089 | 1 | 0.206 | 1.54 | 1.54 |
| Tl1–Au14 | 3.097 | 1 | 0.203 | 1.55 | 1.55 |
| Tl2–Au13 | 3.110 | 1 | 0.193 | 1.55 | 1.55 |
| Tl1–Au8 | 3.131 | 1 | 0.184 | 1.57 | 1.57 |
| Tl2–Au20 | 3.170 | 1 | 0.177 | 1.58 | 1.58 |
| Tl1–Au7 | 3.187 | 1 | 0.176 | 1.59 | 1.59 |
| Tl2–Au14 | 3.188 | 1 | 0.175 | 1.59 | 1.59 |
| Tl1–Au1 | 3.228 | 1 | 0.159 | 1.61 | 1.61 |
| Ag2–Au27 | 2.853 | 1 | 0.259 | 1.37 | 1.48 |
| Ag3–Au23 | 2.870 | 1 | 0.247 | 1.38 | 1.49 |
| Ag3–Au30 | 2.871 | 1 | 0.248 | 1.38 | 1.49 |
| Ag2–Au23 | 2.888 | 1 | 0.237 | 1.39 | 1.50 |
| Ag2–Au33 | 2.896 | 1 | 0.235 | 1.39 | 1.51 |
| Ag3–Au29 | 2.904 | 1 | 0.239 | 1.39 | 1.51 |
| Ag1–Au28 | 2.906 | 1 | 0.231 | 1.39 | 1.51 |
| Ag2–Au17 | 2.908 | 1 | 0.236 | 1.40 | 1.51 |
| Ag1–Au36 | 2.912 | 1 | 0.231 | 1.40 | 1.51 |
| Ag1–Au6 | 2.919 | 1 | 0.226 | 1.40 | 1.52 |
| Ag3–Au16 | 2.926 | 1 | 0.229 | 1.40 | 1.52 |
| Ag3–Au17 | 2.926 | 1 | 0.234 | 1.40 | 1.52 |
| Ag3–Au2 | 2.945 | 1 | 0.231 | 1.41 | 1.53 |
| Ag1–Au22 | 2.968 | 1 | 0.210 | 1.42 | 1.54 |
| Ag2–Au2 | 2.970 | 1 | 0.213 | 1.43 | 1.54 |
| Ag2–Au30 | 2.983 | 1 | 0.205 | 1.43 | 1.55 |
| Ag3–Au22 | 3.007 | 1 | 0.199 | 1.44 | 1.56 |
| Ag3–Au36 | 3.017 | 1 | 0.192 | 1.45 | 1.57 |
| Ag1–Au29 | 3.025 | 1 | 0.191 | 1.45 | 1.57 |
| Ag2–Au32 | 3.054 | 1 | 0.189 | 1.47 | 1.59 |
| Ag1–Au13 | 3.058 | 1 | 0.179 | 1.47 | 1.59 |
| Ag2–Au31 | 3.068 | 1 | 0.179 | 1.47 | 1.60 |
| Ag1–Au19 | 3.086 | 1 | 0.171 | 1.48 | 1.60 |
| Ag1–Au20 | 3.103 | 1 | 0.167 | 1.49 | 1.61 |
| Ag1–Au26 | 3.115 | 1 | 0.164 | 1.50 | 1.62 |
| Ag2–Au25 | 3.120 | 1 | 0.170 | 1.50 | 1.62 |
| Tl2–Ag1 | 2.956 | 1 | 0.209 | 1.51 | 1.45 |
| Tl2–Ag3 | 3.059 | 1 | 0.178 | 1.56 | 1.50 |
| Zn1–Zn3 | 2.917 | 1 | 0.166 | 1.46 | 1.46 |
| Zn4–Zn6 | 2.923 | 1 | 0.163 | 1.46 | 1.46 |
| Zn5–Zn7 | 2.923 | 1 | 0.163 | 1.46 | 1.46 |
| Zn2–Zn4 | 2.935 | 1 | 0.161 | 1.47 | 1.47 |
| Zn3–Zn5 | 2.935 | 1 | 0.161 | 1.47 | 1.47 |
| Zn12–Zn2 | 2.943 | 1 | 0.161 | 1.47 | 1.47 |
| Zn10–Zn12 | 2.948 | 1 | 0.159 | 1.47 | 1.47 |
| Zn6–Zn8 | 2.954 | 1 | 0.162 | 1.48 | 1.48 |
| Zn10–Zn8 | 2.958 | 1 | 0.158 | 1.48 | 1.48 |
| Zn1–Zn11 | 2.960 | 1 | 0.158 | 1.48 | 1.48 |
| Zn11–Zn9 | 2.961 | 1 | 0.158 | 1.48 | 1.48 |
| Zn7–Zn9 | 2.965 | 1 | 0.158 | 1.48 | 1.48 |
| Na4–Hg3 | 2.849 | 1 | 0.099 | 1.14 | 1.71 |
| Na1–Hg1 | 2.929 | 1 | 0.085 | 1.17 | 1.76 |
| Na1–Hg3 | 2.934 | 1 | 0.088 | 1.17 | 1.76 |
| Na3–Hg1 | 2.935 | 1 | 0.085 | 1.17 | 1.76 |
| Na2–Hg2 | 2.942 | 1 | 0.084 | 1.18 | 1.77 |
| Na4–Hg2 | 2.957 | 1 | 0.081 | 1.18 | 1.77 |
| Na3–Tl1 | 2.898 | 1 | 0.092 | 1.16 | 1.74 |
| Na2–Tl2 | 2.910 | 1 | 0.090 | 1.16 | 1.75 |
| Na2–Tl1 | 2.977 | 1 | 0.082 | 1.16 | 1.82 |
| Na3–Tl2 | 2.978 | 1 | 0.083 | 1.16 | 1.82 |
| Na4–Au27 | 2.869 | 1 | 0.102 | 1.15 | 1.72 |
| Na4–Au17 | 2.879 | 1 | 0.100 | 1.15 | 1.73 |
| Na3–Au24 | 2.887 | 1 | 0.099 | 1.13 | 1.76 |
| Na2–Au5 | 2.889 | 1 | 0.098 | 1.13 | 1.76 |
| Na1–Au4 | 2.894 | 1 | 0.097 | 1.13 | 1.77 |
| Na3–Au10 | 2.895 | 1 | 0.098 | 1.13 | 1.77 |
| Na2–Au15 | 2.900 | 1 | 0.097 | 1.13 | 1.77 |
| Na4–Au21 | 2.910 | 1 | 0.095 | 1.13 | 1.78 |
| Na3–Au16 | 2.918 | 1 | 0.094 | 1.14 | 1.78 |
| Na2–Au9 | 2.922 | 1 | 0.093 | 1.14 | 1.78 |
| Na3–Au30 | 2.926 | 1 | 0.093 | 1.14 | 1.78 |
| Na1–Au34 | 2.932 | 1 | 0.092 | 1.14 | 1.79 |
| Na2–Au35 | 2.933 | 1 | 0.091 | 1.14 | 1.79 |
| Na1–Au12 | 2.936 | 1 | 0.090 | 1.15 | 1.79 |
| Na4–Au11 | 2.937 | 1 | 0.091 | 1.15 | 1.79 |
| Na1–Au18 | 2.956 | 1 | 0.088 | 1.15 | 1.80 |
| Na1–Au25 | 2.989 | 1 | 0.084 | 1.17 | 1.82 |
| Na4–Au32 | 2.989 | 1 | 0.085 | 1.17 | 1.82 |
| Na4–Au24 | 2.997 | 1 | 0.086 | 1.17 | 1.83 |
| Na2–Au12 | 3.016 | 1 | 0.084 | 1.18 | 1.84 |
| Na1–Au31 | 3.030 | 1 | 0.080 | 1.18 | 1.85 |
| Na3–Au17 | 3.031 | 1 | 0.083 | 1.18 | 1.85 |
| Na1–Au5 | 3.037 | 1 | 0.081 | 1.18 | 1.85 |
| Na2–Au20 | 3.065 | 1 | 0.075 | 1.20 | 1.87 |
| Na1–Au32 | 3.068 | 1 | 0.076 | 1.20 | 1.87 |
| Na3–Au1 | 3.083 | 1 | 0.073 | 1.20 | 1.88 |
| Na4–Au26 | 3.084 | 1 | 0.073 | 1.20 | 1.88 |
| Na4–Au25 | 3.091 | 1 | 0.074 | 1.21 | 1.89 |
| Na1–Au2 | 3.118 | 1 | 0.072 | 1.22 | 1.90 |
| Na4–Au19 | 3.140 | 1 | 0.069 | 1.22 | 1.92 |
| Na3–Au7 | 3.146 | 1 | 0.069 | 1.23 | 1.92 |
| Na2–Au14 | 3.165 | 1 | 0.067 | 1.23 | 1.93 |
| Na2–Au13 | 3.182 | 1 | 0.065 | 1.24 | 1.94 |
| Na3–Au8 | 3.211 | 1 | 0.063 | 1.25 | 1.96 |
| Na2–Au7 | 3.217 | 1 | 0.063 | 1.22 | 1.99 |
| Na3–Au14 | 3.229 | 1 | 0.062 | 1.23 | 2.00 |
| Na1–Ag2 | 2.835 | 1 | 0.087 | 1.16 | 1.67 |
| Na4–Ag2 | 2.946 | 1 | 0.077 | 1.21 | 1.74 |

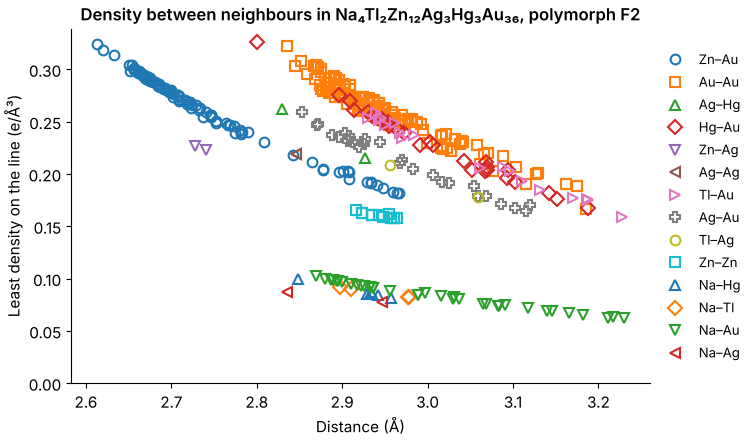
Ordering F2-166 (P1). The least electron density on the straight line between each pair of neighbours, against their distance.

This is the density in e/Å³ along the densest contact of each pair of elements, against the share of the way from the first atom to the second.

| Share | Zn–Au, 2.61 Å | Au–Au, 2.84 Å | Ag–Hg, 2.83 Å | Hg–Au, 2.80 Å | Zn–Ag, 2.73 Å | Ag–Ag, 2.85 Å | Tl–Au, 2.94 Å | Ag–Au, 2.85 Å | Tl–Ag, 2.96 Å | Zn–Zn, 2.92 Å | Na–Hg, 2.85 Å | Na–Tl, 2.90 Å | Na–Au, 2.87 Å | Na–Ag, 2.84 Å |
| --- | --- | --- | --- | --- | --- | --- | --- | --- | --- | --- | --- | --- | --- | --- |
| 0.15 | 20.2 | 20.2 | 15.4 | 21.5 | 17.4 | 15.2 | 19.3 | 15.2 | 19 | 13.6 | 6.22 | 5.87 | 6.07 | 6.31 |
| 0.20 | 6.37 | 8.52 | 7.75 | 9.25 | 5.22 | 7.59 | 7.98 | 7.51 | 7.81 | 3.78 | 2.03 | 1.88 | 1.96 | 2.07 |
| 0.25 | 2.15 | 3.7 | 3.24 | 3.95 | 1.74 | 3.15 | 3.18 | 3.1 | 3.09 | 1.24 | 0.679 | 0.621 | 0.651 | 0.694 |
| 0.30 | 0.895 | 1.67 | 1.38 | 1.75 | 0.725 | 1.34 | 1.36 | 1.31 | 1.31 | 0.53 | 0.253 | 0.23 | 0.244 | 0.256 |
| 0.35 | 0.49 | 0.84 | 0.66 | 0.873 | 0.391 | 0.637 | 0.67 | 0.627 | 0.639 | 0.3 | 0.125 | 0.114 | 0.124 | 0.121 |
| 0.40 | 0.355 | 0.496 | 0.378 | 0.509 | 0.269 | 0.357 | 0.393 | 0.364 | 0.366 | 0.209 | 0.0992 | 0.092 | 0.102 | 0.0874 |
| 0.45 | 0.324 | 0.358 | 0.278 | 0.362 | 0.228 | 0.248 | 0.283 | 0.272 | 0.249 | 0.175 | 0.118 | 0.11 | 0.123 | 0.0959 |
| 0.50 | 0.36 | 0.322 | 0.265 | 0.326 | 0.237 | 0.219 | 0.259 | 0.263 | 0.21 | 0.166 | 0.168 | 0.156 | 0.174 | 0.131 |
| 0.55 | 0.47 | 0.359 | 0.321 | 0.369 | 0.294 | 0.248 | 0.298 | 0.32 | 0.225 | 0.175 | 0.261 | 0.241 | 0.267 | 0.201 |
| 0.60 | 0.715 | 0.498 | 0.477 | 0.526 | 0.44 | 0.356 | 0.423 | 0.474 | 0.308 | 0.21 | 0.439 | 0.401 | 0.444 | 0.341 |
| 0.65 | 1.25 | 0.845 | 0.835 | 0.905 | 0.79 | 0.635 | 0.725 | 0.827 | 0.531 | 0.3 | 0.81 | 0.727 | 0.813 | 0.651 |
| 0.70 | 2.44 | 1.68 | 1.68 | 1.8 | 1.64 | 1.34 | 1.44 | 1.65 | 1.11 | 0.531 | 1.65 | 1.48 | 1.64 | 1.39 |
| 0.75 | 5.15 | 3.72 | 3.79 | 3.94 | 3.77 | 3.15 | 3.21 | 3.64 | 2.65 | 1.24 | 3.71 | 3.4 | 3.6 | 3.24 |
| 0.80 | 11 | 8.57 | 8.94 | 8.92 | 8.65 | 7.59 | 7.55 | 8.36 | 6.65 | 3.78 | 8.72 | 8.37 | 8.24 | 7.7 |
| 0.85 | 26.4 | 20.2 | 20.8 | 21 | 16.2 | 15.3 | 18.1 | 19.8 | 14.3 | 13.6 | 20.3 | 20 | 19.4 | 15.3 |

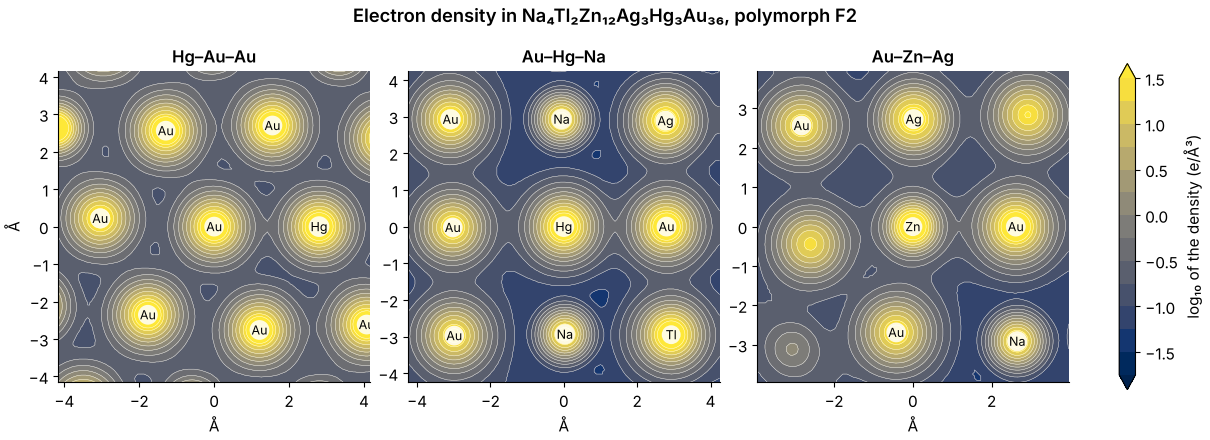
Ordering F2-166 (P1). The density of all electrons in planes through Hg–Au–Au, Au–Hg–Na and Au–Zn–Ag, with contours a quarter of a decade apart. Atoms within 0.35 Å of a plane are labelled.

The electron localisation function, ELF, is near 1 where electrons pair, 0.5 in a uniform gas, and near 0 between closed shells. It was found from the smooth valence orbitals on a grid of 60×64×64 points, so it is only qualitative near a nucleus, and means nothing inside the cores. These are its values along the same lines.

| Share | Zn–Au | Au–Au | Ag–Hg | Hg–Au | Zn–Ag | Ag–Ag | Tl–Au | Ag–Au | Tl–Ag | Zn–Zn | Na–Hg | Na–Tl | Na–Au | Na–Ag |
| --- | --- | --- | --- | --- | --- | --- | --- | --- | --- | --- | --- | --- | --- | --- |
| 0.25 | 0.14 | 0.54 | 0.54 | 0.52 | 0.15 | 0.54 | 0.21 | 0.53 | 0.21 | 0.17 | 0.31 | 0.30 | 0.29 | 0.32 |
| 0.30 | 0.20 | 0.43 | 0.40 | 0.43 | 0.20 | 0.40 | 0.34 | 0.38 | 0.33 | 0.18 | 0.11 | 0.10 | 0.11 | 0.13 |
| 0.35 | 0.19 | 0.33 | 0.26 | 0.34 | 0.18 | 0.27 | 0.36 | 0.25 | 0.36 | 0.16 | 0.03 | 0.02 | 0.02 | 0.03 |
| 0.40 | 0.18 | 0.27 | 0.18 | 0.27 | 0.17 | 0.19 | 0.28 | 0.17 | 0.29 | 0.18 | 0.04 | 0.04 | 0.04 | 0.03 |
| 0.45 | 0.24 | 0.24 | 0.16 | 0.23 | 0.19 | 0.15 | 0.22 | 0.16 | 0.22 | 0.22 | 0.13 | 0.15 | 0.14 | 0.07 |
| 0.50 | 0.30 | 0.24 | 0.18 | 0.22 | 0.20 | 0.13 | 0.22 | 0.19 | 0.17 | 0.24 | 0.26 | 0.32 | 0.26 | 0.15 |
| 0.55 | 0.32 | 0.24 | 0.24 | 0.24 | 0.20 | 0.15 | 0.24 | 0.25 | 0.15 | 0.22 | 0.33 | 0.39 | 0.33 | 0.21 |
| 0.60 | 0.34 | 0.26 | 0.29 | 0.28 | 0.23 | 0.19 | 0.28 | 0.30 | 0.18 | 0.18 | 0.35 | 0.41 | 0.36 | 0.25 |
| 0.65 | 0.40 | 0.33 | 0.35 | 0.36 | 0.30 | 0.27 | 0.34 | 0.36 | 0.24 | 0.16 | 0.39 | 0.43 | 0.40 | 0.32 |
| 0.70 | 0.49 | 0.43 | 0.43 | 0.46 | 0.43 | 0.40 | 0.43 | 0.45 | 0.37 | 0.18 | 0.45 | 0.35 | 0.47 | 0.43 |
| 0.75 | 0.57 | 0.54 | 0.52 | 0.55 | 0.55 | 0.54 | 0.53 | 0.55 | 0.51 | 0.17 | 0.53 | 0.21 | 0.56 | 0.55 |

| Pair | Mean ELF where the density is least |
| --- | --- |
| Zn–Au | 0.22 |
| Au–Au | 0.20 |
| Ag–Hg | 0.16 |
| Hg–Au | 0.18 |
| Zn–Ag | 0.19 |
| Ag–Ag | 0.13 |
| Tl–Au | 0.19 |
| Ag–Au | 0.15 |
| Tl–Ag | 0.16 |
| Zn–Zn | 0.23 |
| Na–Hg | 0.03 |
| Na–Tl | 0.03 |
| Na–Au | 0.03 |
| Na–Ag | 0.03 |

Its maxima above 0.6 that lie over 0.45 Å from every nucleus mark bonding pairs, lone pairs, or the closed outer shell of an anion or a cation. One this close to a heavy atom can lie inside its core. In a void with almost no density the function is unreliable. Those over 0.5 Å beyond the nearest atom's covalent radius aren't listed. This is the highest beside each site.

| Nearest site | ELF | Fractional position | Distance (Å) | Next nearest | Its distance (Å) |
| --- | --- | --- | --- | --- | --- |
| Au24 | 0.63 | 0.983 0.469 0.109 | 0.50 | Au17 | 2.53 |
| Au17 | 0.63 | 0.850 0.344 0.062 | 0.52 | Au24 | 2.54 |
| Au12 | 0.63 | 0.350 0.828 0.828 | 0.50 | Zn3 | 2.39 |
| Au4 | 0.63 | 0.867 0.812 0.766 | 0.50 | Au34 | 2.53 |
| Au10 | 0.63 | 0.667 0.594 0.969 | 0.50 | Au15 | 2.52 |
| Au16 | 0.63 | 0.533 0.469 0.094 | 0.49 | Au15 | 2.55 |
| Au11 | 0.63 | 0.017 0.516 0.891 | 0.49 | Au18 | 2.56 |
| Au34 | 0.63 | 0.050 0.953 0.656 | 0.49 | Hg3 | 2.56 |
| Au6 | 0.63 | 0.517 0.906 0.641 | 0.51 | Au9 | 2.52 |
| Au28 | 0.63 | 0.167 0.094 0.469 | 0.49 | Au35 | 2.52 |
| Au22 | 0.63 | 0.317 0.266 0.297 | 0.50 | Au27 | 2.46 |
| Au15 | 0.63 | 0.533 0.500 0.891 | 0.51 | Zn6 | 2.39 |
| Au29 | 0.63 | 0.433 0.062 0.344 | 0.48 | Zn8 | 2.42 |
| Au31 | 0.63 | 0.117 0.859 0.172 | 0.50 | Zn10 | 2.46 |
| Au32 | 0.63 | 0.917 0.172 0.781 | 0.49 | Zn11 | 2.50 |
| Au3 | 0.63 | 0.833 0.891 0.531 | 0.49 | Au36 | 2.49 |
| Au5 | 0.63 | 0.150 0.656 0.688 | 0.48 | Zn2 | 2.41 |
| Au21 | 0.63 | 0.283 0.375 0.016 | 0.51 | Au18 | 2.54 |
| Au30 | 0.63 | 0.900 0.250 0.312 | 0.50 | Au33 | 2.48 |
| Au9 | 0.63 | 0.683 0.719 0.703 | 0.51 | Au4 | 2.43 |
| Au19 | 0.63 | 0.450 0.188 0.844 | 0.49 | Zn6 | 2.47 |
| Au27 | 0.63 | 0.117 0.203 0.172 | 0.48 | Na4 | 2.55 |
| Au25 | 0.63 | 0.250 0.984 0.062 | 0.51 | Zn10 | 2.38 |
| Au2 | 0.63 | 0.717 0.969 0.984 | 0.48 | Zn3 | 2.44 |
| Au33 | 0.63 | 0.983 0.969 0.359 | 0.47 | Zn12 | 2.41 |
| Au18 | 0.63 | 0.217 0.625 0.922 | 0.51 | Au12 | 2.54 |
| Au23 | 0.63 | 0.783 0.969 0.266 | 0.51 | Ag3 | 2.50 |
| Au26 | 0.63 | 0.067 0.375 0.672 | 0.50 | Zn2 | 2.44 |
| Au36 | 0.63 | 0.733 0.094 0.484 | 0.48 | Zn11 | 2.39 |
| Au35 | 0.63 | 0.283 0.875 0.578 | 0.50 | Au34 | 2.63 |
| Au7 | 0.63 | 0.767 0.438 0.516 | 0.49 | Zn11 | 2.38 |
| Au1 | 0.63 | 0.950 0.688 0.359 | 0.49 | Zn12 | 2.43 |
| Au14 | 0.63 | 0.383 0.719 0.328 | 0.48 | Zn10 | 2.33 |
| Au8 | 0.63 | 0.567 0.875 0.172 | 0.48 | Zn8 | 2.50 |
| Au13 | 0.63 | 0.633 0.344 0.688 | 0.47 | Zn4 | 2.36 |
| Au20 | 0.63 | 0.217 0.547 0.500 | 0.47 | Zn12 | 2.32 |
| Ag2 | 0.62 | 0.983 0.062 0.125 | 0.52 | Au33 | 2.50 |
| Ag3 | 0.62 | 0.667 0.234 0.203 | 0.51 | Au30 | 2.47 |
| Ag1 | 0.62 | 0.367 0.188 0.562 | 0.52 | Au28 | 2.49 |

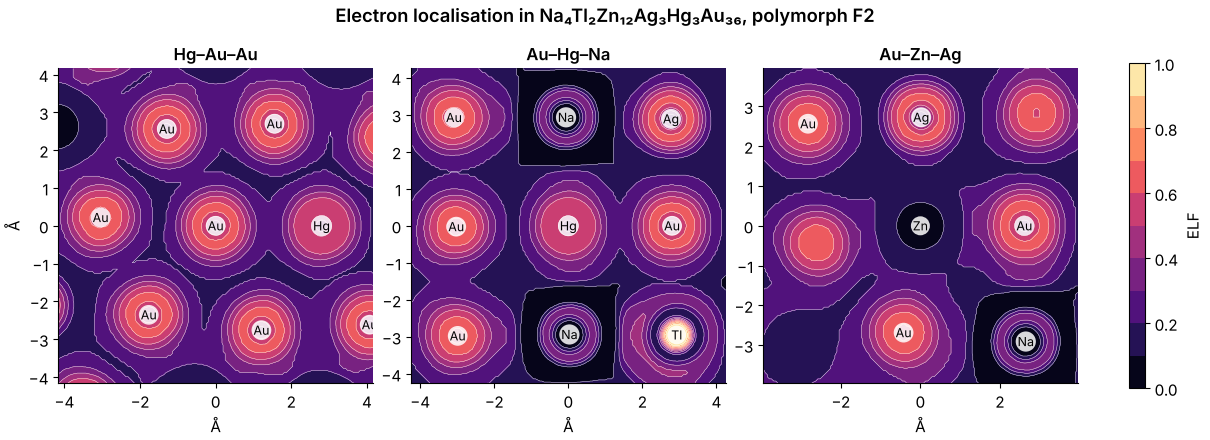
Ordering F2-166 (P1). The electron localisation function of the valence electrons in planes through Hg–Au–Au, Au–Hg–Na and Au–Zn–Ag. Atoms within 0.35 Å of a plane are labelled, and values inside their cores mean nothing. Any specks or ragged edges where the density is low are numerical noise.

VASP averages an electron's electrostatic energy in the smooth density over a small sphere round each nucleus. Between atoms of one element, a lower energy tends to bind the core electrons more tightly. It isn't a core level, which also feels exchange and correlation, and the true shape of the atom's own shells inside its sphere. So calculated core levels can split by more or less. These are VASP's values in eV, with the atoms in order of atomic number.

```
 average (electrostatic) potential at core
       1 -46.6295       2 -46.8202       3 -46.8187       4 -46.5805       5 -67.0190
       6 -67.0139       7 -67.0269       8 -66.9842       9 -66.9889      10 -67.0189
      11 -67.0050      12 -67.0426      13 -66.9994      14 -67.0058      15 -66.9941
      16 -67.0023      17 -92.5616      18 -92.4521      19 -92.7241      20 -92.8536
      21 -92.8697      22 -92.7964      23 -92.7872      24 -92.6789      25 -92.7774
      26 -92.8949      27 -92.8969      28 -92.7979      29 -92.7773      30 -92.7151
      31 -92.6894      32 -92.8872      33 -92.9115      34 -92.7782      35 -92.7949
      36 -92.6523      37 -92.7304      38 -92.9063      39 -92.8396      40 -92.8098
      41 -92.8174      42 -92.4925      43 -92.6870      44 -92.8567      45 -92.8588
      46 -92.7439      47 -92.7876      48 -92.7357      49 -92.7032      50 -92.8283
      51 -92.8306      52 -92.7549      53 -92.7896      54 -92.7431      55 -92.7149
      56 -94.0192      57 -94.0224      58 -94.0356      59 -51.9822      60 -51.9890
```

| Site | Energy at the core (eV) | Below the element's mean (eV) | Madelung potential of the Bader charges (V) | Of the nominal charges (V) |
| --- | --- | --- | --- | --- |
| Na1 | -46.630 | -0.08 | -6.00 | -9.55 |
| Na2 | -46.820 | +0.11 | -5.48 | -8.25 |
| Na3 | -46.819 | +0.11 | -5.41 | -8.32 |
| Na4 | -46.581 | -0.13 | -5.89 | -7.79 |
| Tl1 | -51.982 | 0.00 | -2.41 | -11.24 |
| Tl2 | -51.989 | 0.00 | -1.36 | -5.26 |
| Zn1 | -67.019 | +0.01 | -5.23 | -14.68 |
| Zn2 | -67.014 | +0.01 | -5.28 | -15.52 |
| Zn3 | -67.027 | +0.02 | -5.21 | -14.89 |
| Zn4 | -66.984 | -0.02 | -4.95 | -13.88 |
| Zn5 | -66.989 | -0.02 | -4.99 | -14.83 |
| Zn6 | -67.019 | +0.01 | -4.55 | -10.73 |
| Zn7 | -67.005 | 0.00 | -5.20 | -14.56 |
| Zn8 | -67.043 | +0.03 | -4.64 | -12.05 |
| Zn9 | -66.999 | -0.01 | -5.18 | -14.43 |
| Zn10 | -67.006 | 0.00 | -5.25 | -15.47 |
| Zn11 | -66.994 | -0.01 | -5.16 | -14.34 |
| Zn12 | -67.002 | -0.01 | -5.23 | -16.42 |
| Ag1 | -92.562 | -0.02 | -2.93 | -7.43 |
| Ag2 | -92.452 | -0.13 | -1.33 | -8.60 |
| Ag3 | -92.724 | +0.14 | -1.40 | -5.94 |
| Hg1 | -94.019 | -0.01 | -1.46 | -11.69 |
| Hg2 | -94.022 | 0.00 | -0.83 | -7.58 |
| Hg3 | -94.036 | +0.01 | -0.89 | -8.40 |
| Au1 | -92.854 | +0.07 | +4.04 | +10.11 |
| Au2 | -92.870 | +0.09 | +4.25 | +13.05 |
| Au3 | -92.796 | +0.01 | +1.22 | +3.09 |
| Au4 | -92.787 | 0.00 | +2.27 | +5.60 |
| Au5 | -92.679 | -0.10 | +2.41 | +4.25 |
| Au6 | -92.777 | -0.01 | +0.90 | +4.11 |
| Au7 | -92.895 | +0.11 | +5.57 | +13.17 |
| Au8 | -92.897 | +0.11 | +4.00 | +10.96 |
| Au9 | -92.798 | +0.01 | +2.58 | +5.72 |
| Au10 | -92.777 | -0.01 | +2.35 | +6.35 |
| Au11 | -92.715 | -0.07 | +1.76 | +4.85 |
| Au12 | -92.689 | -0.09 | +2.33 | +4.30 |
| Au13 | -92.887 | +0.10 | +4.50 | +14.03 |
| Au14 | -92.912 | +0.13 | +5.60 | +12.91 |
| Au15 | -92.778 | 0.00 | +2.37 | +7.32 |
| Au16 | -92.795 | +0.01 | +3.25 | +9.79 |
| Au17 | -92.652 | -0.13 | +3.16 | +7.92 |
| Au18 | -92.730 | -0.05 | +1.68 | +4.43 |
| Au19 | -92.906 | +0.12 | +3.98 | +13.85 |
| Au20 | -92.840 | +0.06 | +4.34 | +13.07 |
| Au21 | -92.810 | +0.03 | +2.49 | +8.65 |
| Au22 | -92.817 | +0.03 | +2.29 | +9.42 |
| Au23 | -92.493 | -0.29 | -0.53 | +2.10 |
| Au24 | -92.687 | -0.10 | +2.54 | +5.17 |
| Au25 | -92.857 | +0.07 | +4.93 | +12.47 |
| Au26 | -92.859 | +0.08 | +3.84 | +13.01 |
| Au27 | -92.744 | -0.04 | +2.38 | +7.14 |
| Au28 | -92.788 | 0.00 | +1.37 | +6.63 |
| Au29 | -92.736 | -0.05 | +1.02 | +4.73 |
| Au30 | -92.703 | -0.08 | +2.65 | +7.37 |
| Au31 | -92.828 | +0.05 | +3.55 | +9.64 |
| Au32 | -92.831 | +0.05 | +4.93 | +13.55 |
| Au33 | -92.755 | -0.03 | +0.86 | +3.78 |
| Au34 | -92.790 | +0.01 | +2.12 | +5.69 |
| Au35 | -92.743 | -0.04 | +1.98 | +4.22 |
| Au36 | -92.715 | -0.07 | +1.06 | +4.82 |

The Madelung potentials are Ewald sums over point charges at the other nuclei. A higher one binds electrons more tightly, but it leaves out the atom's own charge and the shapes of its neighbours, so it need not follow small shifts. Their energy, E = ½ Σ qV, is -0.82 eV per atom with the Bader charges and -6.09 with the nominal ones.

### Ordering F2-1 (P1)

The cell has 60 atoms, and these vectors in Å, which fix the axes x, y and z and all fractional coordinates: a₁ = (9.6644, 0.0000, 0.0000); a₂ = (1.8439, 10.4137, 0.0000); a₃ = (2.8052, 0.6220, 10.1986). The density is that of r²SCAN+rVV10 in VASP at 600 eV, on a 4×3×4 mesh of k-points, and is tabulated on a grid of 162×180×180 points.

```
       N       E                     dE             d eps       ncg     rms          rms(c)
DAV:   1    -0.221206005003E+04   -0.22121E+04   -0.24971E+01 48616   0.288E+01    0.195E+01
DAV:   2    -0.221112370580E+04    0.93634E+00   -0.45089E+00 49160   0.225E+01    0.163E+01
DAV:   3    -0.221116062708E+04   -0.36921E-01   -0.10202E+00 53696   0.712E+00    0.118E+01
DAV:   4    -0.221115809020E+04    0.25369E-02   -0.21001E-01 46704   0.536E+00    0.216E+00
DAV:   5    -0.221115377744E+04    0.43128E-02   -0.71744E-02 45080   0.437E+00    0.431E-01
DAV:   6    -0.221115539384E+04   -0.16164E-02   -0.20606E-02 53376   0.123E+00    0.264E-01
DAV:   7    -0.221115576323E+04   -0.36939E-03   -0.41406E-03 45152   0.578E-01    0.191E-01
DAV:   8    -0.221115590689E+04   -0.14367E-03   -0.17404E-03 40064   0.735E-01    0.639E-02
DAV:   9    -0.221115592965E+04   -0.22755E-04   -0.49606E-04 34784   0.351E-01    0.227E-02
DAV:  10    -0.221115592176E+04    0.78873E-05   -0.18442E-04 23640   0.104E-01    0.274E-02
DAV:  11    -0.221115592520E+04   -0.34377E-05   -0.62291E-05 19688   0.469E-02
   1 F= -.22111559E+04 E0= -.22111191E+04  d E =-.736796E-01
```

This is critic2's table, with the atoms in order of atomic number. Volumes are in bohr³, each of 0.14818 Å³. The last column has the valence electrons in each basin, and the columns cp, ncp and mult, which label the sites, aren't used. Nor are Pop and Lap, the sums of the whole density and its Laplacian, which the cusps spoil.

```
* Integrated atomic properties
# Integrable properties 1 to 4
# Id   cp   ncp   Name  Z   mult     Volume            Pop             Lap          electrons
  1    1    1      Na   11  --   5.06733284E+01  1.03393280E+01 -3.13161282E+00  6.19947666E+00
  2    2    2      Na   11  --   5.10211134E+01  1.01957468E+01 -1.06650357E+00  6.19898707E+00
  3    3    3      Na   11  --   5.08752521E+01  1.01559434E+01 -1.62418141E+00  6.19873229E+00
  4    4    4      Na   11  --   5.08401285E+01  1.02917699E+01 -2.22798749E+00  6.20181877E+00
  5    5    5      Zn   30  --   7.44113670E+01  2.83414198E+01 -2.34858192E+00  1.13389319E+01
  6    6    6      Zn   30  --   7.34050910E+01  2.84278762E+01  5.40272505E-01  1.13295125E+01
  7    7    7      Zn   30  --   7.36973080E+01  2.81808988E+01  2.52200653E-01  1.13365731E+01
  8    8    8      Zn   30  --   7.34453000E+01  3.01260789E+01  5.62765268E-01  1.13340082E+01
  9    9    9      Zn   30  --   7.48605427E+01  3.01935995E+01  6.93794968E-01  1.13431615E+01
  10   10   10     Zn   30  --   7.46341170E+01  2.80781414E+01 -5.51822489E-02  1.13567871E+01
  11   11   11     Zn   30  --   7.42159835E+01  3.03127261E+01  7.33306336E-01  1.13462168E+01
  12   12   12     Zn   30  --   7.39535075E+01  2.90724886E+01  7.31172683E-01  1.13563637E+01
  13   13   13     Zn   30  --   7.45666104E+01  2.89273147E+01  4.36368242E-01  1.13407777E+01
  14   14   14     Zn   30  --   7.31603404E+01  2.85438794E+01  1.11686798E+00  1.13266834E+01
  15   15   15     Zn   30  --   7.35785078E+01  2.83363548E+01 -6.17270454E-01  1.13348880E+01
  16   16   16     Zn   30  --   7.30272189E+01  2.88784914E+01 -5.07082856E-02  1.13312572E+01
  17   17   17     Ag   47  --   1.10191850E+02  4.52493264E+01  3.50438897E-01  1.87947942E+01
  18   18   18     Ag   47  --   1.09574681E+02  4.58975671E+01  7.46786860E-01  1.87806707E+01
  19   19   19     Ag   47  --   1.12856238E+02  4.53505616E+01 -1.39704614E+00  1.88982591E+01
  20   20   20     Au   79  --   1.42123252E+02  7.85561577E+01 -5.43852588E-01  1.94561850E+01
  21   21   21     Au   79  --   1.43551497E+02  8.20451860E+01  1.57104276E+00  1.94756817E+01
  22   22   22     Au   79  --   1.28367523E+02  8.22661144E+01  3.03090207E+00  1.92634107E+01
  23   23   23     Au   79  --   1.31427644E+02  7.89229625E+01  1.09545315E+00  1.93275270E+01
  24   24   24     Au   79  --   1.33206589E+02  7.51831438E+01  6.98477933E-01  1.93287758E+01
  25   25   25     Au   79  --   1.30445709E+02  7.38037411E+01 -3.93795973E-01  1.92966372E+01
  26   26   26     Au   79  --   1.37103030E+02  7.78670509E+01 -1.55227667E-01  1.94301578E+01
  27   27   27     Au   79  --   1.40491206E+02  7.66863145E+01  3.51746906E-01  1.94204583E+01
  28   28   28     Au   79  --   1.29335313E+02  7.41838897E+01  1.81801814E-01  1.92931944E+01
  29   29   29     Au   79  --   1.31443625E+02  7.73689938E+01  2.86453912E+00  1.93270128E+01
  30   30   30     Au   79  --   1.37441003E+02  8.05787353E+01 -1.50463672E-01  1.93512293E+01
  31   31   31     Au   79  --   1.28325232E+02  7.71795019E+01  1.76634823E-01  1.92851008E+01
  32   32   32     Au   79  --   1.36378583E+02  7.56566563E+01 -1.61065610E+00  1.94020745E+01
  33   33   33     Au   79  --   1.38482864E+02  7.56126436E+01 -9.25117646E-01  1.94248072E+01
  34   34   34     Au   79  --   1.30133496E+02  7.65541827E+01  1.42681971E+00  1.92965748E+01
  35   35   35     Au   79  --   1.27171200E+02  7.60578792E+01  4.95888917E-01  1.93013462E+01
  36   36   36     Au   79  --   1.34923067E+02  7.49855264E+01  9.65946436E-01  1.93627164E+01
  37   37   37     Au   79  --   1.37865452E+02  7.68248272E+01 -1.70323980E-01  1.93795713E+01
  38   38   38     Au   79  --   1.35869910E+02  7.53853122E+01 -8.84893166E-01  1.93984089E+01
  39   39   39     Au   79  --   1.36484295E+02  7.40488007E+01  7.52273533E+00  1.93928127E+01
  40   40   40     Au   79  --   1.29488143E+02  7.66141705E+01  2.45657558E+00  1.93026672E+01
  41   41   41     Au   79  --   1.25677213E+02  7.77651150E+01 -6.09816929E-01  1.92784476E+01
  42   42   42     Au   79  --   1.45899362E+02  7.47354345E+01  1.44271153E+00  1.92965152E+01
  43   43   43     Au   79  --   1.33756403E+02  8.21220341E+01 -3.49837149E+00  1.93323564E+01
  44   44   44     Au   79  --   1.37711198E+02  7.77784855E+01 -1.89640759E+00  1.94376987E+01
  45   45   45     Au   79  --   1.37276866E+02  7.49849717E+01 -8.50126954E-02  1.93979860E+01
  46   46   46     Au   79  --   1.29513579E+02  8.01247104E+01  3.36489828E+00  1.92918179E+01
  47   47   47     Au   79  --   1.24131394E+02  7.49913670E+01 -2.56272383E+00  1.92426361E+01
  48   48   48     Au   79  --   1.31548405E+02  7.76777879E+01 -2.07422580E-01  1.93081557E+01
  49   49   49     Au   79  --   1.33173359E+02  7.81374330E+01 -1.84083569E-01  1.93649565E+01
  50   50   50     Au   79  --   1.41034476E+02  7.85250758E+01 -1.24189389E+00  1.94448083E+01
  51   51   51     Au   79  --   1.37337878E+02  7.93376486E+01  1.62948268E+00  1.94156628E+01
  52   52   52     Au   79  --   1.27398721E+02  7.79808533E+01  4.32418681E-02  1.92667154E+01
  53   53   53     Au   79  --   1.25955209E+02  7.52165197E+01  1.74698163E+00  1.92819700E+01
  54   54   54     Au   79  --   1.32582336E+02  7.73418818E+01  1.43017522E-01  1.93108660E+01
  55   55   55     Au   79  --   1.26236388E+02  8.42847142E+01  3.41384962E+00  1.92560305E+01
  56   56   56     Hg   80  --   1.38338340E+02  8.33256504E+01 -8.97629502E+00  1.99383609E+01
  57   57   57     Hg   80  --   1.38563176E+02  7.53396667E+01 -4.25480074E-01  1.99402219E+01
  58   58   58     Hg   80  --   1.33265041E+02  7.71369646E+01 -7.53880613E-01  1.99125502E+01
  59   59   59     Tl   81  --   1.42180297E+02  7.92086084E+01 -1.56896241E+00  1.47098938E+01
  60   60   60     Tl   81  --   1.41917864E+02  7.80728418E+01 -1.42296627E+00  1.47081010E+01
------------------------------------------------------------------------------------------------
  Sum                            6.92654462E+03  3.70536907E+03  3.72484266E-11  1.00300000E+03
```

critic2 took 19.0 s, reading the grids included, with 16 threads (AMD EPYC).

The basins hold 1003.000 of the cell's 1003 valence electrons, and fill 1026.41 of its 1026.41 Å³. An atom's charge is the valence count that the calculation gives it, less the electrons N in its basin. Its radius is that of a sphere of the basin's volume.

| Site | Atoms | Fractional position | Valence | N | Charge (e) | Volume (Å³) | Radius (Å) |
| --- | --- | --- | --- | --- | --- | --- | --- |
| Na1 | 1 | 0.384 0.573 0.239 | 7 | 6.199 | +0.801 | 7.51 | 1.21 |
| Na2 | 1 | 0.116 0.922 0.269 | 7 | 6.199 | +0.801 | 7.56 | 1.22 |
| Na3 | 1 | 0.719 0.238 0.577 | 7 | 6.199 | +0.801 | 7.54 | 1.22 |
| Na4 | 1 | 0.057 0.899 0.910 | 7 | 6.202 | +0.798 | 7.53 | 1.22 |
| Tl1 | 1 | 0.947 0.090 0.104 | 15 | 14.710 | +0.290 | 21.07 | 1.71 |
| Tl2 | 1 | 0.282 0.757 0.440 | 15 | 14.708 | +0.292 | 21.03 | 1.71 |
| Zn1 | 1 | 0.281 0.277 0.952 | 12 | 11.339 | +0.661 | 11.03 | 1.38 |
| Zn2 | 1 | 0.051 0.385 0.398 | 12 | 11.329 | +0.671 | 10.88 | 1.37 |
| Zn3 | 1 | 0.449 0.115 0.119 | 12 | 11.337 | +0.663 | 10.92 | 1.38 |
| Zn4 | 1 | 0.220 0.217 0.561 | 12 | 11.334 | +0.666 | 10.88 | 1.37 |
| Zn5 | 1 | 0.616 0.946 0.284 | 12 | 11.343 | +0.657 | 11.09 | 1.38 |
| Zn6 | 1 | 0.385 0.053 0.730 | 12 | 11.357 | +0.643 | 11.06 | 1.38 |
| Zn7 | 1 | 0.785 0.783 0.451 | 12 | 11.346 | +0.654 | 11.00 | 1.38 |
| Zn8 | 1 | 0.557 0.881 0.895 | 12 | 11.356 | +0.644 | 10.96 | 1.38 |
| Zn9 | 1 | 0.947 0.616 0.617 | 12 | 11.341 | +0.659 | 11.05 | 1.38 |
| Zn10 | 1 | 0.720 0.716 0.064 | 12 | 11.327 | +0.673 | 10.84 | 1.37 |
| Zn11 | 1 | 0.116 0.449 0.787 | 12 | 11.335 | +0.665 | 10.90 | 1.38 |
| Zn12 | 1 | 0.888 0.547 0.228 | 12 | 11.331 | +0.669 | 10.82 | 1.37 |
| Ag1 | 1 | 0.448 0.589 0.608 | 19 | 18.795 | +0.205 | 16.33 | 1.57 |
| Ag2 | 1 | 0.777 0.261 0.937 | 19 | 18.781 | +0.219 | 16.24 | 1.57 |
| Ag3 | 1 | 0.357 0.797 0.801 | 19 | 18.898 | +0.102 | 16.72 | 1.59 |
| Hg1 | 1 | 0.550 0.410 0.411 | 20 | 19.938 | +0.062 | 20.50 | 1.70 |
| Hg2 | 1 | 0.885 0.074 0.748 | 20 | 19.940 | +0.060 | 20.53 | 1.70 |
| Hg3 | 1 | 0.616 0.425 0.771 | 20 | 19.913 | +0.087 | 19.75 | 1.68 |
| Au1 | 1 | 0.050 0.648 0.354 | 19 | 19.456 | -0.456 | 21.06 | 1.71 |
| Au2 | 1 | 0.289 0.007 0.988 | 19 | 19.476 | -0.476 | 21.27 | 1.72 |
| Au3 | 1 | 0.173 0.471 0.150 | 19 | 19.263 | -0.263 | 19.02 | 1.66 |
| Au4 | 1 | 0.166 0.191 0.195 | 19 | 19.328 | -0.328 | 19.48 | 1.67 |
| Au5 | 1 | 0.858 0.303 0.303 | 19 | 19.329 | -0.329 | 19.74 | 1.68 |
| Au6 | 1 | 0.479 0.363 0.048 | 19 | 19.297 | -0.297 | 19.33 | 1.66 |
| Au7 | 1 | 0.216 0.481 0.527 | 19 | 19.430 | -0.430 | 20.32 | 1.69 |
| Au8 | 1 | 0.447 0.846 0.156 | 19 | 19.421 | -0.421 | 20.82 | 1.71 |
| Au9 | 1 | 0.336 0.309 0.319 | 19 | 19.293 | -0.293 | 19.17 | 1.66 |
| Au10 | 1 | 0.332 0.027 0.359 | 19 | 19.327 | -0.327 | 19.48 | 1.67 |
| Au11 | 1 | 0.024 0.135 0.466 | 19 | 19.351 | -0.351 | 20.37 | 1.69 |
| Au12 | 1 | 0.642 0.199 0.214 | 19 | 19.285 | -0.285 | 19.02 | 1.66 |
| Au13 | 1 | 0.386 0.317 0.692 | 19 | 19.402 | -0.402 | 20.21 | 1.69 |
| Au14 | 1 | 0.622 0.681 0.324 | 19 | 19.425 | -0.425 | 20.52 | 1.70 |
| Au15 | 1 | 0.505 0.138 0.486 | 19 | 19.297 | -0.297 | 19.28 | 1.66 |
| Au16 | 1 | 0.498 0.857 0.532 | 19 | 19.301 | -0.301 | 18.84 | 1.65 |
| Au17 | 1 | 0.192 0.970 0.636 | 19 | 19.363 | -0.363 | 19.99 | 1.68 |
| Au18 | 1 | 0.808 0.031 0.385 | 19 | 19.380 | -0.380 | 20.43 | 1.70 |
| Au19 | 1 | 0.553 0.151 0.859 | 19 | 19.398 | -0.398 | 20.13 | 1.69 |
| Au20 | 1 | 0.781 0.513 0.492 | 19 | 19.393 | -0.393 | 20.22 | 1.69 |
| Au21 | 1 | 0.668 0.973 0.657 | 19 | 19.303 | -0.303 | 19.19 | 1.66 |
| Au22 | 1 | 0.660 0.692 0.694 | 19 | 19.278 | -0.278 | 18.62 | 1.64 |
| Au23 | 1 | 0.219 0.738 0.075 | 19 | 19.297 | -0.297 | 21.62 | 1.73 |
| Au24 | 1 | 0.974 0.868 0.550 | 19 | 19.332 | -0.332 | 19.82 | 1.68 |
| Au25 | 1 | 0.716 0.980 0.023 | 19 | 19.438 | -0.438 | 20.41 | 1.70 |
| Au26 | 1 | 0.950 0.347 0.659 | 19 | 19.398 | -0.398 | 20.34 | 1.69 |
| Au27 | 1 | 0.840 0.799 0.821 | 19 | 19.292 | -0.292 | 19.19 | 1.66 |
| Au28 | 1 | 0.830 0.525 0.862 | 19 | 19.243 | -0.243 | 18.39 | 1.64 |
| Au29 | 1 | 0.521 0.639 0.970 | 19 | 19.308 | -0.308 | 19.49 | 1.67 |
| Au30 | 1 | 0.145 0.695 0.716 | 19 | 19.365 | -0.365 | 19.73 | 1.68 |
| Au31 | 1 | 0.888 0.814 0.189 | 19 | 19.445 | -0.445 | 20.90 | 1.71 |
| Au32 | 1 | 0.117 0.180 0.821 | 19 | 19.416 | -0.416 | 20.35 | 1.69 |
| Au33 | 1 | 0.008 0.638 0.988 | 19 | 19.267 | -0.267 | 18.88 | 1.65 |
| Au34 | 1 | 0.994 0.358 0.025 | 19 | 19.282 | -0.282 | 18.66 | 1.65 |
| Au35 | 1 | 0.690 0.470 0.133 | 19 | 19.311 | -0.311 | 19.65 | 1.67 |
| Au36 | 1 | 0.314 0.528 0.879 | 19 | 19.256 | -0.256 | 18.71 | 1.65 |

For an error bar the charges were found again in r²SCAN with lighter settings: 500 eV, a 3×3×3 mesh, a grid of 144×150×150 points and no rVV10.

```
* Integrated atomic properties
# Integrable properties 1 to 4
# Id   cp   ncp   Name  Z   mult     Volume            Pop             Lap          electrons
  1    1    1      Na   11  --   5.07972378E+01  1.03423311E+01  3.28296876E+00  6.19955657E+00
  2    2    2      Na   11  --   5.11328812E+01  1.00861635E+01  7.28715972E-01  6.19860569E+00
  3    3    3      Na   11  --   5.10103598E+01  1.00299724E+01  4.06336535E-01  6.19878744E+00
  4    4    4      Na   11  --   5.09624843E+01  1.01702050E+01  6.93300198E-01  6.20177651E+00
  5    5    5      Zn   30  --   7.42273308E+01  2.81120013E+01  1.87793112E+00  1.13326450E+01
  6    6    6      Zn   30  --   7.32193965E+01  2.81307989E+01 -2.34751906E+00  1.13231817E+01
  7    7    7      Zn   30  --   7.35059164E+01  2.89737711E+01  6.19706926E-01  1.13292144E+01
  8    8    8      Zn   30  --   7.32960398E+01  2.81946136E+01  9.37209679E-01  1.13294093E+01
  9    9    9      Zn   30  --   7.46919308E+01  2.82863097E+01  3.17769402E-01  1.13384248E+01
  10   10   10     Zn   30  --   7.44462972E+01  2.81209146E+01  4.02605727E-01  1.13503630E+01
  11   11   11     Zn   30  --   7.39995436E+01  2.82059917E+01 -1.52632257E+00  1.13383050E+01
  12   12   12     Zn   30  --   7.37574979E+01  2.84994200E+01  2.92644652E+00  1.13494306E+01
  13   13   13     Zn   30  --   7.43844836E+01  2.78497438E+01  4.15467354E+00  1.13347229E+01
  14   14   14     Zn   30  --   7.29771881E+01  2.78433024E+01  4.14599171E-01  1.13206973E+01
  15   15   15     Zn   30  --   7.33967099E+01  2.89758417E+01  6.36251450E+00  1.13283274E+01
  16   16   16     Zn   30  --   7.28619496E+01  3.24292124E+01  8.23587048E-01  1.13252798E+01
  17   17   17     Ag   47  --   1.10538403E+02  4.51569098E+01  3.04709164E-01  1.88022042E+01
  18   18   18     Ag   47  --   1.09919242E+02  4.52892594E+01  1.03102178E+00  1.87878843E+01
  19   19   19     Ag   47  --   1.13114642E+02  4.51350494E+01 -2.08155370E+00  1.89057841E+01
  20   20   20     Au   79  --   1.42069341E+02  7.92723764E+01 -1.05876814E+00  1.94561143E+01
  21   21   21     Au   79  --   1.43487458E+02  7.98791768E+01  3.13127639E-01  1.94764851E+01
  22   22   22     Au   79  --   1.28401686E+02  7.30868398E+01 -2.65207700E+00  1.92669233E+01
  23   23   23     Au   79  --   1.31490213E+02  7.97113854E+01 -1.78519974E+00  1.93278689E+01
  24   24   24     Au   79  --   1.33283617E+02  7.20969230E+01  1.89223709E+00  1.93321223E+01
  25   25   25     Au   79  --   1.30493737E+02  7.57690450E+01  1.47153694E+00  1.92980196E+01
  26   26   26     Au   79  --   1.37166401E+02  9.25628610E+01 -8.90391410E-01  1.94332903E+01
  27   27   27     Au   79  --   1.40463319E+02  7.46910529E+01 -1.42097731E+00  1.94215821E+01
  28   28   28     Au   79  --   1.29391698E+02  7.39186078E+01 -3.06506487E+00  1.92938298E+01
  29   29   29     Au   79  --   1.31477277E+02  8.67890498E+01  1.52644293E+00  1.93307464E+01
  30   30   30     Au   79  --   1.37453712E+02  7.54498915E+01 -1.28303451E+00  1.93521418E+01
  31   31   31     Au   79  --   1.28308155E+02  7.59423047E+01 -1.27949411E+00  1.92854855E+01
  32   32   32     Au   79  --   1.36295239E+02  7.27549042E+01  4.87196202E-01  1.94026817E+01
  33   33   33     Au   79  --   1.38452191E+02  7.39628285E+01 -3.18140327E-01  1.94271387E+01
  34   34   34     Au   79  --   1.30178478E+02  7.71489243E+01 -1.45601944E-01  1.93008079E+01
  35   35   35     Au   79  --   1.27151916E+02  7.36755377E+01 -8.32019062E-01  1.93008268E+01
  36   36   36     Au   79  --   1.34944299E+02  7.24162993E+01 -5.34176756E-01  1.93640017E+01
  37   37   37     Au   79  --   1.37884904E+02  7.42401273E+01 -5.91911633E-01  1.93817257E+01
  38   38   38     Au   79  --   1.35890200E+02  7.36438000E+01  5.91260736E-01  1.93998639E+01
  39   39   39     Au   79  --   1.36493727E+02  7.80470734E+01  3.24345476E+00  1.93925668E+01
  40   40   40     Au   79  --   1.29523525E+02  7.74563677E+01 -1.64122296E+00  1.93025639E+01
  41   41   41     Au   79  --   1.25682384E+02  8.72194995E+01  7.60379539E-01  1.92805753E+01
  42   42   42     Au   79  --   1.46002058E+02  7.38788801E+01 -9.67857722E-01  1.92977923E+01
  43   43   43     Au   79  --   1.33774318E+02  7.52157637E+01 -4.57473783E-01  1.93329841E+01
  44   44   44     Au   79  --   1.37658124E+02  7.72391546E+01 -1.18591688E+00  1.94395492E+01
  45   45   45     Au   79  --   1.37316512E+02  8.41458369E+01 -1.72392449E+00  1.94027508E+01
  46   46   46     Au   79  --   1.29610981E+02  1.11788213E+02 -4.77765599E+00  1.92985987E+01
  47   47   47     Au   79  --   1.24135761E+02  7.44429005E+01 -5.48193258E+00  1.92430209E+01
  48   48   48     Au   79  --   1.31598638E+02  7.62411337E+01  1.21825077E-01  1.93105879E+01
  49   49   49     Au   79  --   1.33243851E+02  7.66369646E+01 -6.89069252E-01  1.93682370E+01
  50   50   50     Au   79  --   1.41103691E+02  7.92499344E+01  3.10807149E+00  1.94498441E+01
  51   51   51     Au   79  --   1.37462697E+02  9.18922709E+01 -1.01638633E+00  1.94206607E+01
  52   52   52     Au   79  --   1.27477239E+02  7.85627654E+01 -8.57818962E-01  1.92688046E+01
  53   53   53     Au   79  --   1.25998648E+02  7.74793458E+01 -2.63874114E+00  1.92845299E+01
  54   54   54     Au   79  --   1.32532267E+02  7.39977403E+01  1.12899624E+00  1.93121106E+01
  55   55   55     Au   79  --   1.26158006E+02  8.13903877E+01 -3.86302361E+00  1.92543618E+01
  56   56   56     Hg   80  --   1.38360025E+02  7.49936586E+01  5.96362111E-01  1.99365998E+01
  57   57   57     Hg   80  --   1.38593134E+02  7.63424003E+01  2.13605310E+00  1.99391942E+01
  58   58   58     Hg   80  --   1.33327583E+02  7.44268404E+01  2.20895760E+00  1.99112936E+01
  59   59   59     Tl   81  --   1.42103084E+02  7.41195559E+01  1.54629368E+00  1.47038010E+01
  60   60   60     Tl   81  --   1.41864996E+02  7.47755213E+01  6.96984665E-01  1.47033253E+01
------------------------------------------------------------------------------------------------
  Sum                            6.92654462E+03  3.72638596E+03  2.20449214E-11  1.00300001E+03
```

critic2 took 10.6 s, reading the grids included, with 16 threads (AMD EPYC).

The error bar is the size of the change in each element's mean. It covers the settings, but neither the functional nor the choice of how to divide space.

| Element | First run (e) | Lighter settings (e) | ± |
| --- | --- | --- | --- |
| Na | +0.800 | +0.800 | 0.000 |
| Tl | +0.291 | +0.296 | 0.005 |
| Zn | +0.660 | +0.667 | 0.006 |
| Ag | +0.175 | +0.168 | 0.007 |
| Hg | +0.070 | +0.071 | 0.001 |
| Au | -0.346 | -0.348 | 0.002 |

Hirshfeld's rule divides space otherwise. It shares the density at each point among the atoms in proportion to their free, neutral densities, and usually gives smaller charges. Here it was applied to the smooth valence density of the first run.

```
* Integrated atomic properties
# Integrable properties 1 to 4
# Id   cp   ncp   Name  Z   mult     Volume            Pop             Lap          electrons
  1    1    1      Na   11  --   8.21294112E+01  1.11641161E+01  1.73398857E+00  7.01126306E+00
  2    2    2      Na   11  --   8.31465873E+01  1.10152173E+01  1.66283927E+00  7.00351651E+00
  3    3    3      Na   11  --   8.26255771E+01  1.09904125E+01  1.81940320E+00  7.02310056E+00
  4    4    4      Na   11  --   8.23677721E+01  1.11128065E+01  1.70976700E+00  7.01061717E+00
  5    5    5      Zn   30  --   9.10260633E+01  2.89470594E+01  1.03004700E+00  1.19446761E+01
  6    6    6      Zn   30  --   9.05287695E+01  2.90429601E+01  1.00933818E+00  1.19448473E+01
  7    7    7      Zn   30  --   9.04048257E+01  2.87895833E+01  1.02487378E+00  1.19454472E+01
  8    8    8      Zn   30  --   9.00895451E+01  3.07394943E+01  1.03037425E+00  1.19475219E+01
  9    9    9      Zn   30  --   9.13844033E+01  3.07909477E+01  9.80238321E-01  1.19406319E+01
  10   10   10     Zn   30  --   9.12055965E+01  2.86706771E+01  9.81800995E-01  1.19502299E+01
  11   11   11     Zn   30  --   9.08636403E+01  3.09127305E+01  9.88705702E-01  1.19464564E+01
  12   12   12     Zn   30  --   8.99516533E+01  2.96649586E+01  1.01685355E+00  1.19496689E+01
  13   13   13     Zn   30  --   9.11263427E+01  2.95300548E+01  1.01706682E+00  1.19436037E+01
  14   14   14     Zn   30  --   9.02397343E+01  2.91604731E+01  1.01323642E+00  1.19435270E+01
  15   15   15     Zn   30  --   9.01956144E+01  2.89500585E+01  1.05184104E+00  1.19486856E+01
  16   16   16     Zn   30  --   8.95576904E+01  2.94927330E+01  1.04476819E+00  1.19455720E+01
  17   17   17     Ag   47  --   1.16304196E+02  4.54353587E+01  1.76956312E-01  1.89738456E+01
  18   18   18     Ag   47  --   1.16103987E+02  4.60983693E+01  2.03339950E-01  1.89742374E+01
  19   19   19     Ag   47  --   1.15195724E+02  4.54353073E+01  4.47885431E-02  1.89767272E+01
  20   20   20     Au   79  --   1.27417134E+02  7.81109197E+01 -8.42943666E-01  1.90116811E+01
  21   21   21     Au   79  --   1.28311581E+02  8.15860220E+01 -8.66068519E-01  1.90181052E+01
  22   22   22     Au   79  --   1.21270345E+02  8.20145248E+01 -4.88987656E-01  1.90129047E+01
  23   23   23     Au   79  --   1.22092694E+02  7.86088345E+01 -6.24656965E-01  1.90132620E+01
  24   24   24     Au   79  --   1.24105021E+02  7.48806850E+01 -5.69762191E-01  1.90269409E+01
  25   25   25     Au   79  --   1.22655467E+02  7.35420609E+01 -4.61556107E-01  1.90365513E+01
  26   26   26     Au   79  --   1.24374621E+02  7.74560850E+01 -7.53700453E-01  1.90197207E+01
  27   27   27     Au   79  --   1.26898802E+02  7.62760036E+01 -7.96896596E-01  1.90112032E+01
  28   28   28     Au   79  --   1.21321482E+02  7.39099557E+01 -5.05807488E-01  1.90204538E+01
  29   29   29     Au   79  --   1.22283361E+02  7.70561275E+01 -6.13625761E-01  1.90141801E+01
  30   30   30     Au   79  --   1.26989514E+02  8.02615010E+01 -6.01493869E-01  1.90358327E+01
  31   31   31     Au   79  --   1.21069870E+02  7.69159013E+01 -5.06611005E-01  1.90212583E+01
  32   32   32     Au   79  --   1.24615285E+02  7.52801725E+01 -6.59469580E-01  1.90268839E+01
  33   33   33     Au   79  --   1.25716660E+02  7.52053278E+01 -7.49881817E-01  1.90182071E+01
  34   34   34     Au   79  --   1.22160297E+02  7.62798317E+01 -5.08176446E-01  1.90233633E+01
  35   35   35     Au   79  --   1.19393926E+02  7.57724772E+01 -5.43874778E-01  1.90159598E+01
  36   36   36     Au   79  --   1.24649212E+02  7.46522412E+01 -6.14790753E-01  1.90305394E+01
  37   37   37     Au   79  --   1.26641440E+02  7.64782326E+01 -6.68899739E-01  1.90336340E+01
  38   38   38     Au   79  --   1.24361727E+02  7.50130311E+01 -6.58545427E-01  1.90275018E+01
  39   39   39     Au   79  --   1.24986481E+02  7.36813816E+01 -6.52389339E-01  1.90266894E+01
  40   40   40     Au   79  --   1.21279126E+02  7.63311158E+01 -5.18351752E-01  1.90208288E+01
  41   41   41     Au   79  --   1.18748471E+02  7.75086353E+01 -4.43226001E-01  1.90233999E+01
  42   42   42     Au   79  --   1.35294111E+02  7.44750187E+01 -5.31321111E-01  1.90396061E+01
  43   43   43     Au   79  --   1.24226602E+02  8.18125735E+01 -6.19639448E-01  1.90231112E+01
  44   44   44     Au   79  --   1.24595784E+02  7.73569922E+01 -7.70269992E-01  1.90164948E+01
  45   45   45     Au   79  --   1.25695279E+02  7.46147664E+01 -6.60335248E-01  1.90290683E+01
  46   46   46     Au   79  --   1.21611347E+02  7.98512874E+01 -5.17871125E-01  1.90195298E+01
  47   47   47     Au   79  --   1.18109426E+02  7.47644685E+01 -4.08875760E-01  1.90165900E+01
  48   48   48     Au   79  --   1.23332900E+02  7.73986587E+01 -4.87443406E-01  1.90307594E+01
  49   49   49     Au   79  --   1.23265313E+02  7.78060075E+01 -6.13933333E-01  1.90344208E+01
  50   50   50     Au   79  --   1.27024533E+02  7.80929960E+01 -8.31176875E-01  1.90135860E+01
  51   51   51     Au   79  --   1.24839603E+02  7.89378279E+01 -7.50352437E-01  1.90165305E+01
  52   52   52     Au   79  --   1.20180552E+02  7.77249353E+01 -4.86797054E-01  1.90119196E+01
  53   53   53     Au   79  --   1.18817816E+02  7.49480856E+01 -5.08042262E-01  1.90131646E+01
  54   54   54     Au   79  --   1.23953001E+02  7.70637266E+01 -4.92139435E-01  1.90342405E+01
  55   55   55     Au   79  --   1.19866799E+02  8.40489479E+01 -4.28433666E-01  1.90218542E+01
  56   56   56     Hg   80  --   1.36756156E+02  8.33010063E+01 -9.52501618E-02  1.99145395E+01
  57   57   57     Hg   80  --   1.36918681E+02  7.53110132E+01 -9.49772680E-02  1.99124266E+01
  58   58   58     Hg   80  --   1.33092123E+02  7.71502851E+01  2.81126969E-02  1.99265104E+01
  59   59   59     Tl   81  --   1.51712239E+02  7.95403257E+01  1.18823511E+00  1.50563603E+01
  60   60   60     Tl   81  --   1.51462710E+02  7.84057594E+01  1.18999959E+00  1.50560116E+01
------------------------------------------------------------------------------------------------
  Sum                            6.92654462E+03  3.70536907E+03  8.98370267E-11  1.00300000E+03
```

critic2 took 40.2 s, reading the grids included, with 16 threads (AMD EPYC).

| Element | Valence | Mean N | Hirshfeld charge (e) | Bader charge (e) |
| --- | --- | --- | --- | --- |
| Na | 7 | 7.012 | -0.012 | +0.800 |
| Tl | 15 | 15.056 | -0.056 | +0.291 |
| Zn | 12 | 11.946 | +0.054 | +0.660 |
| Ag | 19 | 18.975 | +0.025 | +0.175 |
| Hg | 20 | 19.918 | +0.082 | +0.070 |
| Au | 19 | 19.023 | -0.023 | -0.346 |

The nominal charges are oxidation states that were assumed with the composition, and not calculated, so they need not be this structure's. Against them the mean Bader charges are Na +0.80 for +1 (80%), Tl +0.29 for +1 (29%), Zn +0.66 for +2 (33%), Ag +0.18 for +1 (18%), Hg +0.07 for +1 (7%) and Au -0.35 for -1 (35%).

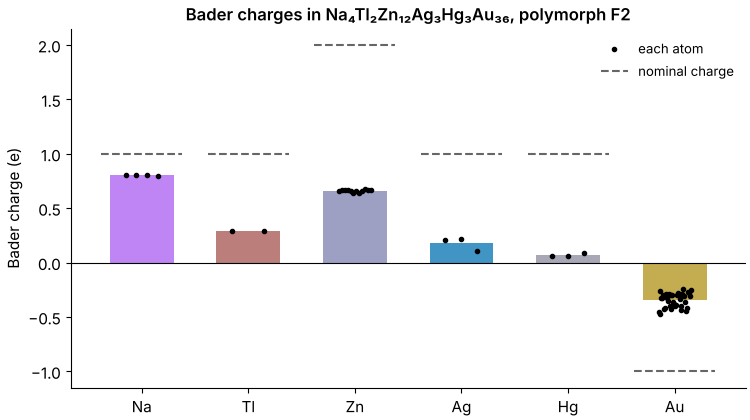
Ordering F2-1 (P1). The Bader charge of each atom (dots) and each element's mean (bars), with the assumed nominal charges (dashed).

Neighbours are pairs with no third atom in the sphere that they span, and within 1.2 times either atom's nearest distance, with each distance scaled by the two covalent radii. A contact with under a fifth of the density of the densest one between the same elements is left out, as is one whose line dips twice. Along each pair's straight line the density of all electrons was interpolated, and its least value found. That lies close to the bond critical point of an unbent bond. It is low where closed shells touch, and higher where electrons are shared. Its place divides the distance into two radii.

| Pair | Distance (Å) | In the cell | Least density (e/Å³) | First radius (Å) | Second radius (Å) |
| --- | --- | --- | --- | --- | --- |
| Zn8–Au21 | 2.620 | 1 | 0.320 | 1.18 | 1.44 |
| Zn3–Au10 | 2.640 | 1 | 0.309 | 1.16 | 1.48 |
| Zn3–Au4 | 2.642 | 1 | 0.309 | 1.16 | 1.48 |
| Zn11–Au34 | 2.642 | 1 | 0.307 | 1.16 | 1.48 |
| Zn2–Au5 | 2.643 | 1 | 0.306 | 1.19 | 1.45 |
| Zn7–Au24 | 2.645 | 1 | 0.305 | 1.19 | 1.45 |
| Zn1–Au4 | 2.647 | 1 | 0.305 | 1.16 | 1.48 |
| Zn6–Au21 | 2.647 | 1 | 0.306 | 1.16 | 1.48 |
| Zn6–Au17 | 2.649 | 1 | 0.306 | 1.19 | 1.46 |
| Zn8–Au27 | 2.655 | 1 | 0.301 | 1.19 | 1.46 |
| Zn2–Au9 | 2.656 | 1 | 0.300 | 1.17 | 1.49 |
| Zn3–Au12 | 2.657 | 1 | 0.298 | 1.20 | 1.46 |
| Zn10–Au27 | 2.657 | 1 | 0.299 | 1.20 | 1.46 |
| Zn4–Au15 | 2.658 | 1 | 0.299 | 1.20 | 1.46 |
| Zn11–Au36 | 2.659 | 1 | 0.296 | 1.20 | 1.46 |
| Zn8–Au29 | 2.660 | 1 | 0.299 | 1.17 | 1.49 |
| Zn12–Au33 | 2.660 | 1 | 0.297 | 1.20 | 1.46 |
| Zn12–Au3 | 2.660 | 1 | 0.298 | 1.20 | 1.46 |
| Zn12–Au35 | 2.662 | 1 | 0.295 | 1.20 | 1.46 |
| Zn5–Au10 | 2.663 | 1 | 0.296 | 1.17 | 1.49 |
| Zn6–Au15 | 2.663 | 1 | 0.296 | 1.17 | 1.49 |
| Zn4–Au9 | 2.665 | 1 | 0.295 | 1.20 | 1.47 |
| Zn12–Au5 | 2.665 | 1 | 0.295 | 1.20 | 1.47 |
| Zn10–Au29 | 2.666 | 1 | 0.294 | 1.20 | 1.47 |
| Zn4–Au11 | 2.668 | 1 | 0.293 | 1.20 | 1.47 |
| Zn11–Au28 | 2.668 | 1 | 0.294 | 1.17 | 1.49 |
| Zn7–Au18 | 2.672 | 1 | 0.291 | 1.20 | 1.47 |
| Zn6–Au2 | 2.673 | 1 | 0.291 | 1.20 | 1.47 |
| Zn7–Au16 | 2.674 | 1 | 0.291 | 1.18 | 1.50 |
| Zn10–Au14 | 2.675 | 1 | 0.291 | 1.18 | 1.50 |
| Zn9–Au22 | 2.676 | 1 | 0.288 | 1.20 | 1.47 |
| Zn8–Au2 | 2.677 | 1 | 0.291 | 1.18 | 1.50 |
| Zn6–Au32 | 2.678 | 1 | 0.289 | 1.21 | 1.47 |
| Zn11–Au30 | 2.678 | 1 | 0.288 | 1.21 | 1.47 |
| Zn11–Au7 | 2.679 | 1 | 0.287 | 1.21 | 1.47 |
| Zn10–Au35 | 2.680 | 1 | 0.288 | 1.21 | 1.47 |
| Zn1–Au34 | 2.681 | 1 | 0.288 | 1.21 | 1.47 |
| Zn5–Au18 | 2.682 | 1 | 0.286 | 1.21 | 1.48 |
| Zn3–Au19 | 2.684 | 1 | 0.283 | 1.21 | 1.48 |
| Zn4–Au32 | 2.686 | 1 | 0.282 | 1.18 | 1.50 |
| Zn5–Au25 | 2.686 | 1 | 0.284 | 1.18 | 1.50 |
| Zn7–Au22 | 2.688 | 1 | 0.283 | 1.18 | 1.51 |
| Zn10–Au33 | 2.689 | 1 | 0.284 | 1.18 | 1.51 |
| Zn9–Au30 | 2.692 | 1 | 0.277 | 1.21 | 1.48 |
| Zn2–Au26 | 2.693 | 1 | 0.281 | 1.21 | 1.48 |
| Zn8–Au25 | 2.693 | 1 | 0.279 | 1.18 | 1.51 |
| Zn9–Au28 | 2.694 | 1 | 0.281 | 1.21 | 1.48 |
| Zn1–Au13 | 2.695 | 1 | 0.280 | 1.19 | 1.51 |
| Zn4–Au17 | 2.696 | 1 | 0.279 | 1.21 | 1.48 |
| Zn7–Au31 | 2.696 | 1 | 0.278 | 1.21 | 1.48 |
| Zn8–Au8 | 2.700 | 1 | 0.276 | 1.22 | 1.49 |
| Zn9–Au1 | 2.700 | 1 | 0.279 | 1.19 | 1.51 |
| Zn2–Au11 | 2.702 | 1 | 0.277 | 1.22 | 1.49 |
| Zn12–Au14 | 2.702 | 1 | 0.276 | 1.19 | 1.51 |
| Zn7–Au1 | 2.703 | 1 | 0.275 | 1.22 | 1.49 |
| Zn3–Au6 | 2.704 | 1 | 0.274 | 1.22 | 1.49 |
| Zn1–Au6 | 2.709 | 1 | 0.272 | 1.22 | 1.49 |
| Zn2–Au20 | 2.709 | 1 | 0.274 | 1.22 | 1.49 |
| Zn5–Au16 | 2.709 | 1 | 0.272 | 1.22 | 1.49 |
| Zn1–Au19 | 2.710 | 1 | 0.274 | 1.19 | 1.52 |
| Zn2–Au3 | 2.710 | 1 | 0.274 | 1.22 | 1.49 |
| Zn3–Au25 | 2.711 | 1 | 0.272 | 1.22 | 1.49 |
| Zn9–Au7 | 2.712 | 1 | 0.273 | 1.19 | 1.52 |
| Zn12–Au1 | 2.712 | 1 | 0.270 | 1.19 | 1.52 |
| Zn12–Au20 | 2.717 | 1 | 0.270 | 1.20 | 1.52 |
| Zn11–Au13 | 2.722 | 1 | 0.266 | 1.22 | 1.50 |
| Zn4–Au26 | 2.723 | 1 | 0.269 | 1.20 | 1.52 |
| Zn9–Au24 | 2.723 | 1 | 0.267 | 1.23 | 1.50 |
| Zn2–Au7 | 2.727 | 1 | 0.264 | 1.23 | 1.50 |
| Zn10–Au31 | 2.731 | 1 | 0.258 | 1.23 | 1.50 |
| Zn1–Au36 | 2.732 | 1 | 0.260 | 1.23 | 1.50 |
| Zn10–Au8 | 2.733 | 1 | 0.259 | 1.23 | 1.50 |
| Zn5–Au31 | 2.735 | 1 | 0.264 | 1.20 | 1.53 |
| Zn5–Au12 | 2.736 | 1 | 0.262 | 1.23 | 1.50 |
| Zn7–Au14 | 2.739 | 1 | 0.257 | 1.23 | 1.51 |
| Zn1–Au32 | 2.741 | 1 | 0.258 | 1.23 | 1.51 |
| Zn9–Au20 | 2.751 | 1 | 0.254 | 1.24 | 1.51 |
| Zn6–Au19 | 2.754 | 1 | 0.251 | 1.24 | 1.51 |
| Zn11–Au26 | 2.758 | 1 | 0.247 | 1.24 | 1.52 |
| Zn4–Au13 | 2.763 | 1 | 0.249 | 1.24 | 1.52 |
| Zn3–Au2 | 2.770 | 1 | 0.242 | 1.25 | 1.52 |
| Zn6–Au13 | 2.770 | 1 | 0.244 | 1.22 | 1.55 |
| Zn4–Au7 | 2.772 | 1 | 0.244 | 1.25 | 1.52 |
| Zn10–Au25 | 2.773 | 1 | 0.246 | 1.22 | 1.55 |
| Zn2–Au1 | 2.774 | 1 | 0.241 | 1.25 | 1.53 |
| Zn5–Au8 | 2.780 | 1 | 0.243 | 1.25 | 1.53 |
| Zn5–Au14 | 2.782 | 1 | 0.241 | 1.25 | 1.53 |
| Zn12–Au31 | 2.802 | 1 | 0.233 | 1.26 | 1.54 |
| Zn9–Au26 | 2.823 | 1 | 0.224 | 1.27 | 1.55 |
| Zn11–Au32 | 2.825 | 1 | 0.223 | 1.27 | 1.55 |
| Zn8–Au19 | 2.830 | 1 | 0.224 | 1.27 | 1.56 |
| Zn3–Au8 | 2.832 | 1 | 0.220 | 1.27 | 1.56 |
| Zn1–Au2 | 2.835 | 1 | 0.221 | 1.28 | 1.56 |
| Zn7–Au20 | 2.852 | 1 | 0.214 | 1.28 | 1.57 |
| Zn9–Au27 | 2.913 | 1 | 0.198 | 1.31 | 1.60 |
| Zn11–Au33 | 2.929 | 1 | 0.193 | 1.32 | 1.61 |
| Zn1–Au3 | 2.939 | 1 | 0.190 | 1.32 | 1.62 |
| Zn8–Au22 | 2.939 | 1 | 0.195 | 1.32 | 1.62 |
| Zn4–Au10 | 2.945 | 1 | 0.190 | 1.33 | 1.62 |
| Zn10–Au28 | 2.953 | 1 | 0.184 | 1.33 | 1.62 |
| Zn12–Au34 | 2.953 | 1 | 0.188 | 1.33 | 1.62 |
| Zn6–Au16 | 2.965 | 1 | 0.184 | 1.33 | 1.63 |
| Zn5–Au15 | 2.968 | 1 | 0.183 | 1.34 | 1.63 |
| Zn3–Au9 | 2.973 | 1 | 0.181 | 1.34 | 1.64 |
| Zn7–Au21 | 2.978 | 1 | 0.180 | 1.34 | 1.64 |
| Zn2–Au4 | 2.985 | 1 | 0.176 | 1.34 | 1.64 |
| Au23–Au33 | 2.846 | 1 | 0.307 | 1.42 | 1.42 |
| Au31–Au33 | 2.853 | 1 | 0.310 | 1.43 | 1.43 |
| Au16–Au21 | 2.858 | 1 | 0.296 | 1.43 | 1.43 |
| Au10–Au15 | 2.861 | 1 | 0.288 | 1.43 | 1.43 |
| Au19–Au21 | 2.862 | 1 | 0.306 | 1.43 | 1.43 |
| Au7–Au9 | 2.866 | 1 | 0.305 | 1.43 | 1.43 |
| Au4–Au9 | 2.870 | 1 | 0.289 | 1.44 | 1.44 |
| Au35–Au6 | 2.870 | 1 | 0.291 | 1.44 | 1.44 |
| Au20–Au22 | 2.876 | 1 | 0.298 | 1.44 | 1.44 |
| Au26–Au28 | 2.876 | 1 | 0.296 | 1.44 | 1.44 |
| Au2–Au8 | 2.877 | 1 | 0.296 | 1.44 | 1.44 |
| Au23–Au29 | 2.877 | 1 | 0.291 | 1.44 | 1.44 |
| Au11–Au18 | 2.878 | 1 | 0.289 | 1.44 | 1.44 |
| Au16–Au22 | 2.881 | 1 | 0.292 | 1.44 | 1.44 |
| Au30–Au33 | 2.881 | 1 | 0.285 | 1.44 | 1.44 |
| Au28–Au35 | 2.882 | 1 | 0.282 | 1.44 | 1.44 |
| Au32–Au34 | 2.883 | 1 | 0.296 | 1.44 | 1.44 |
| Au3–Au36 | 2.884 | 1 | 0.280 | 1.44 | 1.44 |
| Au6–Au9 | 2.885 | 1 | 0.284 | 1.44 | 1.44 |
| Au1–Au3 | 2.886 | 1 | 0.294 | 1.44 | 1.44 |
| Au11–Au4 | 2.887 | 1 | 0.282 | 1.44 | 1.44 |
| Au24–Au27 | 2.888 | 1 | 0.275 | 1.44 | 1.44 |
| Au29–Au36 | 2.890 | 1 | 0.278 | 1.45 | 1.45 |
| Au12–Au15 | 2.893 | 1 | 0.277 | 1.45 | 1.45 |
| Au13–Au15 | 2.893 | 1 | 0.293 | 1.45 | 1.45 |
| Au22–Au27 | 2.895 | 1 | 0.274 | 1.45 | 1.45 |
| Au18–Au21 | 2.896 | 1 | 0.277 | 1.45 | 1.45 |
| Au27–Au28 | 2.898 | 1 | 0.276 | 1.45 | 1.45 |
| Au10–Au8 | 2.899 | 1 | 0.290 | 1.45 | 1.45 |
| Au25–Au27 | 2.900 | 1 | 0.289 | 1.45 | 1.45 |
| Au28–Au33 | 2.902 | 1 | 0.276 | 1.45 | 1.45 |
| Au3–Au34 | 2.903 | 1 | 0.270 | 1.45 | 1.45 |
| Au1–Au31 | 2.904 | 1 | 0.285 | 1.45 | 1.45 |
| Au3–Au33 | 2.908 | 1 | 0.276 | 1.45 | 1.45 |
| Au14–Au16 | 2.908 | 1 | 0.283 | 1.45 | 1.45 |
| Au17–Au24 | 2.908 | 1 | 0.270 | 1.45 | 1.45 |
| Au15–Au18 | 2.910 | 1 | 0.268 | 1.46 | 1.46 |
| Au27–Au30 | 2.913 | 1 | 0.271 | 1.46 | 1.46 |
| Au28–Au34 | 2.914 | 1 | 0.275 | 1.46 | 1.46 |
| Au18–Au24 | 2.915 | 1 | 0.281 | 1.46 | 1.46 |
| Au12–Au5 | 2.916 | 1 | 0.265 | 1.46 | 1.46 |
| Au10–Au4 | 2.917 | 1 | 0.278 | 1.46 | 1.46 |
| Au12–Au6 | 2.917 | 1 | 0.275 | 1.46 | 1.46 |
| Au14–Au20 | 2.917 | 1 | 0.275 | 1.46 | 1.46 |
| Au3–Au9 | 2.922 | 1 | 0.275 | 1.46 | 1.46 |
| Au22–Au29 | 2.924 | 1 | 0.262 | 1.46 | 1.46 |
| Au11–Au5 | 2.926 | 1 | 0.275 | 1.46 | 1.46 |
| Au26–Au32 | 2.927 | 1 | 0.271 | 1.46 | 1.46 |
| Au3–Au6 | 2.929 | 1 | 0.264 | 1.46 | 1.46 |
| Au21–Au24 | 2.929 | 1 | 0.259 | 1.46 | 1.46 |
| Au19–Au25 | 2.931 | 1 | 0.270 | 1.47 | 1.47 |
| Au23–Au3 | 2.933 | 1 | 0.262 | 1.47 | 1.47 |
| Au27–Au33 | 2.933 | 1 | 0.270 | 1.47 | 1.47 |
| Au10–Au17 | 2.937 | 1 | 0.254 | 1.47 | 1.47 |
| Au34–Au5 | 2.937 | 1 | 0.255 | 1.47 | 1.47 |
| Au34–Au35 | 2.938 | 1 | 0.254 | 1.47 | 1.47 |
| Au36–Au6 | 2.940 | 1 | 0.264 | 1.47 | 1.47 |
| Au13–Au7 | 2.944 | 1 | 0.264 | 1.47 | 1.47 |
| Au30–Au36 | 2.944 | 1 | 0.265 | 1.47 | 1.47 |
| Au12–Au9 | 2.946 | 1 | 0.251 | 1.47 | 1.47 |
| Au2–Au4 | 2.947 | 1 | 0.266 | 1.47 | 1.47 |
| Au29–Au35 | 2.950 | 1 | 0.263 | 1.48 | 1.48 |
| Au33–Au36 | 2.950 | 1 | 0.250 | 1.48 | 1.48 |
| Au10–Au11 | 2.951 | 1 | 0.251 | 1.48 | 1.48 |
| Au13–Au19 | 2.951 | 1 | 0.264 | 1.48 | 1.48 |
| Au16–Au17 | 2.952 | 1 | 0.254 | 1.48 | 1.48 |
| Au3–Au4 | 2.953 | 1 | 0.248 | 1.48 | 1.48 |
| Au15–Au21 | 2.956 | 1 | 0.260 | 1.48 | 1.48 |
| Au11–Au24 | 2.959 | 1 | 0.249 | 1.48 | 1.48 |
| Au20–Au26 | 2.962 | 1 | 0.259 | 1.48 | 1.48 |
| Au29–Au8 | 2.964 | 1 | 0.260 | 1.48 | 1.48 |
| Au33–Au34 | 2.968 | 1 | 0.241 | 1.48 | 1.48 |
| Au15–Au16 | 2.970 | 1 | 0.243 | 1.49 | 1.49 |
| Au21–Au22 | 2.972 | 1 | 0.241 | 1.49 | 1.49 |
| Au11–Au17 | 2.974 | 1 | 0.248 | 1.49 | 1.49 |
| Au22–Au28 | 2.974 | 1 | 0.248 | 1.49 | 1.49 |
| Au25–Au31 | 2.974 | 1 | 0.256 | 1.49 | 1.49 |
| Au4–Au5 | 2.975 | 1 | 0.241 | 1.49 | 1.49 |
| Au12–Au18 | 2.975 | 1 | 0.253 | 1.49 | 1.49 |
| Au35–Au5 | 2.975 | 1 | 0.249 | 1.49 | 1.49 |
| Au10–Au9 | 2.977 | 1 | 0.238 | 1.49 | 1.49 |
| Au15–Au9 | 2.981 | 1 | 0.245 | 1.49 | 1.49 |
| Au28–Au29 | 2.982 | 1 | 0.238 | 1.49 | 1.49 |
| Au1–Au7 | 2.984 | 1 | 0.252 | 1.49 | 1.49 |
| Au12–Au35 | 2.985 | 1 | 0.235 | 1.49 | 1.49 |
| Au17–Au32 | 2.985 | 1 | 0.254 | 1.49 | 1.49 |
| Au21–Au27 | 2.989 | 1 | 0.242 | 1.49 | 1.49 |
| Au23–Au8 | 2.992 | 1 | 0.242 | 1.50 | 1.50 |
| Au24–Au30 | 2.995 | 1 | 0.244 | 1.50 | 1.50 |
| Au14–Au8 | 2.997 | 1 | 0.246 | 1.50 | 1.50 |
| Au34–Au4 | 2.998 | 1 | 0.240 | 1.50 | 1.50 |
| Au20–Au5 | 3.000 | 1 | 0.247 | 1.50 | 1.50 |
| Au10–Au16 | 3.004 | 1 | 0.238 | 1.50 | 1.50 |
| Au18–Au5 | 3.004 | 1 | 0.232 | 1.50 | 1.50 |
| Au2–Au32 | 3.009 | 1 | 0.242 | 1.50 | 1.50 |
| Au29–Au6 | 3.011 | 1 | 0.228 | 1.51 | 1.51 |
| Au13–Au36 | 3.014 | 1 | 0.238 | 1.51 | 1.51 |
| Au17–Au30 | 3.017 | 1 | 0.230 | 1.51 | 1.51 |
| Au2–Au23 | 3.034 | 1 | 0.229 | 1.52 | 1.52 |
| Au19–Au6 | 3.034 | 1 | 0.229 | 1.52 | 1.52 |
| Au14–Au35 | 3.036 | 1 | 0.234 | 1.52 | 1.52 |
| Au30–Au7 | 3.045 | 1 | 0.227 | 1.52 | 1.52 |
| Au23–Au36 | 3.052 | 1 | 0.210 | 1.53 | 1.53 |
| Au11–Au26 | 3.061 | 1 | 0.223 | 1.53 | 1.53 |
| Au14–Au31 | 3.084 | 1 | 0.214 | 1.54 | 1.54 |
| Au26–Au7 | 3.087 | 1 | 0.213 | 1.54 | 1.54 |
| Au12–Au25 | 3.095 | 1 | 0.212 | 1.55 | 1.55 |
| Au23–Au31 | 3.101 | 1 | 0.203 | 1.55 | 1.55 |
| Au18–Au31 | 3.112 | 1 | 0.207 | 1.56 | 1.56 |
| Au25–Au8 | 3.115 | 1 | 0.205 | 1.56 | 1.56 |
| Au13–Au32 | 3.116 | 1 | 0.205 | 1.56 | 1.56 |
| Au1–Au23 | 3.119 | 1 | 0.194 | 1.56 | 1.56 |
| Au19–Au2 | 3.123 | 1 | 0.202 | 1.56 | 1.56 |
| Au1–Au20 | 3.131 | 1 | 0.200 | 1.57 | 1.57 |
| Au1–Au24 | 3.135 | 1 | 0.203 | 1.57 | 1.57 |
| Ag1–Hg1 | 2.822 | 1 | 0.264 | 1.35 | 1.47 |
| Ag2–Hg2 | 2.826 | 1 | 0.263 | 1.36 | 1.47 |
| Ag2–Hg3 | 2.895 | 1 | 0.232 | 1.42 | 1.48 |
| Ag1–Hg3 | 2.923 | 1 | 0.221 | 1.40 | 1.52 |
| Hg3–Au28 | 2.886 | 1 | 0.276 | 1.44 | 1.44 |
| Hg1–Au9 | 2.898 | 1 | 0.275 | 1.45 | 1.45 |
| Hg3–Au36 | 2.898 | 1 | 0.269 | 1.45 | 1.45 |
| Hg2–Au21 | 2.920 | 1 | 0.264 | 1.46 | 1.46 |
| Hg3–Au22 | 2.926 | 1 | 0.257 | 1.46 | 1.46 |
| Hg3–Au6 | 2.940 | 1 | 0.249 | 1.47 | 1.47 |
| Hg2–Au17 | 2.945 | 1 | 0.252 | 1.47 | 1.47 |
| Hg1–Au5 | 2.950 | 1 | 0.249 | 1.48 | 1.48 |
| Hg1–Au35 | 2.952 | 1 | 0.247 | 1.48 | 1.48 |
| Hg1–Au15 | 2.972 | 1 | 0.240 | 1.49 | 1.49 |
| Hg2–Au32 | 2.978 | 1 | 0.240 | 1.49 | 1.49 |
| Hg1–Au20 | 2.986 | 1 | 0.236 | 1.49 | 1.49 |
| Hg2–Au11 | 2.992 | 1 | 0.231 | 1.50 | 1.50 |
| Hg2–Au27 | 3.005 | 1 | 0.228 | 1.50 | 1.50 |
| Hg3–Au13 | 3.014 | 1 | 0.226 | 1.51 | 1.51 |
| Hg2–Au24 | 3.043 | 1 | 0.210 | 1.49 | 1.55 |
| Hg1–Au14 | 3.062 | 1 | 0.208 | 1.53 | 1.53 |
| Hg2–Au26 | 3.064 | 1 | 0.207 | 1.53 | 1.53 |
| Hg3–Au19 | 3.067 | 1 | 0.208 | 1.53 | 1.53 |
| Hg1–Au12 | 3.070 | 1 | 0.200 | 1.50 | 1.57 |
| Hg2–Au25 | 3.098 | 1 | 0.195 | 1.55 | 1.55 |
| Hg3–Au20 | 3.100 | 1 | 0.195 | 1.55 | 1.55 |
| Hg2–Au19 | 3.107 | 1 | 0.194 | 1.55 | 1.55 |
| Hg3–Au26 | 3.116 | 1 | 0.192 | 1.56 | 1.56 |
| Hg1–Au13 | 3.121 | 1 | 0.187 | 1.56 | 1.56 |
| Hg1–Au7 | 3.123 | 1 | 0.189 | 1.56 | 1.56 |
| Zn8–Ag3 | 2.708 | 1 | 0.233 | 1.25 | 1.46 |
| Zn6–Ag3 | 2.779 | 1 | 0.210 | 1.31 | 1.47 |
| Tl2–Au16 | 2.918 | 1 | 0.262 | 1.43 | 1.49 |
| Tl2–Au30 | 2.928 | 1 | 0.255 | 1.43 | 1.49 |
| Tl1–Au12 | 2.938 | 1 | 0.251 | 1.44 | 1.50 |
| Tl1–Au4 | 2.939 | 1 | 0.258 | 1.44 | 1.50 |
| Tl1–Au34 | 2.951 | 1 | 0.247 | 1.45 | 1.51 |
| Tl2–Au24 | 2.968 | 1 | 0.243 | 1.45 | 1.51 |
| Tl1–Au18 | 2.970 | 1 | 0.241 | 1.46 | 1.51 |
| Tl2–Au10 | 2.981 | 1 | 0.239 | 1.46 | 1.52 |
| Tl1–Au25 | 3.027 | 1 | 0.222 | 1.51 | 1.51 |
| Tl2–Au1 | 3.058 | 1 | 0.216 | 1.53 | 1.53 |
| Tl1–Au31 | 3.069 | 1 | 0.215 | 1.53 | 1.53 |
| Tl2–Au17 | 3.076 | 1 | 0.201 | 1.51 | 1.57 |
| Tl2–Au7 | 3.088 | 1 | 0.202 | 1.54 | 1.54 |
| Tl1–Au5 | 3.108 | 1 | 0.191 | 1.52 | 1.59 |
| Tl2–Au8 | 3.143 | 1 | 0.189 | 1.57 | 1.57 |
| Tl1–Au32 | 3.153 | 1 | 0.179 | 1.58 | 1.58 |
| Tl2–Au14 | 3.181 | 1 | 0.172 | 1.59 | 1.59 |
| Tl1–Au2 | 3.207 | 1 | 0.171 | 1.60 | 1.60 |
| Ag3–Au30 | 2.855 | 1 | 0.256 | 1.37 | 1.48 |
| Ag1–Au22 | 2.866 | 1 | 0.251 | 1.38 | 1.49 |
| Ag2–Au6 | 2.872 | 1 | 0.246 | 1.38 | 1.49 |
| Ag3–Au16 | 2.878 | 1 | 0.245 | 1.38 | 1.50 |
| Ag1–Au36 | 2.879 | 1 | 0.244 | 1.38 | 1.50 |
| Ag2–Au34 | 2.882 | 1 | 0.243 | 1.38 | 1.50 |
| Ag3–Au23 | 2.905 | 1 | 0.235 | 1.39 | 1.51 |
| Ag3–Au29 | 2.910 | 1 | 0.238 | 1.40 | 1.51 |
| Ag1–Au30 | 2.915 | 1 | 0.232 | 1.40 | 1.52 |
| Ag3–Au22 | 2.916 | 1 | 0.228 | 1.40 | 1.52 |
| Ag2–Au28 | 2.924 | 1 | 0.225 | 1.40 | 1.52 |
| Ag2–Au12 | 2.938 | 1 | 0.220 | 1.41 | 1.53 |
| Ag3–Au36 | 2.948 | 1 | 0.215 | 1.42 | 1.53 |
| Ag3–Au17 | 2.954 | 1 | 0.227 | 1.42 | 1.54 |
| Ag1–Au16 | 2.959 | 1 | 0.215 | 1.42 | 1.54 |
| Ag2–Au19 | 2.960 | 1 | 0.212 | 1.42 | 1.54 |
| Ag3–Au2 | 3.000 | 1 | 0.214 | 1.44 | 1.56 |
| Ag1–Au7 | 3.026 | 1 | 0.190 | 1.45 | 1.57 |
| Ag1–Au13 | 3.035 | 1 | 0.186 | 1.46 | 1.58 |
| Ag2–Au35 | 3.049 | 1 | 0.184 | 1.46 | 1.59 |
| Ag2–Au26 | 3.110 | 1 | 0.165 | 1.49 | 1.62 |
| Ag1–Au20 | 3.118 | 1 | 0.164 | 1.50 | 1.62 |
| Ag2–Au25 | 3.122 | 1 | 0.163 | 1.50 | 1.62 |
| Ag1–Au14 | 3.181 | 1 | 0.148 | 1.53 | 1.65 |
| Ag2–Au32 | 3.188 | 1 | 0.148 | 1.53 | 1.66 |
| Tl2–Ag1 | 2.959 | 1 | 0.208 | 1.51 | 1.45 |
| Tl1–Ag2 | 2.990 | 1 | 0.197 | 1.52 | 1.47 |
| Ag1–Ag3 | 3.026 | 1 | 0.166 | 1.51 | 1.51 |
| Zn7–Zn9 | 2.916 | 1 | 0.165 | 1.46 | 1.46 |
| Zn12–Zn2 | 2.931 | 1 | 0.163 | 1.47 | 1.47 |
| Zn10–Zn8 | 2.936 | 1 | 0.162 | 1.47 | 1.47 |
| Zn1–Zn3 | 2.938 | 1 | 0.162 | 1.47 | 1.47 |
| Zn2–Zn4 | 2.939 | 1 | 0.161 | 1.47 | 1.47 |
| Zn4–Zn6 | 2.942 | 1 | 0.161 | 1.47 | 1.47 |
| Zn5–Zn7 | 2.944 | 1 | 0.160 | 1.47 | 1.47 |
| Zn10–Zn12 | 2.949 | 1 | 0.160 | 1.47 | 1.47 |
| Zn1–Zn11 | 2.951 | 1 | 0.160 | 1.48 | 1.48 |
| Zn3–Zn5 | 2.951 | 1 | 0.159 | 1.48 | 1.48 |
| Zn11–Zn9 | 2.988 | 1 | 0.154 | 1.49 | 1.49 |
| Zn6–Zn8 | 2.992 | 1 | 0.156 | 1.50 | 1.50 |
| Na4–Tl1 | 2.894 | 1 | 0.092 | 1.16 | 1.74 |
| Na1–Tl2 | 2.899 | 1 | 0.091 | 1.16 | 1.74 |
| Na2–Tl1 | 2.958 | 1 | 0.085 | 1.15 | 1.80 |
| Na2–Tl2 | 2.962 | 1 | 0.084 | 1.16 | 1.81 |
| Na2–Au23 | 2.847 | 1 | 0.104 | 1.14 | 1.71 |
| Na1–Au3 | 2.865 | 1 | 0.101 | 1.15 | 1.72 |
| Na1–Au29 | 2.870 | 1 | 0.100 | 1.15 | 1.72 |
| Na4–Au33 | 2.887 | 1 | 0.099 | 1.13 | 1.76 |
| Na3–Au15 | 2.891 | 1 | 0.098 | 1.13 | 1.76 |
| Na4–Au23 | 2.893 | 1 | 0.096 | 1.16 | 1.74 |
| Na4–Au27 | 2.899 | 1 | 0.097 | 1.13 | 1.77 |
| Na1–Au23 | 2.904 | 1 | 0.093 | 1.16 | 1.74 |
| Na1–Au9 | 2.908 | 1 | 0.096 | 1.13 | 1.77 |
| Na4–Au17 | 2.920 | 1 | 0.094 | 1.14 | 1.78 |
| Na3–Au5 | 2.921 | 1 | 0.093 | 1.14 | 1.78 |
| Na2–Au10 | 2.925 | 1 | 0.092 | 1.14 | 1.78 |
| Na3–Au21 | 2.926 | 1 | 0.093 | 1.14 | 1.78 |
| Na1–Au35 | 2.927 | 1 | 0.092 | 1.14 | 1.79 |
| Na3–Au11 | 2.927 | 1 | 0.092 | 1.14 | 1.79 |
| Na2–Au4 | 2.959 | 1 | 0.088 | 1.15 | 1.80 |
| Na2–Au24 | 2.971 | 1 | 0.086 | 1.16 | 1.81 |
| Na2–Au18 | 2.978 | 1 | 0.085 | 1.16 | 1.82 |
| Na4–Au30 | 2.995 | 1 | 0.087 | 1.17 | 1.83 |
| Na2–Au31 | 2.998 | 1 | 0.082 | 1.17 | 1.83 |
| Na3–Au18 | 3.004 | 1 | 0.085 | 1.17 | 1.83 |
| Na1–Au6 | 3.011 | 1 | 0.085 | 1.17 | 1.84 |
| Na4–Au2 | 3.021 | 1 | 0.081 | 1.18 | 1.84 |
| Na3–Au26 | 3.033 | 1 | 0.078 | 1.18 | 1.85 |
| Na1–Au8 | 3.045 | 1 | 0.078 | 1.19 | 1.86 |
| Na3–Au20 | 3.068 | 1 | 0.075 | 1.20 | 1.87 |
| Na2–Au1 | 3.070 | 1 | 0.075 | 1.20 | 1.87 |
| Na2–Au11 | 3.081 | 1 | 0.076 | 1.20 | 1.88 |
| Na2–Au8 | 3.092 | 1 | 0.073 | 1.21 | 1.89 |
| Na1–Au14 | 3.104 | 1 | 0.071 | 1.21 | 1.89 |
| Na4–Au31 | 3.109 | 1 | 0.072 | 1.21 | 1.90 |
| Na3–Au19 | 3.123 | 1 | 0.070 | 1.22 | 1.91 |
| Na4–Au32 | 3.123 | 1 | 0.071 | 1.22 | 1.91 |
| Na1–Au1 | 3.124 | 1 | 0.070 | 1.22 | 1.91 |
| Na3–Au13 | 3.126 | 1 | 0.070 | 1.22 | 1.91 |
| Na2–Au2 | 3.129 | 1 | 0.069 | 1.22 | 1.91 |
| Na4–Au25 | 3.186 | 1 | 0.066 | 1.21 | 1.98 |
| Na1–Au7 | 3.195 | 1 | 0.064 | 1.25 | 1.95 |
| Na4–Ag3 | 2.880 | 1 | 0.084 | 1.18 | 1.70 |
| Na3–Hg3 | 2.866 | 1 | 0.096 | 1.15 | 1.72 |
| Na3–Hg2 | 2.961 | 1 | 0.081 | 1.18 | 1.78 |
| Na1–Hg1 | 2.975 | 1 | 0.080 | 1.19 | 1.78 |
| Na4–Hg2 | 2.976 | 1 | 0.079 | 1.19 | 1.79 |
| Na3–Hg1 | 2.981 | 1 | 0.079 | 1.19 | 1.79 |

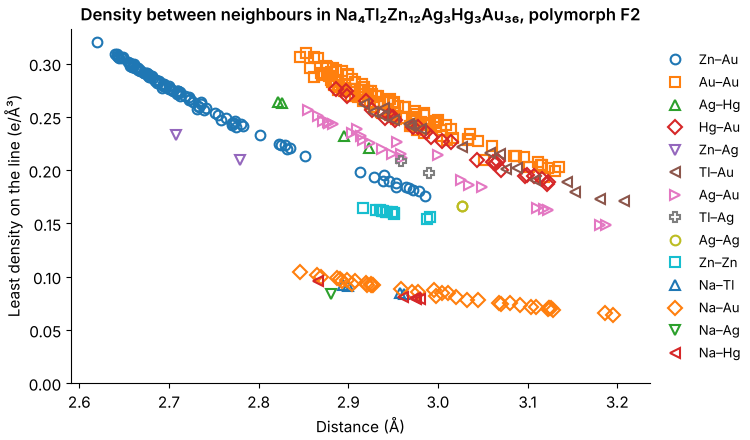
Ordering F2-1 (P1). The least electron density on the straight line between each pair of neighbours, against their distance.

This is the density in e/Å³ along the densest contact of each pair of elements, against the share of the way from the first atom to the second.

| Share | Zn–Au, 2.62 Å | Au–Au, 2.85 Å | Ag–Hg, 2.82 Å | Hg–Au, 2.89 Å | Zn–Ag, 2.71 Å | Tl–Au, 2.92 Å | Ag–Au, 2.85 Å | Tl–Ag, 2.96 Å | Ag–Ag, 3.03 Å | Zn–Zn, 2.92 Å | Na–Tl, 2.89 Å | Na–Au, 2.85 Å | Na–Ag, 2.88 Å | Na–Hg, 2.87 Å |
| --- | --- | --- | --- | --- | --- | --- | --- | --- | --- | --- | --- | --- | --- | --- |
| 0.15 | 20.1 | 19.8 | 15.5 | 19.7 | 17.9 | 19.6 | 15.2 | 18.9 | 13.7 | 13.6 | 5.9 | 6.23 | 5.99 | 6.09 |
| 0.20 | 6.29 | 8.37 | 7.82 | 8.35 | 5.41 | 8.2 | 7.47 | 7.78 | 6.12 | 3.78 | 1.89 | 2.03 | 1.93 | 1.98 |
| 0.25 | 2.13 | 3.62 | 3.28 | 3.48 | 1.81 | 3.29 | 3.07 | 3.07 | 2.37 | 1.24 | 0.624 | 0.679 | 0.635 | 0.657 |
| 0.30 | 0.886 | 1.63 | 1.4 | 1.52 | 0.751 | 1.41 | 1.29 | 1.3 | 0.974 | 0.529 | 0.231 | 0.255 | 0.234 | 0.244 |
| 0.35 | 0.485 | 0.818 | 0.669 | 0.751 | 0.405 | 0.689 | 0.62 | 0.636 | 0.459 | 0.299 | 0.115 | 0.128 | 0.112 | 0.12 |
| 0.40 | 0.35 | 0.481 | 0.383 | 0.433 | 0.278 | 0.401 | 0.36 | 0.365 | 0.263 | 0.208 | 0.0923 | 0.104 | 0.0843 | 0.0956 |
| 0.45 | 0.32 | 0.345 | 0.281 | 0.307 | 0.235 | 0.287 | 0.27 | 0.249 | 0.186 | 0.173 | 0.111 | 0.125 | 0.0931 | 0.114 |
| 0.50 | 0.356 | 0.31 | 0.267 | 0.276 | 0.244 | 0.263 | 0.26 | 0.21 | 0.166 | 0.165 | 0.156 | 0.179 | 0.125 | 0.163 |
| 0.55 | 0.465 | 0.346 | 0.324 | 0.316 | 0.303 | 0.305 | 0.315 | 0.225 | 0.189 | 0.174 | 0.241 | 0.275 | 0.189 | 0.253 |
| 0.60 | 0.709 | 0.482 | 0.482 | 0.453 | 0.455 | 0.438 | 0.464 | 0.307 | 0.268 | 0.209 | 0.401 | 0.461 | 0.314 | 0.426 |
| 0.65 | 1.23 | 0.821 | 0.846 | 0.784 | 0.818 | 0.755 | 0.809 | 0.529 | 0.467 | 0.299 | 0.729 | 0.847 | 0.595 | 0.788 |
| 0.70 | 2.41 | 1.64 | 1.7 | 1.57 | 1.7 | 1.5 | 1.62 | 1.11 | 0.984 | 0.53 | 1.49 | 1.71 | 1.27 | 1.6 |
| 0.75 | 5.08 | 3.63 | 3.84 | 3.47 | 3.89 | 3.33 | 3.6 | 2.64 | 2.38 | 1.24 | 3.42 | 3.73 | 3 | 3.62 |
| 0.80 | 10.9 | 8.4 | 9.02 | 8.06 | 8.84 | 7.76 | 8.32 | 6.63 | 6.12 | 3.78 | 8.41 | 8.47 | 7.29 | 8.54 |
| 0.85 | 26.1 | 19.9 | 21 | 19.1 | 16.4 | 18.4 | 19.7 | 14.3 | 13.7 | 13.6 | 20.1 | 19.9 | 14.9 | 20 |

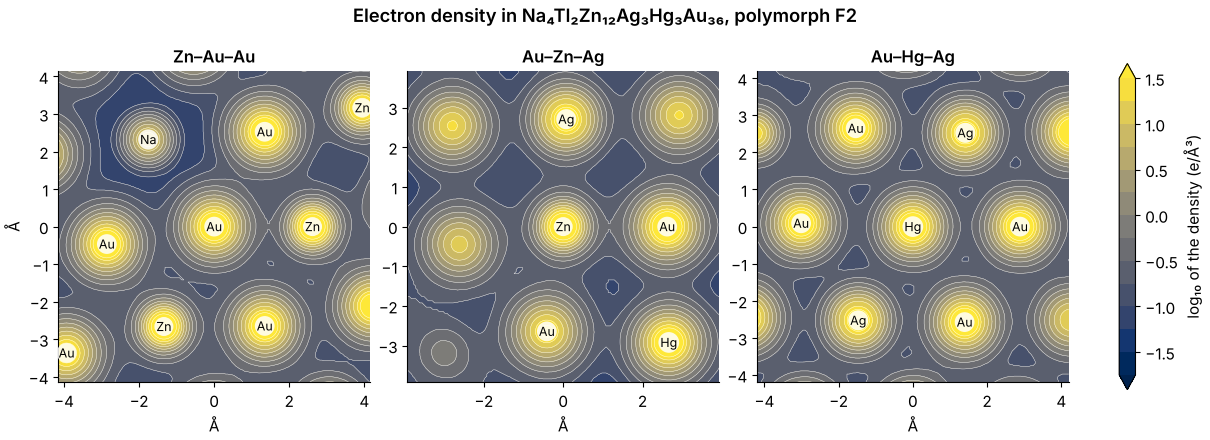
Ordering F2-1 (P1). The density of all electrons in planes through Zn–Au–Au, Au–Zn–Ag and Au–Hg–Ag, with contours a quarter of a decade apart. Atoms within 0.35 Å of a plane are labelled.

The electron localisation function, ELF, is near 1 where electrons pair, 0.5 in a uniform gas, and near 0 between closed shells. It was found from the smooth valence orbitals on a grid of 60×64×64 points, so it is only qualitative near a nucleus, and means nothing inside the cores. These are its values along the same lines.

| Share | Zn–Au | Au–Au | Ag–Hg | Hg–Au | Zn–Ag | Tl–Au | Ag–Au | Tl–Ag | Ag–Ag | Zn–Zn | Na–Tl | Na–Au | Na–Ag | Na–Hg |
| --- | --- | --- | --- | --- | --- | --- | --- | --- | --- | --- | --- | --- | --- | --- |
| 0.25 | 0.14 | 0.54 | 0.54 | 0.51 | 0.15 | 0.20 | 0.53 | 0.21 | 0.50 | 0.17 | 0.30 | 0.30 | 0.31 | 0.31 |
| 0.30 | 0.20 | 0.43 | 0.40 | 0.42 | 0.20 | 0.33 | 0.38 | 0.33 | 0.34 | 0.18 | 0.10 | 0.11 | 0.11 | 0.11 |
| 0.35 | 0.19 | 0.33 | 0.26 | 0.32 | 0.18 | 0.36 | 0.24 | 0.36 | 0.22 | 0.16 | 0.02 | 0.03 | 0.02 | 0.02 |
| 0.40 | 0.18 | 0.27 | 0.18 | 0.25 | 0.17 | 0.28 | 0.17 | 0.29 | 0.16 | 0.18 | 0.04 | 0.04 | 0.03 | 0.03 |
| 0.45 | 0.24 | 0.24 | 0.15 | 0.20 | 0.19 | 0.21 | 0.16 | 0.22 | 0.14 | 0.22 | 0.14 | 0.14 | 0.08 | 0.13 |
| 0.50 | 0.30 | 0.23 | 0.18 | 0.20 | 0.20 | 0.20 | 0.19 | 0.17 | 0.13 | 0.24 | 0.31 | 0.27 | 0.15 | 0.26 |
| 0.55 | 0.32 | 0.23 | 0.23 | 0.23 | 0.20 | 0.24 | 0.24 | 0.15 | 0.14 | 0.22 | 0.38 | 0.34 | 0.20 | 0.33 |
| 0.60 | 0.34 | 0.26 | 0.29 | 0.28 | 0.23 | 0.28 | 0.28 | 0.18 | 0.18 | 0.18 | 0.41 | 0.36 | 0.23 | 0.35 |
| 0.65 | 0.41 | 0.33 | 0.35 | 0.34 | 0.31 | 0.35 | 0.34 | 0.24 | 0.24 | 0.16 | 0.42 | 0.41 | 0.30 | 0.39 |
| 0.70 | 0.49 | 0.43 | 0.43 | 0.44 | 0.44 | 0.44 | 0.44 | 0.37 | 0.35 | 0.18 | 0.35 | 0.48 | 0.41 | 0.45 |
| 0.75 | 0.57 | 0.54 | 0.52 | 0.54 | 0.56 | 0.54 | 0.54 | 0.51 | 0.50 | 0.17 | 0.21 | 0.56 | 0.54 | 0.52 |

| Pair | Mean ELF where the density is least |
| --- | --- |
| Zn–Au | 0.22 |
| Au–Au | 0.20 |
| Ag–Hg | 0.16 |
| Hg–Au | 0.18 |
| Zn–Ag | 0.19 |
| Tl–Au | 0.19 |
| Ag–Au | 0.15 |
| Tl–Ag | 0.16 |
| Ag–Ag | 0.13 |
| Zn–Zn | 0.23 |
| Na–Tl | 0.03 |
| Na–Au | 0.03 |
| Na–Ag | 0.03 |
| Na–Hg | 0.03 |

Its maxima above 0.6 that lie over 0.45 Å from every nucleus mark bonding pairs, lone pairs, or the closed outer shell of an anion or a cation. One this close to a heavy atom can lie inside its core. In a void with almost no density the function is unreliable. Those over 0.5 Å beyond the nearest atom's covalent radius aren't listed. This is the highest beside each site.

| Nearest site | ELF | Fractional position | Distance (Å) | Next nearest | Its distance (Å) |
| --- | --- | --- | --- | --- | --- |
| Au6 | 0.64 | 0.517 0.391 0.031 | 0.49 | Au35 | 2.51 |
| Au33 | 0.64 | 0.017 0.641 0.031 | 0.50 | Zn12 | 2.34 |
| Au11 | 0.63 | 0.983 0.109 0.484 | 0.50 | Au18 | 2.51 |
| Au30 | 0.63 | 0.167 0.656 0.688 | 0.51 | Zn11 | 2.41 |
| Au4 | 0.63 | 0.183 0.188 0.234 | 0.49 | Au9 | 2.50 |
| Au24 | 0.63 | 0.017 0.891 0.531 | 0.50 | Au17 | 2.55 |
| Au23 | 0.63 | 0.183 0.719 0.109 | 0.49 | Au3 | 2.63 |
| Au9 | 0.63 | 0.317 0.312 0.281 | 0.49 | Au4 | 2.49 |
| Au29 | 0.63 | 0.483 0.609 0.984 | 0.50 | Au36 | 2.51 |
| Au3 | 0.63 | 0.150 0.516 0.156 | 0.49 | Zn12 | 2.41 |
| Au28 | 0.63 | 0.783 0.516 0.891 | 0.49 | Au35 | 2.52 |
| Au15 | 0.63 | 0.533 0.094 0.484 | 0.50 | Au16 | 2.56 |
| Au22 | 0.63 | 0.617 0.672 0.719 | 0.50 | Ag1 | 2.56 |
| Au21 | 0.63 | 0.667 0.969 0.609 | 0.52 | Au18 | 2.50 |
| Au12 | 0.63 | 0.683 0.219 0.188 | 0.49 | Ag2 | 2.58 |
| Au8 | 0.63 | 0.450 0.844 0.203 | 0.51 | Zn5 | 2.45 |
| Au5 | 0.63 | 0.817 0.281 0.328 | 0.49 | Na3 | 2.58 |
| Au20 | 0.63 | 0.767 0.500 0.453 | 0.50 | Zn12 | 2.40 |
| Au34 | 0.63 | 0.017 0.359 0.062 | 0.50 | Au3 | 2.47 |
| Au36 | 0.63 | 0.267 0.516 0.906 | 0.51 | Zn11 | 2.40 |
| Au27 | 0.63 | 0.817 0.844 0.828 | 0.49 | Zn8 | 2.39 |
| Au16 | 0.63 | 0.500 0.859 0.578 | 0.50 | Ag3 | 2.49 |
| Au17 | 0.63 | 0.183 0.969 0.594 | 0.48 | Au10 | 2.59 |
| Au31 | 0.63 | 0.867 0.859 0.188 | 0.49 | Zn5 | 2.42 |
| Au18 | 0.63 | 0.800 0.016 0.344 | 0.51 | Zn5 | 2.29 |
| Au10 | 0.63 | 0.333 0.031 0.406 | 0.51 | Au15 | 2.52 |
| Au32 | 0.63 | 0.100 0.172 0.781 | 0.52 | Zn4 | 2.36 |
| Au35 | 0.63 | 0.683 0.453 0.094 | 0.50 | Au6 | 2.51 |
| Au25 | 0.63 | 0.733 0.984 0.062 | 0.50 | Zn5 | 2.35 |
| Au1 | 0.63 | 0.067 0.656 0.391 | 0.47 | Zn9 | 2.40 |
| Au14 | 0.63 | 0.583 0.719 0.328 | 0.49 | Zn5 | 2.46 |
| Au2 | 0.63 | 0.250 0.047 0.000 | 0.52 | Zn1 | 2.49 |
| Au19 | 0.63 | 0.550 0.156 0.812 | 0.50 | Zn6 | 2.45 |
| Au13 | 0.63 | 0.400 0.312 0.734 | 0.50 | Zn1 | 2.32 |
| Au26 | 0.63 | 0.917 0.391 0.656 | 0.51 | Zn9 | 2.43 |
| Au7 | 0.63 | 0.200 0.484 0.484 | 0.51 | Zn2 | 2.33 |
| Ag3 | 0.62 | 0.367 0.812 0.844 | 0.53 | Zn8 | 2.30 |
| Ag2 | 0.62 | 0.783 0.266 0.984 | 0.53 | Au12 | 2.55 |
| Ag1 | 0.62 | 0.450 0.594 0.656 | 0.53 | Au36 | 2.47 |

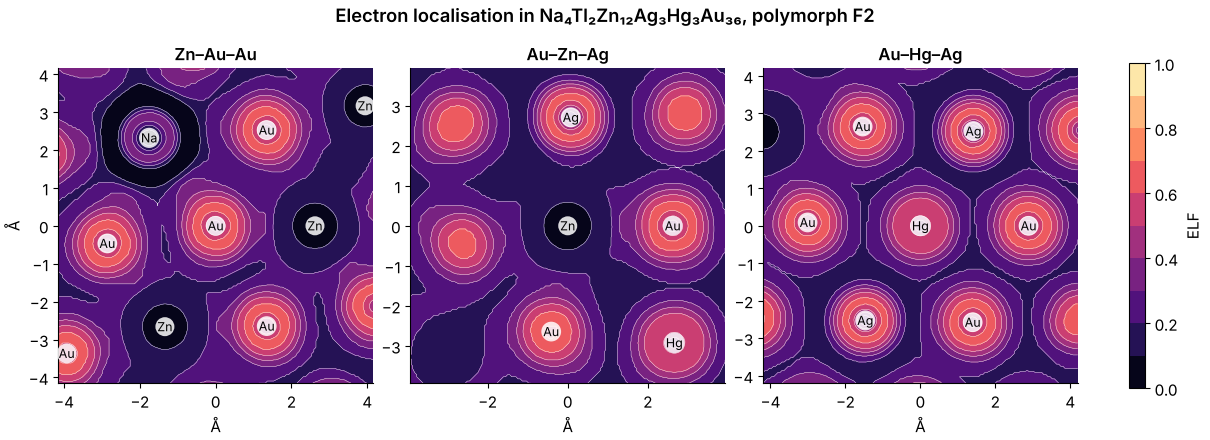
Ordering F2-1 (P1). The electron localisation function of the valence electrons in planes through Zn–Au–Au, Au–Zn–Ag and Au–Hg–Ag. Atoms within 0.35 Å of a plane are labelled, and values inside their cores mean nothing. Any specks or ragged edges where the density is low are numerical noise.

VASP averages an electron's electrostatic energy in the smooth density over a small sphere round each nucleus. Between atoms of one element, a lower energy tends to bind the core electrons more tightly. It isn't a core level, which also feels exchange and correlation, and the true shape of the atom's own shells inside its sphere. So calculated core levels can split by more or less. These are VASP's values in eV, with the atoms in order of atomic number.

```
 average (electrostatic) potential at core
       1 -46.6512       2 -46.6185       3 -46.6917       4 -46.6908       5 -66.9979
       6 -66.9761       7 -66.9982       8 -67.0013       9 -66.9840      10 -66.9758
      11 -66.9866      12 -67.0171      13 -67.0044      14 -66.9873      15 -67.0168
      16 -67.0159      17 -92.5835      18 -92.5624      19 -92.6562      20 -92.8720
      21 -92.8372      22 -92.7339      23 -92.7825      24 -92.7539      25 -92.6746
      26 -92.8935      27 -92.8247      28 -92.7742      29 -92.7795      30 -92.6583
      31 -92.7358      32 -92.8686      33 -92.8770      34 -92.7610      35 -92.7808
      36 -92.7526      37 -92.6987      38 -92.8508      39 -92.8709      40 -92.7941
      41 -92.7706      42 -92.3563      43 -92.7206      44 -92.9235      45 -92.8371
      46 -92.7901      47 -92.7596      48 -92.6785      49 -92.7312      50 -92.8525
      51 -92.9117      52 -92.7511      53 -92.7997      54 -92.6964      55 -92.6804
      56 -94.0229      57 -94.0305      58 -94.0022      59 -51.9819      60 -51.9741
```

| Site | Energy at the core (eV) | Below the element's mean (eV) | Madelung potential of the Bader charges (V) | Of the nominal charges (V) |
| --- | --- | --- | --- | --- |
| Na1 | -46.651 | -0.01 | -6.03 | -11.76 |
| Na2 | -46.618 | -0.04 | -5.65 | -11.40 |
| Na3 | -46.692 | +0.03 | -6.25 | -7.88 |
| Na4 | -46.691 | +0.03 | -5.55 | -8.33 |
| Tl1 | -51.982 | 0.00 | -2.04 | -9.03 |
| Tl2 | -51.974 | 0.00 | -2.00 | -8.16 |
| Zn1 | -66.998 | 0.00 | -5.13 | -14.61 |
| Zn2 | -66.976 | -0.02 | -5.06 | -15.37 |
| Zn3 | -66.998 | 0.00 | -5.24 | -15.10 |
| Zn4 | -67.001 | 0.00 | -5.35 | -14.06 |
| Zn5 | -66.984 | -0.01 | -5.07 | -14.58 |
| Zn6 | -66.976 | -0.02 | -4.44 | -10.99 |
| Zn7 | -66.987 | -0.01 | -5.07 | -14.39 |
| Zn8 | -67.017 | +0.02 | -4.74 | -12.36 |
| Zn9 | -67.004 | +0.01 | -5.13 | -14.06 |
| Zn10 | -66.987 | -0.01 | -4.98 | -15.49 |
| Zn11 | -67.017 | +0.02 | -5.34 | -14.56 |
| Zn12 | -67.016 | +0.02 | -5.36 | -16.61 |
| Ag1 | -92.584 | -0.02 | -2.44 | -5.52 |
| Ag2 | -92.562 | -0.04 | -2.91 | -8.28 |
| Ag3 | -92.656 | +0.06 | -0.78 | -6.20 |
| Hg1 | -94.023 | 0.00 | -1.07 | -8.28 |
| Hg2 | -94.031 | +0.01 | -0.97 | -7.34 |
| Hg3 | -94.002 | -0.02 | -1.65 | -7.36 |
| Au1 | -92.872 | +0.10 | +5.02 | +10.36 |
| Au2 | -92.837 | +0.06 | +5.44 | +13.03 |
| Au3 | -92.734 | -0.04 | +1.79 | +2.79 |
| Au4 | -92.782 | +0.01 | +2.66 | +5.50 |
| Au5 | -92.754 | -0.02 | +1.88 | +4.36 |
| Au6 | -92.675 | -0.10 | +1.34 | +3.76 |
| Au7 | -92.894 | +0.12 | +4.45 | +13.18 |
| Au8 | -92.825 | +0.05 | +4.68 | +10.53 |
| Au9 | -92.774 | 0.00 | +2.13 | +5.58 |
| Au10 | -92.779 | +0.01 | +2.62 | +6.37 |
| Au11 | -92.658 | -0.11 | +2.28 | +4.67 |
| Au12 | -92.736 | -0.04 | +1.08 | +4.36 |
| Au13 | -92.869 | +0.10 | +4.05 | +13.94 |
| Au14 | -92.877 | +0.10 | +4.48 | +12.67 |
| Au15 | -92.761 | -0.01 | +2.13 | +7.17 |
| Au16 | -92.781 | +0.01 | +2.26 | +9.61 |
| Au17 | -92.753 | -0.02 | +2.56 | +7.99 |
| Au18 | -92.699 | -0.07 | +2.69 | +4.57 |
| Au19 | -92.851 | +0.08 | +4.02 | +13.88 |
| Au20 | -92.871 | +0.10 | +3.94 | +13.06 |
| Au21 | -92.794 | +0.02 | +2.36 | +8.51 |
| Au22 | -92.771 | 0.00 | +1.86 | +9.46 |
| Au23 | -92.356 | -0.42 | +2.16 | +1.87 |
| Au24 | -92.721 | -0.05 | +2.04 | +5.22 |
| Au25 | -92.924 | +0.15 | +4.61 | +13.13 |
| Au26 | -92.837 | +0.06 | +4.01 | +13.24 |
| Au27 | -92.790 | +0.02 | +2.32 | +7.15 |
| Au28 | -92.760 | -0.01 | +1.31 | +6.41 |
| Au29 | -92.678 | -0.09 | +1.76 | +4.56 |
| Au30 | -92.731 | -0.04 | +2.57 | +7.40 |
| Au31 | -92.853 | +0.08 | +4.95 | +10.28 |
| Au32 | -92.912 | +0.14 | +4.41 | +13.88 |
| Au33 | -92.751 | -0.02 | +1.94 | +3.80 |
| Au34 | -92.800 | +0.03 | +1.76 | +5.71 |
| Au35 | -92.696 | -0.08 | +1.60 | +3.89 |
| Au36 | -92.680 | -0.09 | +0.92 | +4.95 |

The Madelung potentials are Ewald sums over point charges at the other nuclei. A higher one binds electrons more tightly, but it leaves out the atom's own charge and the shapes of its neighbours, so it need not follow small shifts. Their energy, E = ½ Σ qV, is -0.83 eV per atom with the Bader charges and -6.09 with the nominal ones.

### Means over the orderings

The weights are scaled to add to one: 0.605 and 0.395. The spread is the weighted standard deviation.

| Element | Bader charge (e) | Spread between orderings (e) | Volume (Å³) |
| --- | --- | --- | --- |
| Na | +0.800 | 0.001 | 7.55 |
| Tl | +0.282 | 0.007 | 21.25 |
| Zn | +0.660 | 0.000 | 10.96 |
| Ag | +0.167 | 0.007 | 16.60 |
| Hg | +0.066 | 0.003 | 20.37 |
| Au | -0.344 | 0.001 | 19.78 |

| Pair | Distance (Å) | Least density (e/Å³) | Orderings that have it |
| --- | --- | --- | --- |
| Zn–Au | 2.734 | 0.265 | F2-166 (P1) and F2-1 (P1) |
| Au–Au | 2.954 | 0.258 | F2-166 (P1) and F2-1 (P1) |
| Ag–Hg | 2.873 | 0.241 | F2-166 (P1) and F2-1 (P1) |
| Hg–Au | 3.008 | 0.229 | F2-166 (P1) and F2-1 (P1) |
| Zn–Ag | 2.738 | 0.224 | F2-166 (P1) and F2-1 (P1) |
| Ag–Ag | 2.917 | 0.198 | F2-166 (P1) and F2-1 (P1) |
| Tl–Au | 3.044 | 0.218 | F2-166 (P1) and F2-1 (P1) |
| Ag–Au | 2.974 | 0.212 | F2-166 (P1) and F2-1 (P1) |
| Tl–Ag | 2.995 | 0.197 | F2-166 (P1) and F2-1 (P1) |
| Zn–Zn | 2.945 | 0.160 | F2-166 (P1) and F2-1 (P1) |
| Na–Hg | 2.935 | 0.085 | F2-166 (P1) and F2-1 (P1) |
| Na–Tl | 2.936 | 0.087 | F2-166 (P1) and F2-1 (P1) |
| Na–Au | 3.008 | 0.084 | F2-166 (P1) and F2-1 (P1) |
| Na–Ag | 2.887 | 0.083 | F2-166 (P1) and F2-1 (P1) |

## Thermal expansion and heat capacity of polymorph F2

The phonons here are calculated in the learned interatomic potential that was used for the structure search.

A harmonic crystal doesn't expand. A real one does because its frequencies change with strain, so that straining it can lower the phonons' free energy at the cost of some elastic energy. Two routes are taken. The first expands to first order about the static structure, which gives every direction. The second finds the least of the free energy over several volumes, which also gives the bulk modulus against temperature, but it keeps the static shape of the cell at each volume. Neither includes the change of frequency that the phonons' own amplitudes bring.

Polymorph F2 is an ensemble of orderings. The values are for ordering F2-166 (P1, 60 atoms), ordering F2-1 (P1, 60 atoms) and ordering F2-435 (P1, 60 atoms), which stand for 56%, 37% and 7% of its weight at 300 K, each for itself and for any uncalculated orderings that are assigned to it. Its values are their averages with those weights, scaled to add up to one, at every temperature, and a spread is their weighted standard deviation. Each is a periodic ordering, so disorder within a crystal isn't included.

### Ordering F2-166

The ordering (P1, 60 atoms) was taken from DFT and relaxed again in the learned potential, since phonons need a structure at rest in the forces that are used. Its volume went from 17.126 to 16.699 Å³ per atom, a change of −2.5%, and the furthest that an atom moved within the cell was 0.072 Å. The conventional cell is then a = 9.718, b = 10.564 and c = 10.334 Å, with α = 84.5°, β = 79.0° and γ = 74.4°.

The force constants come from moving each of the 60 atoms of the primitive cell by ±0.02 Å along three axes, in a supercell of 2700 atoms whose shortest repeat is 37.0 Å. On a mesh of 6×6×6 wave vectors, which avoids Γ, the frequencies reach 7.55 THz and average 3.14 THz. The lowest is 0.13 THz, so none is imaginary.

The mesh's modes are spread as follows, per atom of the crystal. Each mode is divided among the elements by their shares of its kinetic energy.

| Frequency (THz) | All | Au | Zn | Na | Tl | Hg | Ag |
| --- | --- | --- | --- | --- | --- | --- | --- |
| 0.00 to 0.25 | 0.0012 | 0.0009 | 0.0001 | 0.0000 | 0.0001 | 0.0001 | 0.0000 |
| 0.25 to 0.50 | 0.0079 | 0.0060 | 0.0006 | 0.0001 | 0.0003 | 0.0005 | 0.0003 |
| 0.50 to 0.76 | 0.0247 | 0.0189 | 0.0018 | 0.0002 | 0.0011 | 0.0018 | 0.0008 |
| 0.76 to 1.01 | 0.0492 | 0.0378 | 0.0033 | 0.0003 | 0.0024 | 0.0040 | 0.0015 |
| 1.01 to 1.26 | 0.0957 | 0.0735 | 0.0062 | 0.0006 | 0.0052 | 0.0076 | 0.0026 |
| 1.26 to 1.51 | 0.1840 | 0.1448 | 0.0108 | 0.0009 | 0.0099 | 0.0134 | 0.0041 |
| 1.51 to 1.76 | 0.2759 | 0.2286 | 0.0124 | 0.0010 | 0.0124 | 0.0167 | 0.0050 |
| 1.76 to 2.01 | 0.2883 | 0.2396 | 0.0093 | 0.0011 | 0.0114 | 0.0198 | 0.0071 |
| 2.01 to 2.27 | 0.2346 | 0.1829 | 0.0097 | 0.0009 | 0.0122 | 0.0209 | 0.0079 |
| 2.27 to 2.52 | 0.2068 | 0.1571 | 0.0129 | 0.0010 | 0.0098 | 0.0152 | 0.0107 |
| 2.52 to 2.77 | 0.1844 | 0.1431 | 0.0147 | 0.0011 | 0.0066 | 0.0073 | 0.0115 |
| 2.77 to 3.02 | 0.1495 | 0.1158 | 0.0121 | 0.0010 | 0.0061 | 0.0058 | 0.0089 |
| 3.02 to 3.27 | 0.1375 | 0.1043 | 0.0143 | 0.0007 | 0.0047 | 0.0064 | 0.0071 |
| 3.27 to 3.52 | 0.1375 | 0.0944 | 0.0173 | 0.0006 | 0.0068 | 0.0107 | 0.0078 |
| 3.52 to 3.78 | 0.0963 | 0.0571 | 0.0141 | 0.0004 | 0.0053 | 0.0068 | 0.0126 |
| 3.78 to 4.03 | 0.1083 | 0.0436 | 0.0329 | 0.0003 | 0.0028 | 0.0073 | 0.0215 |
| 4.03 to 4.28 | 0.0736 | 0.0216 | 0.0281 | 0.0002 | 0.0007 | 0.0031 | 0.0200 |
| 4.28 to 4.53 | 0.0929 | 0.0269 | 0.0545 | 0.0001 | 0.0005 | 0.0004 | 0.0105 |
| 4.53 to 4.78 | 0.1023 | 0.0270 | 0.0699 | 0.0001 | 0.0001 | 0.0002 | 0.0049 |
| 4.78 to 5.03 | 0.1094 | 0.0236 | 0.0835 | 0.0001 | 0.0001 | 0.0002 | 0.0019 |
| 5.03 to 5.29 | 0.1256 | 0.0247 | 0.0993 | 0.0002 | 0.0001 | 0.0002 | 0.0011 |
| 5.29 to 5.54 | 0.0977 | 0.0183 | 0.0783 | 0.0001 | 0.0000 | 0.0001 | 0.0009 |
| 5.54 to 5.79 | 0.0167 | 0.0029 | 0.0136 | 0.0000 | 0.0000 | 0.0000 | 0.0001 |
| 6.54 to 6.80 | 0.0500 | 0.0026 | 0.0001 | 0.0468 | 0.0001 | 0.0000 | 0.0003 |
| 6.80 to 7.05 | 0.0333 | 0.0012 | 0.0000 | 0.0315 | 0.0000 | 0.0002 | 0.0004 |
| 7.05 to 7.30 | 0.0333 | 0.0009 | 0.0000 | 0.0316 | 0.0002 | 0.0002 | 0.0004 |
| 7.30 to 7.55 | 0.0833 | 0.0019 | 0.0000 | 0.0792 | 0.0012 | 0.0010 | 0.0000 |

#### Heat capacity and entropy

With x = hν/kT, a mode adds k·x²eˣ/(eˣ − 1)² to the heat capacity, k[x/(eˣ − 1) − ln(1 − e⁻ˣ)] to the entropy, and hν/2 + kT ln(1 − e⁻ˣ) to the free energy. These are averaged over the mesh, and given per atom. The mean square frequency is 12.58 THz², which corresponds to a Debye temperature of (h/k)·√(5⟨ν²⟩/3) = 220 K.

| T (K) | Free energy (meV) | Energy (meV) | Entropy (k) | Cv (k) | Cv (J/(g K)) |
| --- | --- | --- | --- | --- | --- |
| 0 | 19.50 | 19.50 | 0.0000 | 0.0000 | 0.0000 |
| 30 | 19.18 | 20.29 | 0.4287 | 0.8957 | 0.0480 |
| 40 | 18.68 | 21.24 | 0.7428 | 1.2938 | 0.0694 |
| 50 | 17.90 | 22.50 | 1.0672 | 1.6135 | 0.0865 |
| 75 | 14.76 | 26.60 | 1.8327 | 2.1448 | 0.1150 |
| 100 | 10.08 | 31.57 | 2.4939 | 2.4387 | 0.1308 |
| 125 | 4.08 | 37.02 | 3.0581 | 2.6098 | 0.1400 |
| 150 | −3.04 | 42.77 | 3.5440 | 2.7155 | 0.1456 |
| 200 | −20.10 | 54.75 | 4.3432 | 2.8315 | 0.1519 |
| 250 | −40.24 | 67.09 | 4.9819 | 2.8894 | 0.1550 |
| 300 | −62.88 | 79.61 | 5.5118 | 2.9221 | 0.1567 |
| 350 | −87.62 | 92.25 | 5.9639 | 2.9423 | 0.1578 |
| 400 | −114.19 | 104.96 | 6.3577 | 2.9556 | 0.1585 |
| 450 | −142.35 | 117.71 | 6.7064 | 2.9648 | 0.1590 |
| 500 | −171.93 | 130.50 | 7.0191 | 2.9714 | 0.1594 |
| 600 | −234.82 | 156.15 | 7.5617 | 2.9800 | 0.1598 |
| 700 | −302.02 | 181.85 | 8.0215 | 2.9853 | 0.1601 |
| 800 | −372.90 | 207.59 | 8.4204 | 2.9887 | 0.1603 |
| 900 | −447.00 | 233.36 | 8.7726 | 2.9911 | 0.1604 |
| 1000 | −523.98 | 259.14 | 9.0878 | 2.9928 | 0.1605 |

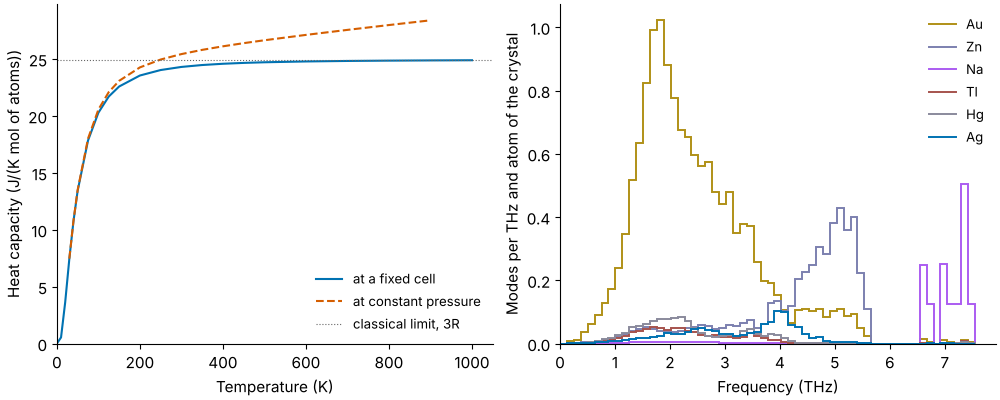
The lattice's heat capacity in ordering F2-166 (left), and the density of the phonons from which it comes, divided among the elements by their shares of each mode's kinetic energy (right). The curve at constant pressure ends before the strain from warming passes 1.7% in the mean or 3% in one direction.

#### Stiffness

The cell was strained by ±0.6% in each of the six Voigt directions, with shears as engineering strains, and its atoms were relaxed each time. x, y and z are the Cartesian axes in which the conventional cell's unit vectors are a = (1.000, 0.005, 0.001), b = (0.264, 0.964, −0.004), c = (0.189, 0.052, 0.981). Stresses are in GPa, and positive in tension.

| Strain | xx | yy | zz | yz | xz | xy | Energy (meV/atom) | Largest shift (Å) |
| --- | --- | --- | --- | --- | --- | --- | --- | --- |
| +xx | 0.976 | 0.571 | 0.569 | 0.049 | −0.046 | 0.064 | 0.310 | 0.008 |
| −xx | −1.041 | −0.601 | −0.597 | −0.058 | 0.047 | −0.067 | 0.324 | 0.007 |
| +yy | 0.574 | 0.951 | 0.640 | 0.016 | −0.012 | −0.058 | 0.302 | 0.012 |
| −yy | −0.598 | −1.015 | −0.672 | −0.012 | 0.011 | 0.070 | 0.315 | 0.012 |
| +zz | 0.571 | 0.641 | 0.978 | −0.007 | 0.058 | 0.017 | 0.311 | 0.008 |
| −zz | −0.595 | −0.671 | −1.047 | 0.012 | −0.071 | −0.017 | 0.325 | 0.008 |
| +yz | 0.050 | 0.007 | −0.014 | 0.219 | 0.014 | −0.016 | 0.070 | 0.005 |
| −yz | −0.056 | −0.020 | 0.003 | −0.226 | −0.013 | 0.015 | 0.072 | 0.004 |
| +xz | −0.052 | −0.014 | 0.062 | 0.014 | 0.148 | 0.054 | 0.048 | 0.006 |
| −xz | 0.042 | 0.009 | −0.067 | −0.012 | −0.147 | −0.055 | 0.048 | 0.006 |
| +xy | 0.060 | −0.067 | 0.015 | −0.015 | 0.055 | 0.150 | 0.049 | 0.007 |
| −xy | −0.071 | 0.061 | −0.020 | 0.017 | −0.054 | −0.151 | 0.049 | 0.007 |

Each column of the stiffness is the difference between two such stresses over 0.012. So C₁₁ = (0.976 − (−1.041))/0.012 = 168.0 GPa. Making the matrix symmetric and giving it the relaxed structure's symmetry changes no entry by more than 0.1 GPa.

| C (GPa) | xx | yy | zz | yz | xz | xy |
| --- | --- | --- | --- | --- | --- | --- |
| xx | 168.0 | 97.6 | 97.2 | 8.9 | −7.8 | 10.9 |
| yy | 97.6 | 163.8 | 109.3 | 2.3 | −1.9 | −10.7 |
| zz | 97.2 | 109.3 | 168.8 | −1.5 | 10.8 | 2.9 |
| yz | 8.9 | 2.3 | −1.5 | 37.0 | 2.2 | −2.6 |
| xz | −7.8 | −1.9 | 10.8 | 2.2 | 24.6 | 9.1 |
| xy | 10.9 | −10.7 | 2.9 | −2.6 | 9.1 | 25.1 |

Its least eigenvalue is 10.8 GPa, so it resists every strain. Its inverse is the compliance S, and one over the sum of S's upper left nine entries is the static bulk modulus under even pressure, 122.5 GPa.

#### Grüneisen parameters

The force constants were calculated again in each of the twelve strained cells. A mode with eigenvector e and angular frequency ω then has γᵢ = −⟨e|∂D/∂εᵢ|e⟩/(2ω²) = −∂ln ω/∂εᵢ, where D is the dynamical matrix, and its volume parameter is the mean of γ along x, y and z. The optical modes at Γ are these. Modes within 0.005 THz share their mean. No separate long-range electric term is added to the phonons, so the splitting of longitudinal from transverse optical modes is missing at Γ and rough near it.

| Mode | THz | Mostly | γ xx | γ yy | γ zz | γ volume |
| --- | --- | --- | --- | --- | --- | --- |
| 4 | 0.99 | Au 78% | 3.83 | 7.46 | 2.92 | 4.74 |
| 5 | 1.02 | Au 77% | 5.31 | 3.13 | 2.92 | 3.79 |
| 6 | 1.03 | Au 76% | 2.74 | 4.00 | 2.49 | 3.08 |
| 7 | 1.08 | Au 72% | 5.65 | 3.99 | 3.41 | 4.35 |
| 8 | 1.17 | Au 77% | 2.65 | 4.70 | 3.69 | 3.68 |
| 9 | 1.18 | Au 76% | 2.86 | 3.76 | 4.13 | 3.58 |
| 10 | 1.20 | Au 74% | 2.90 | 2.84 | 3.26 | 3.00 |
| 11 | 1.28 | Au 84% | 4.83 | 3.77 | 3.51 | 4.04 |
| 12 | 1.29 | Au 84% | 2.27 | 3.91 | 3.83 | 3.34 |
| 13 | 1.30 | Au 71% | 4.81 | 3.34 | 3.33 | 3.83 |
| 14 | 1.33 | Au 75% | 3.04 | 3.94 | 1.91 | 2.96 |
| 15 | 1.34 | Au 74% | 3.97 | 3.15 | 2.54 | 3.22 |
| 16 | 1.35 | Au 77% | 3.11 | 4.15 | 3.35 | 3.54 |
| 17 | 1.38 | Au 70% | 3.22 | 3.14 | 3.83 | 3.40 |
| 18 | 1.39 | Au 80% | 1.93 | 2.65 | 2.73 | 2.44 |
| 19 | 1.41 | Au 72% | 2.94 | 2.75 | 3.38 | 3.02 |
| 20 | 1.43 | Au 86% | 1.89 | 3.95 | 4.59 | 3.48 |
| 21 | 1.46 | Au 82% | 3.42 | 3.05 | 2.75 | 3.07 |
| 22 | 1.47 | Au 87% | 3.40 | 2.76 | 3.12 | 3.09 |
| 23 | 1.49 | Au 81% | 2.66 | 2.02 | 2.20 | 2.29 |
| 24 | 1.51 | Au 87% | 3.01 | 2.87 | 2.77 | 2.88 |
| 25 | 1.52 | Au 84% | 3.01 | 2.87 | 2.77 | 2.88 |
| 26 | 1.54 | Au 79% | 3.18 | 3.00 | 3.11 | 3.09 |
| 27 | 1.56 | Au 71% | 3.66 | 3.77 | 2.36 | 3.26 |
| 28 | 1.57 | Au 90% | 3.87 | 3.64 | 2.71 | 3.41 |
| 29 | 1.59 | Au 79% | 2.96 | 4.45 | 2.59 | 3.33 |
| 30 | 1.61 | Au 79% | 3.31 | 2.63 | 3.16 | 3.03 |
| 31 | 1.63 | Au 81% | 3.35 | 2.88 | 3.08 | 3.10 |
| 32 | 1.65 | Au 85% | 2.86 | 3.17 | 3.21 | 3.08 |
| 33 | 1.68 | Au 91% | 3.41 | 2.77 | 2.63 | 2.94 |
| 34 | 1.70 | Au 90% | 4.26 | 3.08 | 2.76 | 3.37 |
| 35 | 1.72 | Au 84% | 2.38 | 2.87 | 3.33 | 2.86 |
| 36 | 1.73 | Au 81% | 2.58 | 3.30 | 3.74 | 3.21 |
| 37 | 1.74 | Au 76% | 3.36 | 2.46 | 3.55 | 3.12 |
| 38 | 1.75 | Au 85% | 3.67 | 3.56 | 3.18 | 3.47 |
| 39 | 1.76 | Au 81% | 3.33 | 2.93 | 3.70 | 3.32 |
| 40 | 1.78 | Au 87% | 3.07 | 2.53 | 3.95 | 3.18 |
| 41 | 1.80 | Au 91% | 3.47 | 2.76 | 2.98 | 3.07 |
| 42 | 1.80 | Au 88% | 3.13 | 2.35 | 3.02 | 2.83 |
| 43 | 1.81 | Au 82% | 3.13 | 2.35 | 3.02 | 2.83 |
| 44 | 1.82 | Au 86% | 3.22 | 2.29 | 2.65 | 2.72 |
| 45 | 1.84 | Au 89% | 3.04 | 2.55 | 2.86 | 2.82 |
| 46 | 1.84 | Au 89% | 2.65 | 2.55 | 3.28 | 2.83 |
| 47 | 1.85 | Au 87% | 3.04 | 2.92 | 3.08 | 3.01 |
| 48 | 1.86 | Au 88% | 3.04 | 2.92 | 3.08 | 3.01 |
| 49 | 1.88 | Au 89% | 2.67 | 2.48 | 3.45 | 2.87 |
| 50 | 1.89 | Au 84% | 3.81 | 2.34 | 2.73 | 2.96 |
| 51 | 1.91 | Au 86% | 2.64 | 3.59 | 3.55 | 3.26 |
| 52 | 1.91 | Au 93% | 2.61 | 2.90 | 2.53 | 2.68 |
| 53 | 1.94 | Au 82% | 3.15 | 2.39 | 3.07 | 2.87 |
| 54 | 1.96 | Au 75% | 2.85 | 3.41 | 3.06 | 3.11 |
| 55 | 1.97 | Au 79% | 2.78 | 2.28 | 2.92 | 2.66 |
| 56 | 2.01 | Au 77% | 2.43 | 3.20 | 3.56 | 3.06 |
| 57 | 2.03 | Au 71% | 2.71 | 2.99 | 3.05 | 2.92 |
| 58 | 2.03 | Au 80% | 2.71 | 2.99 | 3.05 | 2.92 |
| 59 | 2.06 | Au 76% | 3.03 | 2.42 | 3.15 | 2.87 |
| 60 | 2.09 | Au 84% | 3.02 | 2.82 | 3.30 | 3.05 |
| 61 | 2.10 | Au 69% | 2.70 | 3.18 | 2.92 | 2.93 |
| 62 | 2.12 | Au 73% | 3.22 | 3.04 | 3.13 | 3.13 |
| 63 | 2.15 | Au 61% | 3.33 | 3.34 | 2.98 | 3.22 |
| 64 | 2.19 | Au 64% | 3.09 | 3.64 | 2.97 | 3.23 |
| 65 | 2.21 | Au 76% | 2.87 | 3.16 | 3.36 | 3.13 |
| 66 | 2.21 | Au 70% | 2.87 | 3.16 | 3.36 | 3.13 |
| 67 | 2.24 | Au 77% | 2.76 | 2.94 | 3.17 | 2.96 |
| 68 | 2.25 | Au 76% | 3.93 | 3.24 | 3.32 | 3.50 |
| 69 | 2.26 | Au 80% | 3.26 | 3.16 | 3.19 | 3.20 |
| 70 | 2.31 | Au 73% | 2.62 | 3.19 | 3.45 | 3.09 |
| 71 | 2.32 | Au 71% | 3.23 | 2.74 | 3.15 | 3.04 |
| 72 | 2.33 | Au 78% | 2.66 | 4.02 | 3.57 | 3.42 |
| 73 | 2.34 | Au 75% | 2.24 | 3.76 | 3.47 | 3.16 |
| 74 | 2.37 | Au 77% | 2.90 | 2.65 | 3.54 | 3.03 |
| 75 | 2.39 | Au 81% | 3.06 | 2.74 | 3.45 | 3.09 |
| 76 | 2.40 | Au 80% | 3.06 | 2.74 | 3.45 | 3.09 |
| 77 | 2.42 | Au 73% | 3.14 | 3.40 | 2.93 | 3.16 |
| 78 | 2.44 | Au 72% | 2.79 | 3.54 | 3.45 | 3.26 |
| 79 | 2.46 | Au 70% | 3.15 | 2.79 | 3.47 | 3.14 |
| 80 | 2.49 | Au 85% | 2.76 | 2.84 | 3.27 | 2.96 |
| 81 | 2.52 | Au 77% | 2.48 | 3.79 | 3.32 | 3.20 |
| 82 | 2.55 | Au 72% | 2.38 | 3.61 | 3.63 | 3.21 |
| 83 | 2.55 | Au 86% | 2.99 | 3.29 | 3.07 | 3.12 |
| 84 | 2.58 | Au 82% | 2.58 | 3.21 | 3.45 | 3.08 |
| 85 | 2.62 | Au 85% | 2.99 | 3.32 | 2.84 | 3.05 |
| 86 | 2.62 | Au 81% | 2.74 | 2.83 | 3.23 | 2.94 |
| 87 | 2.63 | Au 86% | 2.74 | 2.83 | 3.23 | 2.94 |
| 88 | 2.66 | Au 78% | 2.51 | 3.49 | 2.87 | 2.96 |
| 89 | 2.67 | Au 84% | 2.29 | 3.50 | 3.04 | 2.94 |
| 90 | 2.68 | Au 82% | 2.27 | 3.07 | 3.23 | 2.85 |
| 91 | 2.71 | Au 80% | 2.88 | 2.94 | 2.79 | 2.87 |
| 92 | 2.71 | Au 80% | 2.62 | 3.58 | 2.88 | 3.03 |
| 93 | 2.75 | Au 75% | 2.53 | 2.77 | 3.12 | 2.81 |
| 94 | 2.77 | Au 77% | 2.45 | 2.65 | 3.16 | 2.75 |
| 95 | 2.81 | Au 81% | 2.82 | 3.30 | 2.52 | 2.88 |
| 96 | 2.85 | Au 79% | 3.06 | 3.03 | 2.87 | 2.99 |
| 97 | 2.86 | Au 76% | 2.96 | 3.31 | 2.72 | 3.00 |
| 98 | 2.88 | Au 79% | 2.91 | 2.98 | 3.05 | 2.98 |
| 99 | 2.93 | Au 74% | 2.90 | 2.86 | 3.15 | 2.97 |
| 100 | 2.96 | Au 71% | 2.99 | 2.86 | 3.04 | 2.96 |
| 101 | 3.00 | Au 78% | 3.30 | 2.45 | 2.82 | 2.86 |
| 102 | 3.01 | Au 84% | 2.94 | 2.74 | 3.32 | 3.00 |
| 103 | 3.03 | Au 77% | 2.83 | 2.82 | 3.03 | 2.89 |
| 104 | 3.07 | Au 82% | 3.05 | 2.80 | 2.77 | 2.87 |
| 105 | 3.12 | Au 69% | 3.11 | 2.84 | 2.76 | 2.90 |
| 106 | 3.12 | Au 79% | 2.86 | 3.17 | 2.58 | 2.87 |
| 107 | 3.15 | Au 78% | 2.88 | 3.16 | 2.89 | 2.98 |
| 108 | 3.17 | Au 78% | 3.07 | 3.04 | 2.90 | 3.00 |
| 109 | 3.22 | Au 79% | 2.85 | 2.87 | 2.88 | 2.87 |
| 110 | 3.25 | Au 76% | 2.17 | 3.10 | 2.78 | 2.69 |
| 111 | 3.28 | Au 67% | 2.53 | 3.27 | 2.66 | 2.82 |
| 112 | 3.34 | Au 63% | 2.77 | 2.80 | 2.71 | 2.76 |
| 113 | 3.36 | Au 75% | 2.31 | 3.20 | 2.73 | 2.75 |
| 114 | 3.38 | Au 75% | 2.91 | 2.76 | 2.95 | 2.87 |
| 115 | 3.40 | Au 68% | 2.50 | 2.74 | 2.97 | 2.73 |
| 116 | 3.41 | Au 67% | 2.50 | 2.74 | 2.97 | 2.73 |
| 117 | 3.44 | Au 73% | 2.25 | 2.87 | 3.00 | 2.71 |
| 118 | 3.48 | Au 62% | 2.75 | 3.03 | 3.02 | 2.94 |
| 119 | 3.50 | Au 58% | 2.28 | 2.87 | 3.04 | 2.73 |
| 120 | 3.51 | Au 68% | 2.41 | 3.07 | 2.39 | 2.63 |
| 121 | 3.61 | Au 70% | 3.20 | 2.66 | 2.69 | 2.85 |
| 122 | 3.62 | Au 68% | 2.67 | 2.43 | 2.98 | 2.69 |
| 123 | 3.68 | Au 55% | 2.54 | 2.82 | 2.84 | 2.73 |
| 124 | 3.69 | Au 41% | 3.28 | 2.25 | 2.50 | 2.67 |
| 125 | 3.75 | Au 55% | 2.80 | 2.31 | 2.46 | 2.52 |
| 126 | 3.80 | Au 52% | 2.31 | 2.69 | 2.75 | 2.59 |
| 127 | 3.83 | Zn 63% | 2.65 | 1.93 | 2.01 | 2.20 |
| 128 | 3.86 | Zn 45% | 2.40 | 2.55 | 2.51 | 2.49 |
| 129 | 3.88 | Zn 63% | 2.45 | 2.08 | 2.27 | 2.27 |
| 130 | 3.95 | Au 53% | 2.40 | 2.54 | 2.82 | 2.59 |
| 131 | 4.03 | Ag 42% | 2.29 | 2.06 | 3.24 | 2.53 |
| 132 | 4.04 | Ag 46% | 2.41 | 2.58 | 2.74 | 2.58 |
| 133 | 4.13 | Ag 41% | 2.05 | 2.65 | 3.50 | 2.73 |
| 134 | 4.22 | Zn 50% | 2.71 | 2.00 | 1.93 | 2.21 |
| 135 | 4.27 | Zn 63% | 2.47 | 1.89 | 2.80 | 2.39 |
| 136 | 4.31 | Zn 65% | 2.45 | 1.67 | 2.45 | 2.19 |
| 137 | 4.36 | Zn 61% | 2.37 | 2.00 | 2.17 | 2.18 |
| 138 | 4.38 | Zn 65% | 2.66 | 1.57 | 2.35 | 2.19 |
| 139 | 4.41 | Zn 71% | 2.49 | 1.94 | 1.87 | 2.10 |
| 140 | 4.42 | Zn 52% | 2.47 | 1.93 | 2.53 | 2.31 |
| 141 | 4.45 | Zn 53% | 2.43 | 2.36 | 2.05 | 2.28 |
| 142 | 4.51 | Zn 59% | 2.50 | 1.75 | 2.81 | 2.35 |
| 143 | 4.56 | Zn 64% | 2.26 | 2.10 | 2.22 | 2.19 |
| 144 | 4.62 | Zn 68% | 2.21 | 2.05 | 2.19 | 2.15 |
| 145 | 4.70 | Zn 66% | 2.38 | 1.64 | 2.88 | 2.30 |
| 146 | 4.72 | Zn 66% | 2.54 | 1.88 | 2.49 | 2.30 |
| 147 | 4.78 | Zn 71% | 2.20 | 1.47 | 2.96 | 2.21 |
| 148 | 4.83 | Zn 76% | 2.09 | 1.28 | 3.00 | 2.12 |
| 149 | 4.85 | Zn 75% | 2.21 | 1.25 | 3.04 | 2.17 |
| 150 | 4.94 | Zn 74% | 1.95 | 2.60 | 2.09 | 2.22 |
| 151 | 4.98 | Zn 78% | 2.37 | 1.85 | 2.16 | 2.13 |
| 152 | 5.00 | Zn 80% | 2.27 | 1.99 | 2.22 | 2.16 |
| 153 | 5.02 | Zn 81% | 3.41 | 1.40 | 1.58 | 2.13 |
| 154 | 5.05 | Zn 77% | 1.29 | 2.67 | 2.38 | 2.12 |
| 155 | 5.06 | Zn 79% | 2.53 | 2.05 | 1.92 | 2.17 |
| 156 | 5.10 | Zn 80% | 3.21 | 1.57 | 1.63 | 2.13 |
| 157 | 5.11 | Zn 79% | 1.61 | 2.25 | 2.29 | 2.05 |
| 158 | 5.14 | Zn 80% | 2.04 | 2.23 | 1.77 | 2.01 |
| 159 | 5.18 | Zn 78% | 2.85 | 1.80 | 1.49 | 2.05 |
| 160 | 5.20 | Zn 76% | 1.84 | 2.48 | 1.99 | 2.10 |
| 161 | 5.26 | Zn 81% | 2.40 | 1.93 | 1.86 | 2.06 |
| 162 | 5.30 | Zn 80% | 2.52 | 1.63 | 1.80 | 1.99 |
| 163 | 5.31 | Zn 79% | 2.36 | 2.13 | 1.79 | 2.09 |
| 164 | 5.34 | Zn 77% | 2.23 | 2.11 | 1.81 | 2.05 |
| 165 | 5.40 | Zn 81% | 2.00 | 2.25 | 1.46 | 1.90 |
| 166 | 5.45 | Zn 82% | 1.94 | 1.97 | 1.70 | 1.87 |
| 167 | 5.50 | Zn 78% | 2.30 | 1.82 | 1.49 | 1.87 |
| 168 | 5.55 | Zn 83% | 1.55 | 2.32 | 1.41 | 1.76 |
| 169 | 6.59 | Na 93% | 2.73 | 2.53 | 2.19 | 2.48 |
| 170 | 6.62 | Na 94% | 2.65 | 2.55 | 2.14 | 2.45 |
| 171 | 6.75 | Na 94% | 2.13 | 3.26 | 1.29 | 2.23 |
| 172 | 6.93 | Na 94% | 2.69 | 2.39 | 1.54 | 2.21 |
| 173 | 7.01 | Na 94% | 2.06 | 1.73 | 2.08 | 1.96 |
| 174 | 7.15 | Na 94% | 1.64 | 1.62 | 2.74 | 2.00 |
| 175 | 7.25 | Na 95% | 2.33 | 1.83 | 1.88 | 2.02 |
| 176 | 7.30 | Na 96% | 2.26 | 1.62 | 1.94 | 1.94 |
| 177 | 7.36 | Na 95% | 2.01 | 1.79 | 1.92 | 1.91 |
| 178 | 7.37 | Na 95% | 1.67 | 2.19 | 2.31 | 2.05 |
| 179 | 7.42 | Na 95% | 1.53 | 2.33 | 2.50 | 2.12 |
| 180 | 7.55 | Na 95% | 1.52 | 1.99 | 2.45 | 1.99 |

Over the whole mesh, with the branches numbered by frequency at each wave vector:

| Branch | Range (THz) | Mean γ | Its standard deviation | Heat capacity at 300 K (k) | Mostly |
| --- | --- | --- | --- | --- | --- |
| 1 | 0.13 to 0.81 | 3.18 | 0.44 | 0.999 | Au 77% |
| 2 | 0.19 to 0.92 | 3.38 | 0.32 | 0.999 | Au 77% |
| 3 | 0.41 to 0.97 | 3.43 | 0.39 | 0.999 | Au 77% |
| 4 | 0.78 to 1.02 | 3.51 | 0.44 | 0.998 | Au 77% |
| 5 | 0.83 to 1.08 | 3.61 | 0.45 | 0.998 | Au 75% |
| 6 | 0.91 to 1.13 | 3.52 | 0.43 | 0.998 | Au 76% |
| 7 | 0.96 to 1.19 | 3.42 | 0.36 | 0.997 | Au 76% |
| 8 | 0.99 to 1.21 | 3.42 | 0.31 | 0.997 | Au 78% |
| 9 | 1.10 to 1.25 | 3.38 | 0.34 | 0.997 | Au 78% |
| 10 | 1.13 to 1.29 | 3.38 | 0.28 | 0.997 | Au 77% |
| 11 | 1.19 to 1.32 | 3.35 | 0.29 | 0.997 | Au 78% |
| 12 | 1.23 to 1.35 | 3.35 | 0.25 | 0.997 | Au 77% |
| 13 | 1.26 to 1.37 | 3.32 | 0.23 | 0.996 | Au 78% |
| 14 | 1.29 to 1.39 | 3.24 | 0.21 | 0.996 | Au 78% |
| 15 | 1.31 to 1.41 | 3.29 | 0.23 | 0.996 | Au 78% |
| 16 | 1.34 to 1.42 | 3.28 | 0.23 | 0.996 | Au 78% |
| 17 | 1.36 to 1.44 | 3.21 | 0.17 | 0.996 | Au 78% |
| 18 | 1.38 to 1.47 | 3.15 | 0.17 | 0.996 | Au 79% |
| 19 | 1.40 to 1.50 | 3.20 | 0.19 | 0.996 | Au 80% |
| 20 | 1.43 to 1.52 | 3.12 | 0.18 | 0.995 | Au 80% |
| 21 | 1.44 to 1.53 | 3.08 | 0.20 | 0.995 | Au 81% |
| 22 | 1.47 to 1.55 | 3.06 | 0.19 | 0.995 | Au 81% |
| 23 | 1.48 to 1.57 | 3.01 | 0.21 | 0.995 | Au 81% |
| 24 | 1.49 to 1.58 | 3.02 | 0.19 | 0.995 | Au 82% |
| 25 | 1.51 to 1.61 | 3.10 | 0.21 | 0.995 | Au 83% |
| 26 | 1.53 to 1.62 | 3.11 | 0.19 | 0.995 | Au 83% |
| 27 | 1.55 to 1.64 | 3.12 | 0.18 | 0.995 | Au 82% |
| 28 | 1.57 to 1.65 | 3.14 | 0.18 | 0.995 | Au 82% |
| 29 | 1.59 to 1.67 | 3.15 | 0.15 | 0.994 | Au 82% |
| 30 | 1.60 to 1.68 | 3.13 | 0.14 | 0.994 | Au 82% |
| 31 | 1.62 to 1.69 | 3.15 | 0.18 | 0.994 | Au 83% |
| 32 | 1.63 to 1.70 | 3.14 | 0.13 | 0.994 | Au 83% |
| 33 | 1.65 to 1.72 | 3.12 | 0.16 | 0.994 | Au 83% |
| 34 | 1.67 to 1.73 | 3.10 | 0.14 | 0.994 | Au 84% |
| 35 | 1.68 to 1.75 | 3.07 | 0.15 | 0.994 | Au 84% |
| 36 | 1.70 to 1.76 | 3.04 | 0.15 | 0.994 | Au 84% |
| 37 | 1.71 to 1.77 | 3.09 | 0.15 | 0.994 | Au 84% |
| 38 | 1.72 to 1.79 | 3.09 | 0.14 | 0.993 | Au 85% |
| 39 | 1.73 to 1.80 | 3.02 | 0.15 | 0.993 | Au 84% |
| 40 | 1.75 to 1.82 | 3.04 | 0.14 | 0.993 | Au 84% |
| 41 | 1.76 to 1.83 | 3.03 | 0.14 | 0.993 | Au 83% |
| 42 | 1.77 to 1.85 | 3.02 | 0.13 | 0.993 | Au 84% |
| 43 | 1.79 to 1.85 | 2.97 | 0.15 | 0.993 | Au 85% |
| 44 | 1.80 to 1.86 | 2.95 | 0.15 | 0.993 | Au 84% |
| 45 | 1.82 to 1.87 | 2.96 | 0.13 | 0.993 | Au 84% |
| 46 | 1.83 to 1.89 | 2.94 | 0.13 | 0.993 | Au 84% |
| 47 | 1.85 to 1.90 | 2.93 | 0.13 | 0.993 | Au 84% |
| 48 | 1.86 to 1.91 | 2.95 | 0.14 | 0.992 | Au 84% |
| 49 | 1.88 to 1.93 | 2.99 | 0.12 | 0.992 | Au 83% |
| 50 | 1.89 to 1.95 | 2.99 | 0.11 | 0.992 | Au 83% |
| 51 | 1.90 to 1.96 | 3.04 | 0.11 | 0.992 | Au 82% |
| 52 | 1.92 to 1.97 | 3.04 | 0.11 | 0.992 | Au 81% |
| 53 | 1.94 to 2.00 | 3.03 | 0.11 | 0.992 | Au 82% |
| 54 | 1.95 to 2.01 | 3.04 | 0.11 | 0.992 | Au 81% |
| 55 | 1.97 to 2.02 | 3.06 | 0.12 | 0.992 | Au 81% |
| 56 | 1.99 to 2.04 | 3.06 | 0.11 | 0.991 | Au 81% |
| 57 | 2.00 to 2.05 | 3.06 | 0.10 | 0.991 | Au 81% |
| 58 | 2.02 to 2.06 | 3.05 | 0.10 | 0.991 | Au 80% |
| 59 | 2.03 to 2.08 | 3.05 | 0.10 | 0.991 | Au 80% |
| 60 | 2.06 to 2.10 | 3.05 | 0.10 | 0.991 | Au 79% |
| 61 | 2.07 to 2.12 | 3.08 | 0.11 | 0.991 | Au 78% |
| 62 | 2.07 to 2.14 | 3.05 | 0.10 | 0.991 | Au 78% |
| 63 | 2.10 to 2.16 | 3.05 | 0.12 | 0.990 | Au 77% |
| 64 | 2.12 to 2.19 | 3.05 | 0.12 | 0.990 | Au 77% |
| 65 | 2.13 to 2.20 | 3.03 | 0.10 | 0.990 | Au 77% |
| 66 | 2.15 to 2.22 | 3.03 | 0.12 | 0.990 | Au 77% |
| 67 | 2.18 to 2.24 | 3.04 | 0.12 | 0.990 | Au 77% |
| 68 | 2.19 to 2.26 | 3.07 | 0.11 | 0.989 | Au 76% |
| 69 | 2.22 to 2.28 | 3.10 | 0.10 | 0.989 | Au 76% |
| 70 | 2.22 to 2.31 | 3.09 | 0.10 | 0.989 | Au 76% |
| 71 | 2.25 to 2.31 | 3.08 | 0.11 | 0.989 | Au 76% |
| 72 | 2.27 to 2.33 | 3.12 | 0.10 | 0.989 | Au 76% |
| 73 | 2.29 to 2.35 | 3.11 | 0.09 | 0.989 | Au 76% |
| 74 | 2.31 to 2.37 | 3.12 | 0.10 | 0.988 | Au 77% |
| 75 | 2.33 to 2.39 | 3.11 | 0.08 | 0.988 | Au 77% |
| 76 | 2.36 to 2.40 | 3.13 | 0.09 | 0.988 | Au 76% |
| 77 | 2.37 to 2.43 | 3.13 | 0.09 | 0.988 | Au 77% |
| 78 | 2.40 to 2.46 | 3.12 | 0.10 | 0.988 | Au 76% |
| 79 | 2.41 to 2.47 | 3.09 | 0.07 | 0.987 | Au 76% |
| 80 | 2.43 to 2.49 | 3.10 | 0.07 | 0.987 | Au 75% |
| 81 | 2.45 to 2.51 | 3.09 | 0.08 | 0.987 | Au 75% |
| 82 | 2.48 to 2.54 | 3.05 | 0.08 | 0.987 | Au 77% |
| 83 | 2.50 to 2.57 | 3.04 | 0.08 | 0.986 | Au 76% |
| 84 | 2.52 to 2.60 | 3.01 | 0.08 | 0.986 | Au 76% |
| 85 | 2.54 to 2.62 | 2.99 | 0.07 | 0.986 | Au 76% |
| 86 | 2.56 to 2.63 | 2.99 | 0.07 | 0.986 | Au 76% |
| 87 | 2.58 to 2.64 | 2.98 | 0.09 | 0.986 | Au 77% |
| 88 | 2.61 to 2.67 | 2.98 | 0.07 | 0.985 | Au 77% |
| 89 | 2.63 to 2.69 | 2.97 | 0.08 | 0.985 | Au 79% |
| 90 | 2.65 to 2.71 | 2.98 | 0.06 | 0.985 | Au 79% |
| 91 | 2.68 to 2.74 | 2.98 | 0.06 | 0.985 | Au 79% |
| 92 | 2.70 to 2.76 | 2.96 | 0.07 | 0.984 | Au 79% |
| 93 | 2.73 to 2.78 | 2.95 | 0.07 | 0.984 | Au 78% |
| 94 | 2.75 to 2.80 | 2.97 | 0.07 | 0.984 | Au 79% |
| 95 | 2.77 to 2.83 | 2.99 | 0.07 | 0.983 | Au 78% |
| 96 | 2.80 to 2.86 | 2.98 | 0.08 | 0.983 | Au 77% |
| 97 | 2.81 to 2.88 | 2.96 | 0.06 | 0.983 | Au 77% |
| 98 | 2.84 to 2.92 | 2.97 | 0.06 | 0.982 | Au 77% |
| 99 | 2.87 to 2.96 | 2.96 | 0.06 | 0.982 | Au 77% |
| 100 | 2.90 to 2.98 | 2.94 | 0.06 | 0.982 | Au 78% |
| 101 | 2.93 to 3.03 | 2.93 | 0.07 | 0.981 | Au 78% |
| 102 | 2.96 to 3.05 | 2.92 | 0.07 | 0.981 | Au 78% |
| 103 | 2.99 to 3.08 | 2.91 | 0.05 | 0.981 | Au 77% |
| 104 | 3.01 to 3.11 | 2.89 | 0.06 | 0.980 | Au 77% |
| 105 | 3.04 to 3.14 | 2.88 | 0.05 | 0.980 | Au 77% |
| 106 | 3.07 to 3.16 | 2.88 | 0.06 | 0.980 | Au 77% |
| 107 | 3.08 to 3.18 | 2.88 | 0.06 | 0.979 | Au 76% |
| 108 | 3.13 to 3.22 | 2.84 | 0.06 | 0.979 | Au 75% |
| 109 | 3.16 to 3.26 | 2.82 | 0.06 | 0.978 | Au 74% |
| 110 | 3.19 to 3.27 | 2.81 | 0.06 | 0.978 | Au 73% |
| 111 | 3.23 to 3.31 | 2.80 | 0.06 | 0.977 | Au 73% |
| 112 | 3.26 to 3.34 | 2.81 | 0.07 | 0.977 | Au 72% |
| 113 | 3.31 to 3.37 | 2.82 | 0.08 | 0.977 | Au 71% |
| 114 | 3.34 to 3.41 | 2.82 | 0.09 | 0.976 | Au 70% |
| 115 | 3.36 to 3.44 | 2.79 | 0.05 | 0.976 | Au 70% |
| 116 | 3.40 to 3.47 | 2.78 | 0.06 | 0.975 | Au 67% |
| 117 | 3.42 to 3.50 | 2.75 | 0.05 | 0.975 | Au 66% |
| 118 | 3.46 to 3.53 | 2.76 | 0.06 | 0.974 | Au 66% |
| 119 | 3.49 to 3.55 | 2.75 | 0.05 | 0.974 | Au 64% |
| 120 | 3.52 to 3.60 | 2.74 | 0.06 | 0.973 | Au 63% |
| 121 | 3.55 to 3.64 | 2.73 | 0.06 | 0.973 | Au 65% |
| 122 | 3.60 to 3.69 | 2.70 | 0.06 | 0.972 | Au 64% |
| 123 | 3.66 to 3.74 | 2.67 | 0.05 | 0.971 | Au 59% |
| 124 | 3.70 to 3.78 | 2.59 | 0.09 | 0.971 | Au 48% |
| 125 | 3.75 to 3.81 | 2.57 | 0.09 | 0.970 | Au 50% |
| 126 | 3.77 to 3.85 | 2.62 | 0.14 | 0.970 | Au 50% |
| 127 | 3.82 to 3.91 | 2.56 | 0.21 | 0.969 | Au 43% |
| 128 | 3.86 to 3.94 | 2.42 | 0.15 | 0.968 | Zn 41% |
| 129 | 3.88 to 3.98 | 2.37 | 0.13 | 0.968 | Zn 47% |
| 130 | 3.94 to 4.02 | 2.49 | 0.09 | 0.967 | Au 38% |
| 131 | 3.99 to 4.04 | 2.51 | 0.09 | 0.966 | Ag 39% |
| 132 | 4.02 to 4.09 | 2.48 | 0.13 | 0.966 | Au 36% |
| 133 | 4.05 to 4.16 | 2.53 | 0.20 | 0.965 | Ag 32% |
| 134 | 4.09 to 4.23 | 2.31 | 0.09 | 0.964 | Zn 47% |
| 135 | 4.14 to 4.30 | 2.36 | 0.19 | 0.963 | Zn 48% |
| 136 | 4.24 to 4.32 | 2.32 | 0.07 | 0.962 | Zn 47% |
| 137 | 4.31 to 4.36 | 2.34 | 0.07 | 0.961 | Zn 54% |
| 138 | 4.36 to 4.41 | 2.31 | 0.06 | 0.960 | Zn 60% |
| 139 | 4.38 to 4.46 | 2.28 | 0.05 | 0.959 | Zn 58% |
| 140 | 4.42 to 4.52 | 2.21 | 0.05 | 0.958 | Zn 62% |
| 141 | 4.44 to 4.57 | 2.23 | 0.07 | 0.958 | Zn 64% |
| 142 | 4.51 to 4.62 | 2.20 | 0.05 | 0.957 | Zn 67% |
| 143 | 4.56 to 4.65 | 2.22 | 0.05 | 0.956 | Zn 66% |
| 144 | 4.61 to 4.68 | 2.20 | 0.04 | 0.955 | Zn 68% |
| 145 | 4.66 to 4.71 | 2.24 | 0.04 | 0.954 | Zn 69% |
| 146 | 4.70 to 4.73 | 2.26 | 0.04 | 0.954 | Zn 66% |
| 147 | 4.73 to 4.79 | 2.15 | 0.03 | 0.953 | Zn 73% |
| 148 | 4.77 to 4.87 | 2.15 | 0.04 | 0.952 | Zn 75% |
| 149 | 4.79 to 4.90 | 2.15 | 0.04 | 0.951 | Zn 74% |
| 150 | 4.83 to 4.94 | 2.14 | 0.06 | 0.951 | Zn 74% |
| 151 | 4.87 to 4.98 | 2.13 | 0.05 | 0.950 | Zn 77% |
| 152 | 4.95 to 5.00 | 2.08 | 0.05 | 0.949 | Zn 78% |
| 153 | 4.99 to 5.03 | 2.14 | 0.02 | 0.948 | Zn 78% |
| 154 | 5.01 to 5.05 | 2.14 | 0.03 | 0.948 | Zn 79% |
| 155 | 5.05 to 5.09 | 2.18 | 0.04 | 0.947 | Zn 79% |
| 156 | 5.07 to 5.11 | 2.18 | 0.04 | 0.946 | Zn 78% |
| 157 | 5.11 to 5.16 | 2.10 | 0.03 | 0.946 | Zn 79% |
| 158 | 5.14 to 5.17 | 2.11 | 0.03 | 0.945 | Zn 79% |
| 159 | 5.18 to 5.20 | 2.10 | 0.02 | 0.944 | Zn 78% |
| 160 | 5.20 to 5.21 | 2.08 | 0.02 | 0.944 | Zn 79% |
| 161 | 5.25 to 5.29 | 2.01 | 0.02 | 0.943 | Zn 81% |
| 162 | 5.27 to 5.33 | 2.00 | 0.03 | 0.942 | Zn 80% |
| 163 | 5.30 to 5.34 | 2.06 | 0.04 | 0.942 | Zn 79% |
| 164 | 5.32 to 5.36 | 2.01 | 0.05 | 0.941 | Zn 79% |
| 165 | 5.38 to 5.42 | 1.92 | 0.01 | 0.940 | Zn 81% |
| 166 | 5.42 to 5.45 | 1.88 | 0.02 | 0.939 | Zn 82% |
| 167 | 5.49 to 5.50 | 1.81 | 0.03 | 0.938 | Zn 80% |
| 168 | 5.54 to 5.56 | 1.78 | 0.01 | 0.937 | Zn 82% |
| 169 | 6.59 to 6.59 | 2.48 | 0.01 | 0.912 | Na 93% |
| 170 | 6.62 to 6.62 | 2.45 | 0.01 | 0.912 | Na 94% |
| 171 | 6.75 to 6.75 | 2.23 | 0.01 | 0.908 | Na 94% |
| 172 | 6.93 to 6.93 | 2.21 | 0.01 | 0.904 | Na 94% |
| 173 | 7.01 to 7.01 | 1.96 | 0.00 | 0.901 | Na 94% |
| 174 | 7.15 to 7.15 | 1.98 | 0.01 | 0.898 | Na 94% |
| 175 | 7.25 to 7.25 | 2.01 | 0.01 | 0.895 | Na 96% |
| 176 | 7.30 to 7.31 | 1.95 | 0.01 | 0.894 | Na 95% |
| 177 | 7.36 to 7.36 | 1.89 | 0.02 | 0.892 | Na 95% |
| 178 | 7.37 to 7.37 | 2.07 | 0.02 | 0.892 | Na 95% |
| 179 | 7.42 to 7.42 | 2.11 | 0.00 | 0.890 | Na 95% |
| 180 | 7.55 to 7.55 | 1.99 | 0.00 | 0.887 | Na 95% |

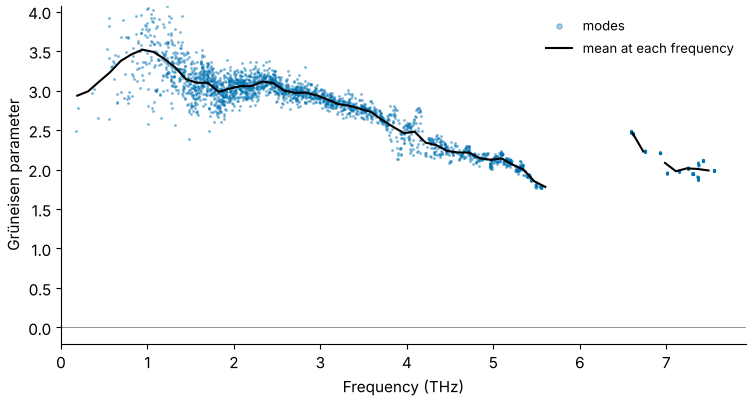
The volume Grüneisen parameters of 2,500 modes of ordering F2-166 picked at random from the mesh, of which 9 lie outside the plot. A positive one softens as the crystal swells. Modes with a negative one hold 0.0% of the heat capacity at 300 K.

#### Expansion to first order

Warming at a fixed cell builds up a thermal pressure, positive in compression, whose slope with temperature is Σ c·γᵢ/V over the modes, where c is a mode's heat capacity. Letting the cell yield turns that into α = S·Σ c·γ/V. At 300 K, Cv = 2.9221 k per atom and V = 16.699 Å³ per atom, so Cv/V = 2.4160 MPa/K.

| Direction | γ, weighted by heat capacity | Thermal pressure's slope (MPa/K) | α (10⁻⁶/K) |
| --- | --- | --- | --- |
| xx | 2.755 | 6.657 | 15.96 |
| yy | 2.767 | 6.686 | 19.08 |
| zz | 2.843 | 6.868 | 19.58 |
| yz | −0.020 | −0.048 | −3.83 |
| xz | −0.044 | −0.105 | −11.20 |
| xy | 0.121 | 0.291 | 14.19 |

The first three add up to a volume coefficient of 54.6×10⁻⁶/K, and the shears are engineering strains. The tensor's principal values are 9.1, 17.5, 28.0×10⁻⁶/K. Zero-point motion alone swells the static cell by 0.39% in volume. The heat capacity at constant pressure adds T·V·α·C·α, which is 0.1356 k per atom at 300 K.

| T (K) | γ = αBV/Cv | α along a (10⁻⁶/K) | along b | along c | α volume | Volume over the static one (%) | Cp (J/(K mol of atoms)) |
| --- | --- | --- | --- | --- | --- | --- | --- |
| 30 | 3.060 | 3.67 | 10.04 | 5.39 | 18.49 | 0.410 | 7.461 |
| 40 | 3.001 | 5.55 | 13.63 | 7.87 | 26.20 | 0.433 | 10.793 |
| 50 | 2.954 | 7.28 | 16.04 | 9.84 | 32.16 | 0.462 | 13.483 |
| 75 | 2.876 | 10.61 | 19.18 | 13.00 | 41.62 | 0.556 | 17.999 |
| 100 | 2.834 | 12.61 | 20.57 | 14.68 | 46.64 | 0.667 | 20.553 |
| 125 | 2.811 | 13.81 | 21.29 | 15.63 | 49.50 | 0.787 | 22.087 |
| 150 | 2.797 | 14.55 | 21.72 | 16.21 | 51.25 | 0.913 | 23.076 |
| 200 | 2.782 | 15.37 | 22.17 | 16.84 | 53.15 | 1.175 | 24.255 |
| 250 | 2.775 | 15.78 | 22.39 | 17.15 | 54.10 | 1.443 | 24.946 |
| 300 | 2.770 | 16.02 | 22.51 | 17.32 | 54.63 | 1.715 | 25.424 |
| 350 | 2.768 | 16.16 | 22.59 | 17.43 | 54.96 | 1.989 | 25.795 |
| 400 | 2.766 | 16.25 | 22.64 | 17.50 | 55.17 | 2.265 | 26.107 |
| 450 | 2.765 | 16.32 | 22.67 | 17.55 | 55.32 | 2.541 | 26.384 |
| 500 | 2.764 | 16.37 | 22.69 | 17.58 | 55.43 | 2.818 | 26.639 |
| 600 | 2.763 | 16.43 | 22.73 | 17.63 | 55.57 | 3.373 | 27.109 |
| 700 | 2.763 | 16.46 | 22.74 | 17.66 | 55.65 | 3.929 | 27.550 |
| 800 | 2.762 | 16.49 | 22.76 | 17.68 | 55.71 | 4.486 | 27.974 |
| 900 | 2.762 | 16.51 | 22.77 | 17.69 | 55.74 | 5.043 | 28.389 |

Under 30 K the mesh is too coarse for the few modes that count. By 1000 K the strain from warming has passed 1.7% in the mean or 3% in one direction, and a theory of first order gives no value.

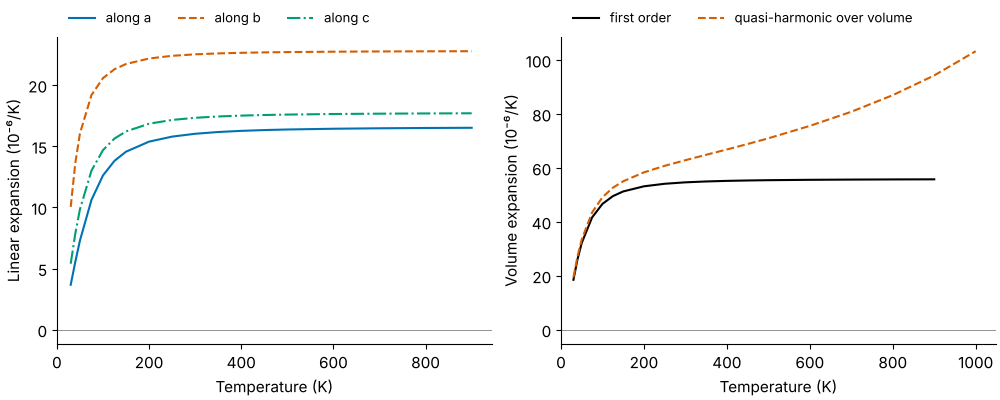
The coefficients of thermal expansion of ordering F2-166, along the conventional cell's axes to first order (left) and of its volume (right). The first-order curves end before the strain from warming passes 1.7% in the mean or 3% in one direction. The quasi-harmonic curve ends where its least free energy leaves the volumes in the fit, or at 1,000 K.

#### The quasi-harmonic approximation over volume

At each of these volumes the cell's shape and the atoms were relaxed in the static potential, and the phonons were calculated again. Energies are in meV per atom, the static one being measured from the static minimum.

| Change (%) | Volume (Å³/atom) | Static energy | Static pressure (GPa) | Lowest mode (THz) | Mean (THz) | Phonons' free energy at 0 K | 300 K | 600 K | 900 K | In the fit |
| --- | --- | --- | --- | --- | --- | --- | --- | --- | --- | --- |
| −3.5 | 16.115 | 8.52 | 4.874 | 0.14 | 3.437 | 21.32 | −55.33 | −220.01 | −424.86 | yes |
| −2.0 | 16.365 | 2.68 | 2.636 | 0.13 | 3.308 | 20.52 | −58.55 | −226.32 | −434.29 | yes |
| −1.0 | 16.532 | 0.65 | 1.271 | 0.13 | 3.225 | 20.01 | −60.70 | −230.55 | −440.61 | yes |
| 0.0 | 16.699 | 0.00 | 0.000 | 0.13 | 3.144 | 19.50 | −62.88 | −234.82 | −447.00 | yes |
| 1.0 | 16.866 | 0.62 | −1.181 | 0.13 | 3.064 | 19.01 | −65.09 | −239.17 | −453.50 | yes |
| 2.0 | 17.033 | 2.43 | −2.276 | 0.12 | 2.987 | 18.53 | −67.28 | −243.49 | −459.96 | yes |
| 3.5 | 17.283 | 7.18 | −3.773 | 0.12 | 2.875 | 17.83 | −70.61 | −250.06 | −469.79 | yes |
| 5.0 | 17.534 | 14.14 | −5.099 | 0.11 | 2.767 | 17.16 | −74.00 | −256.73 | −479.78 | yes |
| 7.0 | 17.868 | 26.40 | −6.621 | 0.11 | 2.631 | 16.32 | −78.55 | −265.74 | −493.26 | yes |
| 9.5 | 18.285 | 45.71 | −8.090 | 0.10 | 2.485 | 15.41 | −83.95 | −276.41 | −509.23 | yes |

The static energy is fitted by a third-order Birch–Murnaghan curve, which gives the calculated pressures within 0.10 GPa, and the phonons' free energy by a parabola, which misses it at 300 K by at most 0.133 meV per atom. Their sum F is least at the equilibrium volume. There B = V·∂²F/∂V², α = (∂s/∂V)/B with s the entropy, and Cp = Cv + T·V·B·α².

| T (K) | Volume (Å³/atom) | B (GPa) | α volume (10⁻⁶/K) | The same to first order | Cp (J/(K mol of atoms)) |
| --- | --- | --- | --- | --- | --- |
| 0 | 16.7631 | 120.9 | 0.0 | 0.0 | 0.000 |
| 50 | 16.7756 | 119.8 | 33.4 | 32.2 | 13.642 |
| 75 | 16.7918 | 118.7 | 43.5 | 41.6 | 18.146 |
| 100 | 16.8114 | 117.5 | 49.1 | 46.6 | 20.688 |
| 125 | 16.8331 | 116.3 | 52.6 | 49.5 | 22.216 |
| 150 | 16.8553 | 115.1 | 55.0 | 51.3 | 23.203 |
| 200 | 16.9036 | 112.7 | 58.3 | 53.2 | 24.398 |
| 250 | 16.9541 | 110.2 | 60.8 | 54.1 | 25.124 |
| 300 | 17.0062 | 107.6 | 62.8 | 54.6 | 25.655 |
| 350 | 17.0610 | 105.0 | 64.8 | 55.0 | 26.098 |
| 400 | 17.1169 | 102.5 | 66.8 | 55.2 | 26.501 |
| 450 | 17.1750 | 99.8 | 68.8 | 55.3 | 26.889 |
| 500 | 17.2352 | 97.2 | 71.0 | 55.4 | 27.278 |
| 600 | 17.3622 | 91.7 | 75.6 | 55.6 | 28.091 |
| 700 | 17.4979 | 86.2 | 80.8 | 55.7 | 28.995 |
| 800 | 17.6455 | 80.4 | 87.0 | 55.7 | 30.040 |
| 900 | 17.8056 | 74.5 | 94.3 | 55.7 | 31.278 |
| 1000 | 17.9820 | 68.3 | 103.3 | none | 32.788 |

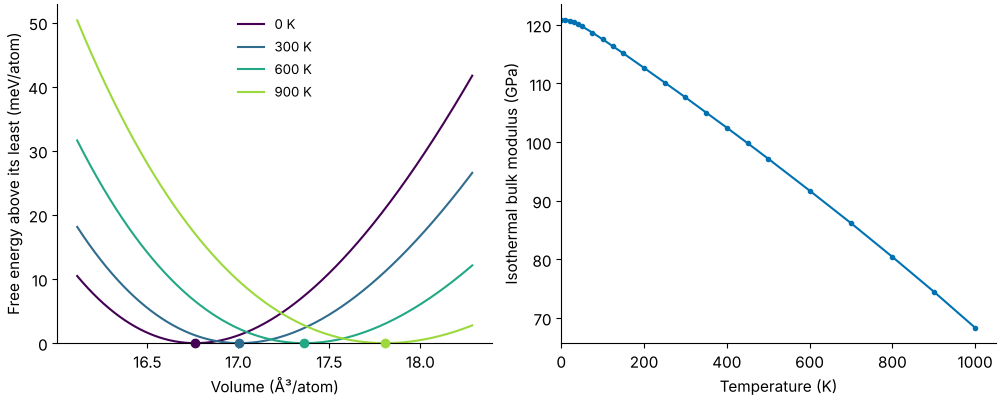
The fitted quasi-harmonic free energy of ordering F2-166 against volume, each curve measured from its own lowest value, with a dot on each minimum that lies inside the range (left). The bulk modulus is the curvature at the minimum (right).

#### Error bars

The first-order calculation was repeated with a supercell of 1080 atoms, a mesh of 6×4×4 and strains of ±1.0%. Its lowest mode is 0.21 THz. At 300 K the two runs give the following.

| Run | α along a (10⁻⁶/K) | along b | along c | α volume | γ = αBV/Cv | Static B (GPa) | Cp (J/(K mol of atoms)) | Entropy (J/(K mol of atoms)) |
| --- | --- | --- | --- | --- | --- | --- | --- | --- |
| Main | 16.02 | 22.51 | 17.32 | 54.63 | 2.77 | 122.52 | 25.42 | 45.83 |
| Repeated | 15.78 | 22.65 | 17.34 | 54.53 | 2.77 | 122.60 | 25.42 | 45.83 |

The fit over volume was repeated without an outer volume.

| Fit | B (GPa) | α volume (10⁻⁶/K) |
| --- | --- | --- |
| All volumes | 107.63 | 62.84 |
| Without the smallest | 108.19 | 62.75 |
| Without the largest | 106.86 | 63.55 |

| Value | Source | Arithmetic | Change |
| --- | --- | --- | --- |
| Volume expansion, first order (10⁻⁶/K) | supercell, mesh and strain | 54.53 − 54.63 | −0.10 |
| Volume expansion, first order (10⁻⁶/K) | the two theories | 62.84 − 54.63 | 8.21 |
| Volume expansion, quasi-harmonic over volume (10⁻⁶/K) | the two theories | 54.63 − 62.84 | −8.21 |
| Volume expansion, quasi-harmonic over volume (10⁻⁶/K) | the fit's range | 63.55 − 62.84 | 0.71 |
| Grüneisen parameter, αBV/Cv | supercell, mesh and strain | 2.77 − 2.77 | 0.00 |
| Grüneisen parameter, αBV/Cv | the two theories | 8.21 × 0.0507, which is BV/Cv in 10⁶ K | 0.42 |
| Cp (J/(K mol of atoms)) | supercell, mesh and strain | 25.42 − 25.42 | 0.00 |
| Cp (J/(K mol of atoms)) | the expansion's bar | 2 × 8.21/54.63 × 1.13, which is Cp − Cv | 0.34 |
| Vibrational entropy (J/(K mol of atoms)) | supercell, mesh and strain | 45.83 − 45.83 | 0.00 |
| Static bulk modulus (GPa) | supercell, mesh and strain | 122.60 − 122.52 | 0.08 |
| Bulk modulus, quasi-harmonic over volume (GPa) | the fit's range | 106.86 − 107.63 | −0.77 |

A value's bar is the root of the sum of the squares of its changes, and at least one in the last place that is printed.

### Ordering F2-1

The ordering (P1, 60 atoms) was taken from DFT and relaxed again in the learned potential, since phonons need a structure at rest in the forces that are used. Its volume went from 17.107 to 16.691 Å³ per atom, a change of −2.4%, and the furthest that an atom moved within the cell was 0.075 Å. The conventional cell is then a = 9.708, b = 10.333 and c = 10.575 Å, with α = 84.4°, β = 74.4° and γ = 79.0°.

The force constants come from moving each of the 60 atoms of the primitive cell by ±0.02 Å along three axes, in a supercell of 2700 atoms whose shortest repeat is 37.0 Å. On a mesh of 6×6×6 wave vectors, which avoids Γ, the frequencies reach 7.58 THz and average 3.15 THz. The lowest is 0.13 THz, so none is imaginary.

The mesh's modes are spread as follows, per atom of the crystal. Each mode is divided among the elements by their shares of its kinetic energy.

| Frequency (THz) | All | Na | Zn | Ag | Au | Hg | Tl |
| --- | --- | --- | --- | --- | --- | --- | --- |
| 0.00 to 0.25 | 0.0012 | 0.0000 | 0.0001 | 0.0000 | 0.0009 | 0.0001 | 0.0001 |
| 0.25 to 0.51 | 0.0079 | 0.0001 | 0.0006 | 0.0003 | 0.0060 | 0.0005 | 0.0004 |
| 0.51 to 0.76 | 0.0238 | 0.0002 | 0.0018 | 0.0008 | 0.0182 | 0.0016 | 0.0012 |
| 0.76 to 1.01 | 0.0488 | 0.0004 | 0.0033 | 0.0015 | 0.0375 | 0.0034 | 0.0026 |
| 1.01 to 1.26 | 0.0980 | 0.0006 | 0.0067 | 0.0028 | 0.0758 | 0.0069 | 0.0052 |
| 1.26 to 1.52 | 0.1838 | 0.0009 | 0.0111 | 0.0048 | 0.1447 | 0.0128 | 0.0094 |
| 1.52 to 1.77 | 0.2761 | 0.0010 | 0.0120 | 0.0058 | 0.2263 | 0.0185 | 0.0125 |
| 1.77 to 2.02 | 0.2937 | 0.0010 | 0.0093 | 0.0073 | 0.2443 | 0.0199 | 0.0119 |
| 2.02 to 2.27 | 0.2355 | 0.0009 | 0.0096 | 0.0076 | 0.1831 | 0.0223 | 0.0120 |
| 2.27 to 2.53 | 0.2045 | 0.0009 | 0.0126 | 0.0085 | 0.1580 | 0.0144 | 0.0101 |
| 2.53 to 2.78 | 0.1873 | 0.0011 | 0.0155 | 0.0078 | 0.1493 | 0.0072 | 0.0065 |
| 2.78 to 3.03 | 0.1377 | 0.0008 | 0.0114 | 0.0075 | 0.1085 | 0.0049 | 0.0045 |
| 3.03 to 3.29 | 0.1386 | 0.0007 | 0.0148 | 0.0092 | 0.1026 | 0.0064 | 0.0049 |
| 3.29 to 3.54 | 0.1421 | 0.0006 | 0.0184 | 0.0111 | 0.0941 | 0.0103 | 0.0077 |
| 3.54 to 3.79 | 0.0965 | 0.0004 | 0.0142 | 0.0111 | 0.0596 | 0.0062 | 0.0049 |
| 3.79 to 4.04 | 0.1052 | 0.0002 | 0.0350 | 0.0230 | 0.0396 | 0.0045 | 0.0029 |
| 4.04 to 4.30 | 0.0846 | 0.0001 | 0.0285 | 0.0259 | 0.0218 | 0.0072 | 0.0011 |
| 4.30 to 4.55 | 0.0887 | 0.0001 | 0.0533 | 0.0070 | 0.0272 | 0.0009 | 0.0003 |
| 4.55 to 4.80 | 0.1017 | 0.0001 | 0.0701 | 0.0039 | 0.0270 | 0.0004 | 0.0002 |
| 4.80 to 5.05 | 0.1225 | 0.0001 | 0.0943 | 0.0017 | 0.0259 | 0.0002 | 0.0002 |
| 5.05 to 5.31 | 0.1221 | 0.0002 | 0.0969 | 0.0009 | 0.0238 | 0.0002 | 0.0001 |
| 5.31 to 5.56 | 0.0980 | 0.0001 | 0.0787 | 0.0006 | 0.0185 | 0.0001 | 0.0000 |
| 5.56 to 5.81 | 0.0019 | 0.0000 | 0.0015 | 0.0000 | 0.0003 | 0.0000 | 0.0000 |
| 6.32 to 6.57 | 0.0005 | 0.0004 | 0.0000 | 0.0000 | 0.0000 | 0.0000 | 0.0000 |
| 6.57 to 6.82 | 0.0662 | 0.0621 | 0.0002 | 0.0005 | 0.0032 | 0.0001 | 0.0001 |
| 6.82 to 7.08 | 0.0167 | 0.0159 | 0.0000 | 0.0000 | 0.0007 | 0.0000 | 0.0000 |
| 7.08 to 7.33 | 0.0500 | 0.0476 | 0.0000 | 0.0000 | 0.0016 | 0.0007 | 0.0000 |
| 7.33 to 7.58 | 0.0667 | 0.0634 | 0.0000 | 0.0001 | 0.0015 | 0.0004 | 0.0013 |

#### Heat capacity and entropy

With x = hν/kT, a mode adds k·x²eˣ/(eˣ − 1)² to the heat capacity, k[x/(eˣ − 1) − ln(1 − e⁻ˣ)] to the entropy, and hν/2 + kT ln(1 − e⁻ˣ) to the free energy. These are averaged over the mesh, and given per atom. The mean square frequency is 12.60 THz², which corresponds to a Debye temperature of (h/k)·√(5⟨ν²⟩/3) = 220 K.

| T (K) | Free energy (meV) | Energy (meV) | Entropy (k) | Cv (k) | Cv (J/(g K)) |
| --- | --- | --- | --- | --- | --- |
| 0 | 19.53 | 19.53 | 0.0000 | 0.0000 | 0.0000 |
| 30 | 19.21 | 20.31 | 0.4259 | 0.8929 | 0.0479 |
| 40 | 18.71 | 21.26 | 0.7392 | 1.2910 | 0.0692 |
| 50 | 17.93 | 22.51 | 1.0630 | 1.6112 | 0.0864 |
| 75 | 14.80 | 26.61 | 1.8278 | 2.1435 | 0.1150 |
| 100 | 10.13 | 31.58 | 2.4887 | 2.4379 | 0.1308 |
| 125 | 4.15 | 37.03 | 3.0527 | 2.6092 | 0.1399 |
| 150 | −2.96 | 42.77 | 3.5385 | 2.7151 | 0.1456 |
| 200 | −20.00 | 54.75 | 4.3376 | 2.8312 | 0.1518 |
| 250 | −40.11 | 67.09 | 4.9763 | 2.8892 | 0.1550 |
| 300 | −62.73 | 79.62 | 5.5062 | 2.9220 | 0.1567 |
| 350 | −87.45 | 92.25 | 5.9583 | 2.9422 | 0.1578 |
| 400 | −113.99 | 104.96 | 6.3521 | 2.9555 | 0.1585 |
| 450 | −142.13 | 117.72 | 6.7008 | 2.9647 | 0.1590 |
| 500 | −171.68 | 130.51 | 7.0135 | 2.9713 | 0.1594 |
| 600 | −234.53 | 156.15 | 7.5561 | 2.9800 | 0.1598 |
| 700 | −301.67 | 181.86 | 8.0159 | 2.9853 | 0.1601 |
| 800 | −372.50 | 207.60 | 8.4147 | 2.9887 | 0.1603 |
| 900 | −446.56 | 233.36 | 8.7669 | 2.9911 | 0.1604 |
| 1000 | −523.49 | 259.14 | 9.0821 | 2.9928 | 0.1605 |

#### Stiffness

The cell was strained by ±0.6% in each of the six Voigt directions, with shears as engineering strains, and its atoms were relaxed each time. x, y and z are the Cartesian axes in which the conventional cell's unit vectors are a = (1.000, 0.006, 0.001), b = (0.185, 0.983, −0.005), c = (0.268, 0.054, 0.962). Stresses are in GPa, and positive in tension.

| Strain | xx | yy | zz | yz | xz | xy | Energy (meV/atom) | Largest shift (Å) |
| --- | --- | --- | --- | --- | --- | --- | --- | --- |
| +xx | 0.980 | 0.575 | 0.557 | 0.049 | 0.068 | −0.040 | 0.311 | 0.011 |
| −xx | −1.046 | −0.605 | −0.586 | −0.058 | −0.071 | 0.043 | 0.325 | 0.010 |
| +yy | 0.578 | 0.982 | 0.639 | −0.001 | 0.013 | 0.064 | 0.312 | 0.008 |
| −yy | −0.602 | −1.053 | −0.671 | 0.006 | −0.011 | −0.076 | 0.327 | 0.007 |
| +zz | 0.559 | 0.639 | 0.953 | 0.006 | −0.054 | −0.017 | 0.303 | 0.012 |
| −zz | −0.584 | −0.670 | −1.019 | −0.001 | 0.066 | 0.018 | 0.316 | 0.011 |
| +yz | 0.051 | −0.010 | −0.001 | 0.224 | −0.020 | 0.009 | 0.072 | 0.004 |
| −yz | −0.056 | −0.003 | −0.008 | −0.232 | 0.019 | −0.008 | 0.074 | 0.004 |
| +xz | 0.064 | 0.009 | −0.063 | −0.018 | 0.146 | 0.054 | 0.047 | 0.005 |
| −xz | −0.075 | −0.015 | 0.057 | 0.021 | −0.147 | −0.052 | 0.048 | 0.005 |
| +xy | −0.048 | 0.067 | −0.021 | 0.010 | 0.052 | 0.153 | 0.050 | 0.006 |
| −xy | 0.035 | −0.072 | 0.015 | −0.008 | −0.054 | −0.153 | 0.049 | 0.006 |

Each column of the stiffness is the difference between two such stresses over 0.012. So C₁₁ = (0.980 − (−1.046))/0.012 = 168.8 GPa. Making the matrix symmetric and giving it the relaxed structure's symmetry changes no entry by more than 0.1 GPa.

| C (GPa) | xx | yy | zz | yz | xz | xy |
| --- | --- | --- | --- | --- | --- | --- |
| xx | 168.8 | 98.3 | 95.3 | 9.0 | 11.6 | −6.9 |
| yy | 98.3 | 169.6 | 109.1 | −0.6 | 2.0 | 11.7 |
| zz | 95.3 | 109.1 | 164.4 | 0.6 | −10.0 | −3.0 |
| yz | 9.0 | −0.6 | 0.6 | 38.0 | −3.2 | 1.4 |
| xz | 11.6 | 2.0 | −10.0 | −3.2 | 24.4 | 8.8 |
| xy | −6.9 | 11.7 | −3.0 | 1.4 | 8.8 | 25.5 |

Its least eigenvalue is 11.3 GPa, so it resists every strain. Its inverse is the compliance S, and one over the sum of S's upper left nine entries is the static bulk modulus under even pressure, 122.5 GPa.

#### Grüneisen parameters

The force constants were calculated again in each of the twelve strained cells. A mode with eigenvector e and angular frequency ω then has γᵢ = −⟨e|∂D/∂εᵢ|e⟩/(2ω²) = −∂ln ω/∂εᵢ, where D is the dynamical matrix, and its volume parameter is the mean of γ along x, y and z. The optical modes at Γ are these. Modes within 0.005 THz share their mean. No separate long-range electric term is added to the phonons, so the splitting of longitudinal from transverse optical modes is missing at Γ and rough near it.

| Mode | THz | Mostly | γ xx | γ yy | γ zz | γ volume |
| --- | --- | --- | --- | --- | --- | --- |
| 4 | 1.01 | Au 75% | 4.35 | 2.81 | 5.04 | 4.07 |
| 5 | 1.03 | Au 77% | 2.48 | 2.22 | 6.42 | 3.71 |
| 6 | 1.06 | Au 81% | 5.33 | 2.51 | 3.98 | 3.94 |
| 7 | 1.07 | Au 74% | 5.33 | 2.51 | 3.98 | 3.94 |
| 8 | 1.18 | Au 76% | 2.66 | 4.27 | 3.58 | 3.50 |
| 9 | 1.18 | Au 76% | 2.66 | 4.27 | 3.58 | 3.50 |
| 10 | 1.23 | Au 80% | 2.71 | 3.67 | 3.78 | 3.39 |
| 11 | 1.25 | Au 80% | 3.85 | 3.25 | 3.14 | 3.41 |
| 12 | 1.30 | Au 81% | 4.21 | 3.51 | 4.19 | 3.97 |
| 13 | 1.31 | Au 73% | 4.33 | 3.44 | 3.09 | 3.62 |
| 14 | 1.32 | Au 76% | 4.06 | 3.26 | 3.71 | 3.68 |
| 15 | 1.35 | Au 78% | 2.94 | 2.33 | 3.37 | 2.88 |
| 16 | 1.36 | Au 73% | 4.05 | 3.34 | 3.17 | 3.52 |
| 17 | 1.40 | Au 72% | 2.74 | 3.60 | 3.27 | 3.21 |
| 18 | 1.41 | Au 81% | 1.88 | 3.46 | 2.30 | 2.55 |
| 19 | 1.42 | Au 84% | 1.01 | 3.17 | 2.46 | 2.21 |
| 20 | 1.44 | Au 77% | 3.37 | 3.07 | 2.69 | 3.04 |
| 21 | 1.45 | Au 84% | 3.78 | 3.48 | 3.36 | 3.54 |
| 22 | 1.47 | Au 80% | 2.51 | 3.35 | 3.38 | 3.08 |
| 23 | 1.51 | Au 78% | 3.56 | 2.74 | 2.62 | 2.97 |
| 24 | 1.52 | Au 76% | 3.01 | 2.69 | 3.14 | 2.95 |
| 25 | 1.54 | Au 75% | 2.77 | 2.41 | 2.23 | 2.47 |
| 26 | 1.55 | Au 82% | 2.41 | 2.50 | 2.35 | 2.42 |
| 27 | 1.60 | Au 87% | 4.15 | 2.49 | 3.43 | 3.35 |
| 28 | 1.61 | Au 80% | 3.84 | 2.13 | 3.42 | 3.13 |
| 29 | 1.62 | Au 72% | 3.45 | 2.72 | 3.60 | 3.26 |
| 30 | 1.62 | Au 83% | 3.86 | 2.43 | 3.61 | 3.30 |
| 31 | 1.64 | Au 86% | 3.66 | 3.26 | 3.23 | 3.39 |
| 32 | 1.66 | Au 85% | 3.32 | 3.20 | 3.38 | 3.30 |
| 33 | 1.67 | Au 74% | 3.33 | 2.56 | 4.51 | 3.47 |
| 34 | 1.69 | Au 90% | 3.24 | 3.40 | 3.08 | 3.24 |
| 35 | 1.69 | Au 82% | 3.15 | 3.77 | 3.37 | 3.43 |
| 36 | 1.71 | Au 91% | 2.78 | 3.42 | 2.86 | 3.02 |
| 37 | 1.73 | Au 86% | 3.09 | 3.90 | 2.68 | 3.22 |
| 38 | 1.75 | Au 74% | 4.12 | 2.78 | 3.26 | 3.39 |
| 39 | 1.77 | Au 90% | 2.78 | 2.93 | 3.13 | 2.94 |
| 40 | 1.77 | Au 83% | 2.78 | 2.93 | 3.13 | 2.94 |
| 41 | 1.79 | Au 90% | 2.62 | 3.12 | 2.60 | 2.78 |
| 42 | 1.81 | Au 83% | 3.37 | 2.97 | 2.65 | 3.00 |
| 43 | 1.81 | Au 84% | 3.37 | 2.97 | 2.65 | 3.00 |
| 44 | 1.83 | Au 89% | 3.38 | 3.17 | 2.99 | 3.18 |
| 45 | 1.84 | Au 88% | 2.76 | 3.38 | 2.65 | 2.93 |
| 46 | 1.85 | Au 93% | 2.81 | 2.66 | 2.13 | 2.54 |
| 47 | 1.86 | Au 87% | 3.19 | 3.11 | 2.79 | 3.03 |
| 48 | 1.87 | Au 84% | 3.20 | 3.17 | 2.66 | 3.01 |
| 49 | 1.89 | Au 89% | 2.46 | 3.52 | 2.47 | 2.82 |
| 50 | 1.90 | Au 84% | 3.05 | 3.50 | 2.69 | 3.08 |
| 51 | 1.91 | Au 86% | 3.27 | 2.69 | 2.50 | 2.82 |
| 52 | 1.92 | Au 87% | 3.27 | 2.69 | 2.50 | 2.82 |
| 53 | 1.93 | Au 84% | 2.61 | 3.23 | 2.58 | 2.81 |
| 54 | 1.96 | Au 86% | 2.84 | 2.71 | 2.36 | 2.64 |
| 55 | 1.96 | Au 79% | 2.73 | 3.27 | 2.65 | 2.88 |
| 56 | 1.98 | Au 82% | 2.73 | 2.99 | 3.27 | 3.00 |
| 57 | 2.01 | Au 62% | 2.61 | 3.33 | 3.23 | 3.06 |
| 58 | 2.04 | Au 75% | 2.30 | 3.19 | 3.38 | 2.96 |
| 59 | 2.07 | Au 75% | 3.03 | 3.29 | 3.23 | 3.18 |
| 60 | 2.08 | Au 72% | 2.46 | 3.27 | 2.81 | 2.85 |
| 61 | 2.10 | Au 71% | 2.82 | 2.82 | 3.09 | 2.91 |
| 62 | 2.14 | Au 74% | 4.25 | 2.90 | 2.76 | 3.30 |
| 63 | 2.17 | Au 75% | 2.63 | 3.82 | 3.60 | 3.35 |
| 64 | 2.19 | Au 76% | 2.79 | 3.48 | 3.14 | 3.14 |
| 65 | 2.21 | Au 80% | 3.46 | 3.42 | 3.08 | 3.32 |
| 66 | 2.22 | Au 54% | 2.93 | 2.74 | 3.74 | 3.13 |
| 67 | 2.24 | Au 81% | 2.87 | 2.85 | 2.89 | 2.87 |
| 68 | 2.26 | Au 76% | 2.40 | 3.74 | 3.50 | 3.21 |
| 69 | 2.27 | Au 77% | 3.36 | 3.51 | 3.09 | 3.32 |
| 70 | 2.30 | Au 69% | 2.81 | 3.20 | 3.04 | 3.02 |
| 71 | 2.30 | Au 82% | 3.71 | 3.09 | 2.76 | 3.19 |
| 72 | 2.31 | Au 75% | 2.96 | 3.45 | 3.43 | 3.28 |
| 73 | 2.34 | Au 79% | 2.48 | 3.30 | 3.23 | 3.00 |
| 74 | 2.37 | Au 82% | 2.49 | 3.44 | 3.36 | 3.10 |
| 75 | 2.38 | Au 75% | 2.49 | 3.44 | 3.36 | 3.10 |
| 76 | 2.39 | Au 67% | 2.40 | 3.85 | 3.07 | 3.11 |
| 77 | 2.43 | Au 85% | 2.91 | 3.89 | 2.57 | 3.12 |
| 78 | 2.44 | Au 73% | 2.79 | 3.18 | 3.35 | 3.11 |
| 79 | 2.46 | Au 83% | 2.77 | 3.60 | 3.15 | 3.17 |
| 80 | 2.49 | Au 83% | 2.77 | 3.37 | 2.61 | 2.92 |
| 81 | 2.52 | Au 92% | 2.59 | 2.67 | 3.38 | 2.88 |
| 82 | 2.56 | Au 74% | 2.67 | 3.24 | 3.20 | 3.03 |
| 83 | 2.58 | Au 78% | 2.93 | 3.37 | 2.88 | 3.06 |
| 84 | 2.60 | Au 80% | 2.80 | 3.02 | 3.34 | 3.05 |
| 85 | 2.62 | Au 85% | 1.91 | 3.67 | 3.49 | 3.02 |
| 86 | 2.63 | Au 80% | 2.75 | 3.03 | 3.15 | 2.98 |
| 87 | 2.64 | Au 80% | 2.57 | 3.14 | 3.13 | 2.95 |
| 88 | 2.66 | Au 84% | 2.01 | 3.04 | 3.45 | 2.83 |
| 89 | 2.66 | Au 85% | 2.56 | 3.35 | 3.05 | 2.99 |
| 90 | 2.68 | Au 87% | 2.75 | 2.83 | 3.37 | 2.99 |
| 91 | 2.69 | Au 80% | 2.67 | 2.76 | 3.08 | 2.84 |
| 92 | 2.70 | Au 84% | 2.68 | 3.19 | 2.86 | 2.91 |
| 93 | 2.71 | Au 80% | 2.72 | 2.72 | 3.01 | 2.82 |
| 94 | 2.78 | Au 76% | 2.90 | 2.86 | 3.08 | 2.95 |
| 95 | 2.82 | Au 78% | 3.63 | 2.72 | 2.46 | 2.94 |
| 96 | 2.84 | Au 84% | 2.38 | 2.80 | 3.19 | 2.79 |
| 97 | 2.87 | Au 79% | 3.05 | 3.19 | 2.45 | 2.89 |
| 98 | 2.91 | Au 77% | 2.98 | 2.58 | 2.94 | 2.83 |
| 99 | 2.96 | Au 79% | 3.25 | 3.06 | 2.41 | 2.91 |
| 100 | 2.99 | Au 77% | 3.46 | 2.82 | 2.34 | 2.87 |
| 101 | 3.01 | Au 79% | 3.04 | 3.00 | 2.75 | 2.93 |
| 102 | 3.05 | Au 80% | 2.80 | 2.96 | 2.80 | 2.85 |
| 103 | 3.07 | Au 77% | 2.88 | 3.13 | 3.04 | 3.01 |
| 104 | 3.08 | Au 75% | 2.60 | 3.21 | 2.91 | 2.91 |
| 105 | 3.13 | Au 80% | 2.70 | 3.11 | 2.84 | 2.88 |
| 106 | 3.16 | Au 78% | 2.91 | 2.66 | 2.97 | 2.85 |
| 107 | 3.18 | Au 76% | 2.79 | 2.85 | 2.85 | 2.83 |
| 108 | 3.18 | Au 71% | 2.79 | 2.85 | 2.85 | 2.83 |
| 109 | 3.24 | Au 72% | 2.55 | 2.91 | 2.96 | 2.81 |
| 110 | 3.25 | Au 58% | 2.55 | 2.91 | 2.96 | 2.81 |
| 111 | 3.27 | Au 75% | 2.41 | 2.89 | 2.89 | 2.73 |
| 112 | 3.34 | Au 74% | 2.76 | 2.70 | 2.82 | 2.76 |
| 113 | 3.34 | Au 59% | 2.30 | 2.77 | 2.91 | 2.66 |
| 114 | 3.38 | Au 72% | 3.01 | 3.17 | 2.64 | 2.94 |
| 115 | 3.40 | Au 73% | 2.29 | 3.02 | 2.90 | 2.74 |
| 116 | 3.42 | Au 68% | 2.20 | 3.29 | 3.03 | 2.84 |
| 117 | 3.47 | Au 69% | 2.50 | 2.47 | 2.89 | 2.62 |
| 118 | 3.48 | Au 60% | 2.40 | 2.78 | 2.80 | 2.66 |
| 119 | 3.51 | Au 63% | 2.49 | 2.81 | 2.90 | 2.73 |
| 120 | 3.56 | Au 66% | 2.40 | 2.81 | 2.62 | 2.61 |
| 121 | 3.58 | Au 53% | 2.76 | 2.47 | 2.58 | 2.60 |
| 122 | 3.65 | Au 58% | 2.57 | 2.82 | 2.81 | 2.73 |
| 123 | 3.68 | Au 61% | 2.86 | 2.71 | 2.45 | 2.68 |
| 124 | 3.75 | Au 63% | 2.98 | 2.71 | 2.31 | 2.67 |
| 125 | 3.78 | Au 58% | 2.74 | 2.74 | 2.25 | 2.58 |
| 126 | 3.81 | Zn 56% | 2.60 | 2.11 | 2.08 | 2.26 |
| 127 | 3.82 | Zn 40% | 2.52 | 2.73 | 2.20 | 2.49 |
| 128 | 3.87 | Zn 43% | 2.43 | 2.56 | 2.30 | 2.43 |
| 129 | 3.90 | Zn 59% | 2.51 | 1.71 | 2.62 | 2.28 |
| 130 | 3.96 | Au 41% | 3.47 | 2.32 | 2.51 | 2.77 |
| 131 | 3.99 | Ag 43% | 2.67 | 2.52 | 2.66 | 2.61 |
| 132 | 4.14 | Ag 41% | 2.60 | 3.17 | 2.07 | 2.61 |
| 133 | 4.23 | Zn 35% | 2.23 | 2.75 | 2.29 | 2.42 |
| 134 | 4.24 | Ag 43% | 2.56 | 2.47 | 2.41 | 2.48 |
| 135 | 4.27 | Zn 56% | 2.54 | 2.80 | 1.93 | 2.42 |
| 136 | 4.30 | Zn 69% | 2.32 | 2.36 | 1.76 | 2.15 |
| 137 | 4.31 | Zn 52% | 2.25 | 2.49 | 2.23 | 2.32 |
| 138 | 4.33 | Zn 63% | 2.28 | 2.60 | 1.82 | 2.24 |
| 139 | 4.41 | Zn 61% | 2.50 | 2.12 | 1.97 | 2.20 |
| 140 | 4.42 | Zn 64% | 2.50 | 2.12 | 1.97 | 2.20 |
| 141 | 4.43 | Zn 55% | 2.19 | 2.19 | 2.30 | 2.23 |
| 142 | 4.54 | Zn 69% | 2.31 | 2.68 | 1.57 | 2.19 |
| 143 | 4.57 | Zn 67% | 2.19 | 2.50 | 1.62 | 2.10 |
| 144 | 4.59 | Zn 63% | 2.23 | 2.21 | 2.08 | 2.17 |
| 145 | 4.70 | Zn 59% | 2.38 | 3.18 | 1.64 | 2.40 |
| 146 | 4.72 | Zn 71% | 2.33 | 3.10 | 1.36 | 2.26 |
| 147 | 4.74 | Zn 70% | 2.31 | 2.77 | 1.61 | 2.23 |
| 148 | 4.84 | Zn 77% | 2.17 | 3.08 | 1.11 | 2.12 |
| 149 | 4.85 | Zn 75% | 2.15 | 2.90 | 1.26 | 2.10 |
| 150 | 4.92 | Zn 75% | 2.24 | 1.95 | 2.80 | 2.33 |
| 151 | 4.96 | Zn 78% | 2.10 | 1.89 | 2.41 | 2.13 |
| 152 | 4.99 | Zn 75% | 2.08 | 2.23 | 1.98 | 2.10 |
| 153 | 5.00 | Zn 82% | 2.62 | 1.78 | 1.79 | 2.06 |
| 154 | 5.04 | Zn 79% | 1.61 | 2.01 | 2.71 | 2.11 |
| 155 | 5.05 | Zn 79% | 1.92 | 2.20 | 2.25 | 2.12 |
| 156 | 5.07 | Zn 80% | 3.36 | 1.49 | 1.26 | 2.04 |
| 157 | 5.09 | Zn 79% | 3.34 | 1.52 | 1.38 | 2.08 |
| 158 | 5.13 | Zn 78% | 1.69 | 2.04 | 2.59 | 2.11 |
| 159 | 5.18 | Zn 77% | 2.00 | 1.97 | 2.53 | 2.16 |
| 160 | 5.22 | Zn 78% | 2.87 | 1.64 | 1.61 | 2.04 |
| 161 | 5.24 | Zn 81% | 2.23 | 1.90 | 2.09 | 2.07 |
| 162 | 5.31 | Zn 82% | 2.02 | 1.70 | 2.24 | 1.99 |
| 163 | 5.33 | Zn 80% | 2.13 | 1.46 | 2.22 | 1.94 |
| 164 | 5.34 | Zn 79% | 2.19 | 1.65 | 2.17 | 2.00 |
| 165 | 5.38 | Zn 79% | 2.26 | 1.90 | 1.93 | 2.03 |
| 166 | 5.42 | Zn 81% | 1.60 | 1.75 | 2.26 | 1.87 |
| 167 | 5.45 | Zn 80% | 2.29 | 1.55 | 1.98 | 1.94 |
| 168 | 5.57 | Zn 80% | 2.03 | 1.74 | 1.67 | 1.81 |
| 169 | 6.57 | Na 94% | 2.50 | 1.82 | 3.45 | 2.59 |
| 170 | 6.74 | Na 92% | 2.88 | 1.62 | 2.27 | 2.26 |
| 171 | 6.79 | Na 95% | 2.93 | 1.57 | 2.20 | 2.23 |
| 172 | 6.81 | Na 94% | 3.10 | 1.56 | 2.17 | 2.28 |
| 173 | 7.06 | Na 95% | 1.90 | 2.87 | 2.05 | 2.27 |
| 174 | 7.11 | Na 96% | 1.70 | 1.87 | 2.09 | 1.89 |
| 175 | 7.15 | Na 95% | 1.72 | 2.17 | 2.05 | 1.98 |
| 176 | 7.18 | Na 94% | 1.53 | 1.89 | 2.16 | 1.86 |
| 177 | 7.35 | Na 95% | 1.52 | 2.53 | 1.97 | 2.01 |
| 178 | 7.52 | Na 95% | 1.71 | 2.45 | 2.04 | 2.07 |
| 179 | 7.54 | Na 95% | 1.60 | 2.60 | 2.02 | 2.07 |
| 180 | 7.58 | Na 95% | 2.45 | 1.89 | 1.88 | 2.07 |

Over the whole mesh, with the branches numbered by frequency at each wave vector:

| Branch | Range (THz) | Mean γ | Its standard deviation | Heat capacity at 300 K (k) | Mostly |
| --- | --- | --- | --- | --- | --- |
| 1 | 0.13 to 0.82 | 3.23 | 0.42 | 0.999 | Au 76% |
| 2 | 0.19 to 0.93 | 3.42 | 0.30 | 0.999 | Au 77% |
| 3 | 0.41 to 0.99 | 3.44 | 0.40 | 0.999 | Au 77% |
| 4 | 0.79 to 1.04 | 3.51 | 0.45 | 0.998 | Au 77% |
| 5 | 0.85 to 1.09 | 3.63 | 0.46 | 0.998 | Au 76% |
| 6 | 0.92 to 1.15 | 3.55 | 0.45 | 0.998 | Au 77% |
| 7 | 0.97 to 1.21 | 3.41 | 0.39 | 0.997 | Au 76% |
| 8 | 1.00 to 1.23 | 3.43 | 0.31 | 0.997 | Au 78% |
| 9 | 1.11 to 1.26 | 3.37 | 0.37 | 0.997 | Au 78% |
| 10 | 1.13 to 1.29 | 3.34 | 0.31 | 0.997 | Au 78% |
| 11 | 1.20 to 1.33 | 3.34 | 0.35 | 0.997 | Au 78% |
| 12 | 1.23 to 1.35 | 3.38 | 0.29 | 0.996 | Au 78% |
| 13 | 1.26 to 1.37 | 3.33 | 0.30 | 0.996 | Au 78% |
| 14 | 1.28 to 1.40 | 3.30 | 0.28 | 0.996 | Au 78% |
| 15 | 1.31 to 1.41 | 3.30 | 0.27 | 0.996 | Au 78% |
| 16 | 1.34 to 1.43 | 3.25 | 0.23 | 0.996 | Au 78% |
| 17 | 1.37 to 1.45 | 3.24 | 0.24 | 0.996 | Au 78% |
| 18 | 1.39 to 1.50 | 3.17 | 0.24 | 0.996 | Au 78% |
| 19 | 1.41 to 1.50 | 3.15 | 0.27 | 0.996 | Au 79% |
| 20 | 1.43 to 1.52 | 3.12 | 0.19 | 0.995 | Au 80% |
| 21 | 1.45 to 1.54 | 3.05 | 0.22 | 0.995 | Au 81% |
| 22 | 1.46 to 1.56 | 3.06 | 0.23 | 0.995 | Au 81% |
| 23 | 1.49 to 1.58 | 3.07 | 0.21 | 0.995 | Au 81% |
| 24 | 1.51 to 1.59 | 3.07 | 0.21 | 0.995 | Au 82% |
| 25 | 1.53 to 1.61 | 3.10 | 0.21 | 0.995 | Au 82% |
| 26 | 1.54 to 1.63 | 3.11 | 0.20 | 0.995 | Au 82% |
| 27 | 1.56 to 1.64 | 3.15 | 0.17 | 0.995 | Au 82% |
| 28 | 1.58 to 1.66 | 3.16 | 0.18 | 0.994 | Au 82% |
| 29 | 1.59 to 1.67 | 3.21 | 0.22 | 0.994 | Au 81% |
| 30 | 1.61 to 1.69 | 3.23 | 0.21 | 0.994 | Au 82% |
| 31 | 1.63 to 1.70 | 3.20 | 0.19 | 0.994 | Au 81% |
| 32 | 1.64 to 1.72 | 3.19 | 0.15 | 0.994 | Au 81% |
| 33 | 1.66 to 1.73 | 3.19 | 0.16 | 0.994 | Au 82% |
| 34 | 1.67 to 1.75 | 3.12 | 0.16 | 0.994 | Au 82% |
| 35 | 1.69 to 1.76 | 3.11 | 0.16 | 0.994 | Au 83% |
| 36 | 1.70 to 1.77 | 3.08 | 0.15 | 0.994 | Au 82% |
| 37 | 1.72 to 1.78 | 3.07 | 0.16 | 0.994 | Au 83% |
| 38 | 1.73 to 1.79 | 3.08 | 0.13 | 0.993 | Au 83% |
| 39 | 1.74 to 1.80 | 3.02 | 0.13 | 0.993 | Au 83% |
| 40 | 1.75 to 1.81 | 3.01 | 0.16 | 0.993 | Au 83% |
| 41 | 1.76 to 1.83 | 2.99 | 0.14 | 0.993 | Au 84% |
| 42 | 1.77 to 1.84 | 2.98 | 0.14 | 0.993 | Au 83% |
| 43 | 1.79 to 1.85 | 2.98 | 0.13 | 0.993 | Au 83% |
| 44 | 1.81 to 1.87 | 2.96 | 0.13 | 0.993 | Au 84% |
| 45 | 1.82 to 1.88 | 2.95 | 0.15 | 0.993 | Au 84% |
| 46 | 1.83 to 1.90 | 2.94 | 0.13 | 0.993 | Au 84% |
| 47 | 1.85 to 1.91 | 2.93 | 0.11 | 0.993 | Au 84% |
| 48 | 1.86 to 1.92 | 2.95 | 0.12 | 0.992 | Au 84% |
| 49 | 1.88 to 1.94 | 2.94 | 0.13 | 0.992 | Au 83% |
| 50 | 1.89 to 1.95 | 2.95 | 0.14 | 0.992 | Au 83% |
| 51 | 1.90 to 1.95 | 2.98 | 0.13 | 0.992 | Au 83% |
| 52 | 1.92 to 1.97 | 3.02 | 0.12 | 0.992 | Au 82% |
| 53 | 1.93 to 1.99 | 3.06 | 0.12 | 0.992 | Au 83% |
| 54 | 1.95 to 2.00 | 3.08 | 0.13 | 0.992 | Au 83% |
| 55 | 1.97 to 2.02 | 3.06 | 0.14 | 0.992 | Au 83% |
| 56 | 1.98 to 2.04 | 3.07 | 0.13 | 0.991 | Au 82% |
| 57 | 2.00 to 2.06 | 3.06 | 0.11 | 0.991 | Au 81% |
| 58 | 2.02 to 2.07 | 3.06 | 0.12 | 0.991 | Au 79% |
| 59 | 2.03 to 2.09 | 3.03 | 0.12 | 0.991 | Au 79% |
| 60 | 2.05 to 2.11 | 3.04 | 0.12 | 0.991 | Au 78% |
| 61 | 2.07 to 2.13 | 3.02 | 0.11 | 0.991 | Au 77% |
| 62 | 2.09 to 2.15 | 3.02 | 0.10 | 0.990 | Au 77% |
| 63 | 2.11 to 2.17 | 3.02 | 0.12 | 0.990 | Au 77% |
| 64 | 2.12 to 2.18 | 3.01 | 0.11 | 0.990 | Au 77% |
| 65 | 2.14 to 2.21 | 3.02 | 0.10 | 0.990 | Au 77% |
| 66 | 2.15 to 2.22 | 3.01 | 0.10 | 0.990 | Au 77% |
| 67 | 2.17 to 2.24 | 3.05 | 0.10 | 0.990 | Au 77% |
| 68 | 2.19 to 2.26 | 3.04 | 0.12 | 0.990 | Au 77% |
| 69 | 2.21 to 2.28 | 3.05 | 0.11 | 0.989 | Au 78% |
| 70 | 2.23 to 2.28 | 3.06 | 0.10 | 0.989 | Au 77% |
| 71 | 2.24 to 2.31 | 3.06 | 0.10 | 0.989 | Au 77% |
| 72 | 2.27 to 2.33 | 3.08 | 0.10 | 0.989 | Au 78% |
| 73 | 2.28 to 2.36 | 3.11 | 0.10 | 0.989 | Au 78% |
| 74 | 2.31 to 2.37 | 3.06 | 0.09 | 0.988 | Au 78% |
| 75 | 2.33 to 2.38 | 3.05 | 0.09 | 0.988 | Au 77% |
| 76 | 2.35 to 2.40 | 3.03 | 0.09 | 0.988 | Au 77% |
| 77 | 2.38 to 2.43 | 3.03 | 0.08 | 0.988 | Au 77% |
| 78 | 2.39 to 2.45 | 3.04 | 0.09 | 0.988 | Au 77% |
| 79 | 2.41 to 2.47 | 3.03 | 0.09 | 0.987 | Au 77% |
| 80 | 2.43 to 2.49 | 3.02 | 0.08 | 0.987 | Au 76% |
| 81 | 2.45 to 2.52 | 3.02 | 0.08 | 0.987 | Au 77% |
| 82 | 2.47 to 2.55 | 3.01 | 0.07 | 0.987 | Au 78% |
| 83 | 2.50 to 2.57 | 3.02 | 0.07 | 0.986 | Au 77% |
| 84 | 2.51 to 2.60 | 2.99 | 0.06 | 0.986 | Au 79% |
| 85 | 2.53 to 2.61 | 2.99 | 0.08 | 0.986 | Au 79% |
| 86 | 2.56 to 2.62 | 2.99 | 0.07 | 0.986 | Au 80% |
| 87 | 2.59 to 2.65 | 2.99 | 0.07 | 0.986 | Au 80% |
| 88 | 2.60 to 2.67 | 2.97 | 0.06 | 0.985 | Au 80% |
| 89 | 2.62 to 2.69 | 2.96 | 0.07 | 0.985 | Au 80% |
| 90 | 2.66 to 2.71 | 2.95 | 0.06 | 0.985 | Au 81% |
| 91 | 2.68 to 2.73 | 2.95 | 0.07 | 0.985 | Au 80% |
| 92 | 2.70 to 2.75 | 2.93 | 0.06 | 0.984 | Au 80% |
| 93 | 2.72 to 2.79 | 2.93 | 0.07 | 0.984 | Au 80% |
| 94 | 2.75 to 2.81 | 2.94 | 0.07 | 0.984 | Au 80% |
| 95 | 2.77 to 2.84 | 2.93 | 0.06 | 0.983 | Au 80% |
| 96 | 2.79 to 2.87 | 2.92 | 0.07 | 0.983 | Au 79% |
| 97 | 2.82 to 2.91 | 2.93 | 0.07 | 0.983 | Au 79% |
| 98 | 2.86 to 2.94 | 2.93 | 0.08 | 0.982 | Au 79% |
| 99 | 2.89 to 2.97 | 2.91 | 0.06 | 0.982 | Au 78% |
| 100 | 2.92 to 3.00 | 2.92 | 0.05 | 0.981 | Au 78% |
| 101 | 2.95 to 3.03 | 2.91 | 0.07 | 0.981 | Au 78% |
| 102 | 2.99 to 3.06 | 2.89 | 0.06 | 0.981 | Au 78% |
| 103 | 3.01 to 3.10 | 2.90 | 0.06 | 0.980 | Au 78% |
| 104 | 3.04 to 3.12 | 2.88 | 0.05 | 0.980 | Au 77% |
| 105 | 3.06 to 3.15 | 2.86 | 0.05 | 0.980 | Au 75% |
| 106 | 3.09 to 3.17 | 2.86 | 0.07 | 0.979 | Au 75% |
| 107 | 3.13 to 3.19 | 2.85 | 0.07 | 0.979 | Au 73% |
| 108 | 3.16 to 3.23 | 2.82 | 0.05 | 0.978 | Au 72% |
| 109 | 3.20 to 3.27 | 2.79 | 0.05 | 0.978 | Au 70% |
| 110 | 3.23 to 3.31 | 2.78 | 0.05 | 0.978 | Au 72% |
| 111 | 3.26 to 3.32 | 2.77 | 0.05 | 0.977 | Au 72% |
| 112 | 3.29 to 3.36 | 2.78 | 0.05 | 0.977 | Au 69% |
| 113 | 3.32 to 3.40 | 2.76 | 0.06 | 0.976 | Au 68% |
| 114 | 3.35 to 3.43 | 2.77 | 0.06 | 0.976 | Au 67% |
| 115 | 3.39 to 3.45 | 2.74 | 0.05 | 0.976 | Au 66% |
| 116 | 3.41 to 3.47 | 2.75 | 0.06 | 0.975 | Au 65% |
| 117 | 3.44 to 3.50 | 2.74 | 0.05 | 0.975 | Au 64% |
| 118 | 3.47 to 3.54 | 2.72 | 0.05 | 0.974 | Au 64% |
| 119 | 3.49 to 3.57 | 2.70 | 0.05 | 0.974 | Au 63% |
| 120 | 3.52 to 3.61 | 2.67 | 0.05 | 0.973 | Au 62% |
| 121 | 3.56 to 3.65 | 2.66 | 0.05 | 0.973 | Au 64% |
| 122 | 3.62 to 3.70 | 2.66 | 0.05 | 0.972 | Au 63% |
| 123 | 3.65 to 3.73 | 2.66 | 0.04 | 0.971 | Au 63% |
| 124 | 3.68 to 3.77 | 2.61 | 0.04 | 0.971 | Au 62% |
| 125 | 3.76 to 3.85 | 2.49 | 0.18 | 0.970 | Au 48% |
| 126 | 3.80 to 3.87 | 2.44 | 0.19 | 0.969 | Au 40% |
| 127 | 3.82 to 3.91 | 2.59 | 0.16 | 0.969 | Au 40% |
| 128 | 3.87 to 3.94 | 2.56 | 0.13 | 0.968 | Au 37% |
| 129 | 3.90 to 3.97 | 2.43 | 0.15 | 0.968 | Zn 40% |
| 130 | 3.93 to 4.00 | 2.55 | 0.12 | 0.967 | Au 36% |
| 131 | 3.98 to 4.08 | 2.53 | 0.22 | 0.966 | Au 38% |
| 132 | 4.03 to 4.15 | 2.39 | 0.15 | 0.965 | Zn 43% |
| 133 | 4.11 to 4.22 | 2.38 | 0.13 | 0.964 | Zn 39% |
| 134 | 4.16 to 4.25 | 2.42 | 0.11 | 0.963 | Zn 32% |
| 135 | 4.20 to 4.29 | 2.43 | 0.10 | 0.962 | Ag 33% |
| 136 | 4.25 to 4.33 | 2.43 | 0.09 | 0.962 | Zn 34% |
| 137 | 4.28 to 4.35 | 2.32 | 0.08 | 0.961 | Zn 57% |
| 138 | 4.33 to 4.42 | 2.30 | 0.08 | 0.960 | Zn 58% |
| 139 | 4.37 to 4.44 | 2.33 | 0.07 | 0.960 | Zn 52% |
| 140 | 4.42 to 4.53 | 2.22 | 0.10 | 0.959 | Zn 61% |
| 141 | 4.44 to 4.60 | 2.14 | 0.05 | 0.958 | Zn 69% |
| 142 | 4.51 to 4.61 | 2.16 | 0.03 | 0.957 | Zn 69% |
| 143 | 4.56 to 4.64 | 2.16 | 0.04 | 0.956 | Zn 68% |
| 144 | 4.58 to 4.69 | 2.21 | 0.09 | 0.955 | Zn 67% |
| 145 | 4.65 to 4.71 | 2.32 | 0.06 | 0.954 | Zn 67% |
| 146 | 4.67 to 4.72 | 2.23 | 0.04 | 0.954 | Zn 70% |
| 147 | 4.72 to 4.74 | 2.17 | 0.07 | 0.954 | Zn 71% |
| 148 | 4.75 to 4.87 | 2.09 | 0.03 | 0.952 | Zn 76% |
| 149 | 4.81 to 4.90 | 2.10 | 0.04 | 0.951 | Zn 76% |
| 150 | 4.84 to 4.93 | 2.15 | 0.10 | 0.951 | Zn 76% |
| 151 | 4.88 to 4.96 | 2.17 | 0.06 | 0.950 | Zn 77% |
| 152 | 4.92 to 4.98 | 2.16 | 0.07 | 0.949 | Zn 77% |
| 153 | 4.93 to 4.99 | 2.11 | 0.03 | 0.949 | Zn 77% |
| 154 | 4.98 to 5.04 | 2.12 | 0.03 | 0.948 | Zn 78% |
| 155 | 5.03 to 5.06 | 2.16 | 0.05 | 0.947 | Zn 79% |
| 156 | 5.07 to 5.13 | 2.12 | 0.06 | 0.946 | Zn 79% |
| 157 | 5.09 to 5.14 | 2.14 | 0.03 | 0.946 | Zn 78% |
| 158 | 5.13 to 5.18 | 2.10 | 0.03 | 0.945 | Zn 79% |
| 159 | 5.17 to 5.21 | 2.10 | 0.05 | 0.945 | Zn 79% |
| 160 | 5.21 to 5.25 | 2.04 | 0.02 | 0.944 | Zn 80% |
| 161 | 5.23 to 5.27 | 2.04 | 0.01 | 0.943 | Zn 80% |
| 162 | 5.28 to 5.31 | 1.99 | 0.01 | 0.942 | Zn 81% |
| 163 | 5.30 to 5.34 | 1.96 | 0.02 | 0.942 | Zn 80% |
| 164 | 5.34 to 5.36 | 2.00 | 0.01 | 0.941 | Zn 80% |
| 165 | 5.37 to 5.40 | 1.98 | 0.03 | 0.940 | Zn 80% |
| 166 | 5.40 to 5.43 | 1.92 | 0.03 | 0.940 | Zn 80% |
| 167 | 5.43 to 5.46 | 1.88 | 0.04 | 0.939 | Zn 80% |
| 168 | 5.53 to 5.56 | 1.82 | 0.01 | 0.937 | Zn 81% |
| 169 | 6.57 to 6.57 | 2.59 | 0.00 | 0.913 | Na 94% |
| 170 | 6.73 to 6.74 | 2.24 | 0.01 | 0.909 | Na 92% |
| 171 | 6.79 to 6.80 | 2.25 | 0.01 | 0.907 | Na 95% |
| 172 | 6.80 to 6.81 | 2.28 | 0.01 | 0.907 | Na 94% |
| 173 | 7.06 to 7.06 | 2.26 | 0.02 | 0.900 | Na 96% |
| 174 | 7.11 to 7.11 | 1.92 | 0.03 | 0.899 | Na 96% |
| 175 | 7.15 to 7.15 | 1.94 | 0.02 | 0.898 | Na 95% |
| 176 | 7.18 to 7.18 | 1.87 | 0.00 | 0.897 | Na 94% |
| 177 | 7.35 to 7.35 | 2.01 | 0.01 | 0.892 | Na 95% |
| 178 | 7.52 to 7.52 | 2.06 | 0.00 | 0.888 | Na 95% |
| 179 | 7.53 to 7.54 | 2.07 | 0.01 | 0.887 | Na 95% |
| 180 | 7.58 to 7.58 | 2.07 | 0.01 | 0.886 | Na 95% |

#### Expansion to first order

Warming at a fixed cell builds up a thermal pressure, positive in compression, whose slope with temperature is Σ c·γᵢ/V over the modes, where c is a mode's heat capacity. Letting the cell yield turns that into α = S·Σ c·γ/V. At 300 K, Cv = 2.9220 k per atom and V = 16.691 Å³ per atom, so Cv/V = 2.4170 MPa/K.

| Direction | γ, weighted by heat capacity | Thermal pressure's slope (MPa/K) | α (10⁻⁶/K) |
| --- | --- | --- | --- |
| xx | 2.747 | 6.639 | 16.01 |
| yy | 2.843 | 6.871 | 19.88 |
| zz | 2.751 | 6.650 | 18.62 |
| yz | −0.026 | −0.062 | −3.76 |
| xz | 0.118 | 0.285 | 13.82 |
| xy | −0.048 | −0.116 | −11.69 |

The first three add up to a volume coefficient of 54.5×10⁻⁶/K, and the shears are engineering strains. The tensor's principal values are 9.1, 17.5, 27.9×10⁻⁶/K. Zero-point motion alone swells the static cell by 0.39% in volume. The heat capacity at constant pressure adds T·V·α·C·α, which is 0.1350 k per atom at 300 K.

| T (K) | γ = αBV/Cv | α along a (10⁻⁶/K) | along b | along c | α volume | Volume over the static one (%) | Cp (J/(K mol of atoms)) |
| --- | --- | --- | --- | --- | --- | --- | --- |
| 30 | 3.056 | 3.73 | 5.53 | 9.46 | 18.43 | 0.410 | 7.437 |
| 40 | 2.994 | 5.59 | 8.08 | 12.88 | 26.11 | 0.433 | 10.770 |
| 50 | 2.945 | 7.30 | 10.10 | 15.20 | 32.05 | 0.462 | 13.463 |
| 75 | 2.866 | 10.59 | 13.31 | 18.27 | 41.49 | 0.555 | 17.987 |
| 100 | 2.825 | 12.57 | 14.99 | 19.66 | 46.52 | 0.666 | 20.545 |
| 125 | 2.802 | 13.76 | 15.94 | 20.39 | 49.38 | 0.786 | 22.080 |
| 150 | 2.788 | 14.50 | 16.51 | 20.83 | 51.13 | 0.912 | 23.070 |
| 200 | 2.773 | 15.32 | 17.14 | 21.29 | 53.04 | 1.173 | 24.250 |
| 250 | 2.766 | 15.73 | 17.45 | 21.51 | 53.98 | 1.441 | 24.940 |
| 300 | 2.762 | 15.96 | 17.62 | 21.64 | 54.51 | 1.712 | 25.417 |
| 350 | 2.759 | 16.10 | 17.73 | 21.71 | 54.84 | 1.985 | 25.788 |
| 400 | 2.758 | 16.20 | 17.80 | 21.76 | 55.06 | 2.260 | 26.099 |
| 450 | 2.757 | 16.26 | 17.85 | 21.80 | 55.21 | 2.536 | 26.376 |
| 500 | 2.756 | 16.31 | 17.88 | 21.83 | 55.31 | 2.812 | 26.630 |
| 600 | 2.755 | 16.37 | 17.93 | 21.86 | 55.45 | 3.366 | 27.098 |
| 700 | 2.754 | 16.41 | 17.96 | 21.88 | 55.54 | 3.921 | 27.537 |
| 800 | 2.754 | 16.43 | 17.97 | 21.89 | 55.59 | 4.477 | 27.960 |
| 900 | 2.753 | 16.45 | 17.99 | 21.90 | 55.63 | 5.033 | 28.373 |

Under 30 K the mesh is too coarse for the few modes that count. By 1000 K the strain from warming has passed 1.7% in the mean or 3% in one direction, and a theory of first order gives no value.

#### The quasi-harmonic approximation over volume

At each of these volumes the cell's shape and the atoms were relaxed in the static potential, and the phonons were calculated again. Energies are in meV per atom, the static one being measured from the static minimum.

| Change (%) | Volume (Å³/atom) | Static energy | Static pressure (GPa) | Lowest mode (THz) | Mean (THz) | Phonons' free energy at 0 K | 300 K | 600 K | 900 K | In the fit |
| --- | --- | --- | --- | --- | --- | --- | --- | --- | --- | --- |
| −3.5 | 16.107 | 8.52 | 4.879 | 0.14 | 3.442 | 21.35 | −55.18 | −219.70 | −424.40 | no |
| −2.0 | 16.357 | 2.68 | 2.637 | 0.14 | 3.313 | 20.55 | −58.38 | −225.99 | −433.79 | yes |
| −1.0 | 16.524 | 0.65 | 1.270 | 0.13 | 3.229 | 20.03 | −60.54 | −230.23 | −440.14 | yes |
| 0.0 | 16.691 | 0.00 | 0.000 | 0.13 | 3.148 | 19.53 | −62.73 | −234.53 | −446.56 | yes |
| 1.0 | 16.858 | 0.62 | −1.179 | 0.13 | 3.069 | 19.04 | −64.91 | −238.82 | −452.99 | yes |
| 2.0 | 17.025 | 2.43 | −2.273 | 0.13 | 2.992 | 18.56 | −67.09 | −243.12 | −459.41 | yes |
| 3.5 | 17.275 | 7.16 | −3.760 | 0.12 | 2.880 | 17.87 | −70.40 | −249.62 | −469.14 | yes |
| 5.0 | 17.526 | 14.08 | −5.065 | 0.12 | 2.774 | 17.21 | −73.72 | −256.19 | −478.97 | yes |
| 7.0 | 17.860 | 26.20 | −6.506 | 0.11 | 2.645 | 16.41 | −77.99 | −264.61 | −491.57 | yes |
| 9.5 | 18.277 | 44.98 | −7.846 | 0.11 | 2.509 | 15.56 | −82.93 | −274.39 | −506.21 | yes |

Modes that are imaginary or under 0.1 THz are left out of the sums, and take their entropy with them. So the fit uses the longest run of volumes round the static one in which a real lowest mode keeps a third of its frequency, the share that is left out changes by under 0.05%, the cell relaxed, and the results lie on smooth curves.

The static energy is fitted by a third-order Birch–Murnaghan curve, which gives the calculated pressures within 0.09 GPa, and the phonons' free energy by a parabola, which misses it at 300 K by at most 0.133 meV per atom. Their sum F is least at the equilibrium volume. There B = V·∂²F/∂V², α = (∂s/∂V)/B with s the entropy, and Cp = Cv + T·V·B·α².

| T (K) | Volume (Å³/atom) | B (GPa) | α volume (10⁻⁶/K) | The same to first order | Cp (J/(K mol of atoms)) |
| --- | --- | --- | --- | --- | --- |
| 0 | 16.7552 | 122.7 | 0.0 | 0.0 | 0.000 |
| 50 | 16.7677 | 121.6 | 33.2 | 32.0 | 13.621 |
| 75 | 16.7836 | 120.6 | 43.1 | 41.5 | 18.133 |
| 100 | 16.8032 | 119.5 | 48.6 | 46.5 | 20.679 |
| 125 | 16.8243 | 118.3 | 51.9 | 49.4 | 22.206 |
| 150 | 16.8464 | 117.2 | 54.2 | 51.1 | 23.192 |
| 200 | 16.8939 | 114.8 | 57.2 | 53.0 | 24.379 |
| 250 | 16.9429 | 112.4 | 59.3 | 54.0 | 25.091 |
| 300 | 16.9942 | 110.0 | 61.0 | 54.5 | 25.604 |
| 350 | 17.0465 | 107.5 | 62.6 | 54.8 | 26.022 |
| 400 | 17.1008 | 105.1 | 64.1 | 55.1 | 26.394 |
| 450 | 17.1564 | 102.6 | 65.7 | 55.2 | 26.744 |
| 500 | 17.2135 | 100.1 | 67.2 | 55.3 | 27.085 |
| 600 | 17.3325 | 95.2 | 70.6 | 55.5 | 27.772 |
| 700 | 17.4583 | 90.1 | 74.2 | 55.5 | 28.495 |
| 800 | 17.5917 | 85.0 | 78.2 | 55.6 | 29.281 |
| 900 | 17.7337 | 79.8 | 82.8 | 55.6 | 30.152 |
| 1000 | 17.8858 | 74.6 | 88.1 | none | 31.133 |

#### Error bars

The first-order calculation was repeated with a supercell of 1080 atoms, a mesh of 6×4×4 and strains of ±1.0%. Its lowest mode is 0.21 THz. At 300 K the two runs give the following.

| Run | α along a (10⁻⁶/K) | along b | along c | α volume | γ = αBV/Cv | Static B (GPa) | Cp (J/(K mol of atoms)) | Entropy (J/(K mol of atoms)) |
| --- | --- | --- | --- | --- | --- | --- | --- | --- |
| Main | 15.96 | 17.62 | 21.64 | 54.51 | 2.76 | 122.46 | 25.42 | 45.78 |
| Repeated | 15.79 | 17.41 | 22.07 | 54.43 | 2.76 | 122.56 | 25.42 | 45.78 |

The fit over volume was repeated without an outer volume.

| Fit | B (GPa) | α volume (10⁻⁶/K) |
| --- | --- | --- |
| All volumes | 109.97 | 61.00 |
| Without the smallest | 111.17 | 60.82 |
| Without the largest | 108.17 | 62.02 |

| Value | Source | Arithmetic | Change |
| --- | --- | --- | --- |
| Volume expansion, first order (10⁻⁶/K) | supercell, mesh and strain | 54.43 − 54.51 | −0.08 |
| Volume expansion, first order (10⁻⁶/K) | the two theories | 61.00 − 54.51 | 6.49 |
| Volume expansion, quasi-harmonic over volume (10⁻⁶/K) | the two theories | 54.51 − 61.00 | −6.49 |
| Volume expansion, quasi-harmonic over volume (10⁻⁶/K) | the fit's range | 62.02 − 61.00 | 1.02 |
| Grüneisen parameter, αBV/Cv | supercell, mesh and strain | 2.76 − 2.76 | 0.00 |
| Grüneisen parameter, αBV/Cv | the two theories | 6.49 × 0.0507, which is BV/Cv in 10⁶ K | 0.33 |
| Cp (J/(K mol of atoms)) | supercell, mesh and strain | 25.42 − 25.42 | 0.00 |
| Cp (J/(K mol of atoms)) | the expansion's bar | 2 × 6.49/54.51 × 1.12, which is Cp − Cv | 0.27 |
| Vibrational entropy (J/(K mol of atoms)) | supercell, mesh and strain | 45.78 − 45.78 | 0.00 |
| Static bulk modulus (GPa) | supercell, mesh and strain | 122.56 − 122.46 | 0.10 |
| Bulk modulus, quasi-harmonic over volume (GPa) | the fit's range | 108.17 − 109.97 | −1.80 |

A value's bar is the root of the sum of the squares of its changes, and at least one in the last place that is printed.

### Ordering F2-435

The ordering (P1, 60 atoms) was taken from DFT and relaxed again in the learned potential, since phonons need a structure at rest in the forces that are used. Its volume went from 17.155 to 16.717 Å³ per atom, a change of −2.5%, and the furthest that an atom moved within the cell was 0.150 Å. The conventional cell is then a = 9.757, b = 10.481 and c = 10.376 Å, with α = 84.2°, β = 78.5° and γ = 75.0°.

The force constants come from moving each of the 60 atoms of the primitive cell by ±0.02 Å along three axes, in a supercell of 2700 atoms whose shortest repeat is 36.8 Å. On a mesh of 6×6×6 wave vectors, which avoids Γ, the frequencies reach 7.69 THz and average 3.13 THz. The lowest is 0.13 THz, so none is imaginary.

The mesh's modes are spread as follows, per atom of the crystal. Each mode is divided among the elements by their shares of its kinetic energy.

| Frequency (THz) | All | Au | Na | Tl | Zn | Hg | Ag |
| --- | --- | --- | --- | --- | --- | --- | --- |
| 0.00 to 0.26 | 0.0012 | 0.0009 | 0.0000 | 0.0001 | 0.0001 | 0.0001 | 0.0000 |
| 0.26 to 0.51 | 0.0082 | 0.0062 | 0.0001 | 0.0004 | 0.0007 | 0.0005 | 0.0003 |
| 0.51 to 0.77 | 0.0261 | 0.0199 | 0.0002 | 0.0014 | 0.0019 | 0.0017 | 0.0010 |
| 0.77 to 1.03 | 0.0549 | 0.0426 | 0.0004 | 0.0027 | 0.0039 | 0.0034 | 0.0020 |
| 1.03 to 1.28 | 0.1127 | 0.0877 | 0.0007 | 0.0064 | 0.0068 | 0.0073 | 0.0038 |
| 1.28 to 1.54 | 0.1952 | 0.1557 | 0.0009 | 0.0105 | 0.0102 | 0.0122 | 0.0058 |
| 1.54 to 1.79 | 0.2770 | 0.2293 | 0.0010 | 0.0107 | 0.0110 | 0.0181 | 0.0070 |
| 1.79 to 2.05 | 0.2677 | 0.2172 | 0.0010 | 0.0100 | 0.0097 | 0.0217 | 0.0083 |
| 2.05 to 2.31 | 0.2386 | 0.1813 | 0.0009 | 0.0106 | 0.0108 | 0.0246 | 0.0104 |
| 2.31 to 2.56 | 0.1995 | 0.1506 | 0.0009 | 0.0094 | 0.0140 | 0.0133 | 0.0114 |
| 2.56 to 2.82 | 0.1759 | 0.1341 | 0.0011 | 0.0070 | 0.0183 | 0.0073 | 0.0081 |
| 2.82 to 3.08 | 0.1622 | 0.1214 | 0.0008 | 0.0054 | 0.0203 | 0.0066 | 0.0076 |
| 3.08 to 3.33 | 0.1448 | 0.0977 | 0.0008 | 0.0057 | 0.0224 | 0.0078 | 0.0103 |
| 3.33 to 3.59 | 0.1279 | 0.0825 | 0.0006 | 0.0058 | 0.0220 | 0.0086 | 0.0084 |
| 3.59 to 3.84 | 0.1157 | 0.0621 | 0.0005 | 0.0038 | 0.0288 | 0.0069 | 0.0136 |
| 3.84 to 4.10 | 0.1028 | 0.0409 | 0.0004 | 0.0028 | 0.0304 | 0.0048 | 0.0236 |
| 4.10 to 4.36 | 0.1029 | 0.0395 | 0.0002 | 0.0027 | 0.0426 | 0.0020 | 0.0158 |
| 4.36 to 4.61 | 0.1032 | 0.0362 | 0.0001 | 0.0035 | 0.0532 | 0.0007 | 0.0096 |
| 4.61 to 4.87 | 0.1105 | 0.0312 | 0.0002 | 0.0004 | 0.0774 | 0.0004 | 0.0009 |
| 4.87 to 5.13 | 0.1062 | 0.0236 | 0.0001 | 0.0002 | 0.0818 | 0.0002 | 0.0003 |
| 5.13 to 5.38 | 0.1148 | 0.0226 | 0.0004 | 0.0001 | 0.0915 | 0.0001 | 0.0002 |
| 5.38 to 5.64 | 0.0685 | 0.0104 | 0.0149 | 0.0000 | 0.0420 | 0.0003 | 0.0008 |
| 6.41 to 6.66 | 0.0333 | 0.0018 | 0.0313 | 0.0000 | 0.0001 | 0.0001 | 0.0000 |
| 6.66 to 6.92 | 0.0333 | 0.0016 | 0.0314 | 0.0000 | 0.0001 | 0.0002 | 0.0000 |
| 6.92 to 7.18 | 0.0167 | 0.0005 | 0.0156 | 0.0000 | 0.0000 | 0.0000 | 0.0006 |
| 7.18 to 7.43 | 0.0500 | 0.0013 | 0.0478 | 0.0000 | 0.0000 | 0.0006 | 0.0002 |
| 7.43 to 7.69 | 0.0500 | 0.0010 | 0.0477 | 0.0006 | 0.0000 | 0.0006 | 0.0000 |

#### Heat capacity and entropy

With x = hν/kT, a mode adds k·x²eˣ/(eˣ − 1)² to the heat capacity, k[x/(eˣ − 1) − ln(1 − e⁻ˣ)] to the entropy, and hν/2 + kT ln(1 − e⁻ˣ) to the free energy. These are averaged over the mesh, and given per atom. The mean square frequency is 12.36 THz², which corresponds to a Debye temperature of (h/k)·√(5⟨ν²⟩/3) = 218 K.

| T (K) | Free energy (meV) | Energy (meV) | Entropy (k) | Cv (k) | Cv (J/(g K)) |
| --- | --- | --- | --- | --- | --- |
| 0 | 19.40 | 19.40 | 0.0000 | 0.0000 | 0.0000 |
| 30 | 19.08 | 20.19 | 0.4287 | 0.8929 | 0.0479 |
| 40 | 18.58 | 21.13 | 0.7422 | 1.2928 | 0.0693 |
| 50 | 17.80 | 22.39 | 1.0668 | 1.6154 | 0.0866 |
| 75 | 14.66 | 26.51 | 1.8339 | 2.1504 | 0.1153 |
| 100 | 9.97 | 31.49 | 2.4968 | 2.4443 | 0.1311 |
| 125 | 3.97 | 36.95 | 3.0621 | 2.6145 | 0.1402 |
| 150 | −3.17 | 42.71 | 3.5488 | 2.7193 | 0.1458 |
| 200 | −20.25 | 54.70 | 4.3489 | 2.8340 | 0.1520 |
| 250 | −40.41 | 67.05 | 4.9881 | 2.8911 | 0.1551 |
| 300 | −63.08 | 79.58 | 5.5183 | 2.9234 | 0.1568 |
| 350 | −87.85 | 92.22 | 5.9706 | 2.9432 | 0.1579 |
| 400 | −114.45 | 104.93 | 6.3645 | 2.9563 | 0.1586 |
| 450 | −142.63 | 117.69 | 6.7132 | 2.9653 | 0.1590 |
| 500 | −172.25 | 130.48 | 7.0260 | 2.9718 | 0.1594 |
| 600 | −235.20 | 156.13 | 7.5687 | 2.9804 | 0.1598 |
| 700 | −302.45 | 181.84 | 8.0285 | 2.9856 | 0.1601 |
| 800 | −373.39 | 207.58 | 8.4274 | 2.9889 | 0.1603 |
| 900 | −447.56 | 233.35 | 8.7796 | 2.9912 | 0.1604 |
| 1000 | −524.60 | 259.13 | 9.0949 | 2.9929 | 0.1605 |

#### Stiffness

The cell was strained by ±0.6% in each of the six Voigt directions, with shears as engineering strains, and its atoms were relaxed each time. x, y and z are the Cartesian axes in which the conventional cell's unit vectors are a = (−1.000, 0.001, 0.007), b = (−0.265, −0.048, −0.963), c = (−0.201, −0.980, −0.001). Stresses are in GPa, and positive in tension.

| Strain | xx | yy | zz | yz | xz | xy | Energy (meV/atom) | Largest shift (Å) |
| --- | --- | --- | --- | --- | --- | --- | --- | --- |
| +xx | 0.975 | 0.584 | 0.576 | 0.032 | 0.071 | −0.039 | 0.310 | 0.011 |
| −xx | −1.039 | −0.613 | −0.604 | −0.040 | −0.075 | 0.040 | 0.323 | 0.010 |
| +yy | 0.587 | 0.963 | 0.629 | −0.015 | 0.016 | 0.065 | 0.307 | 0.009 |
| −yy | −0.610 | −1.028 | −0.659 | 0.020 | −0.016 | −0.078 | 0.320 | 0.009 |
| +zz | 0.577 | 0.630 | 0.950 | −0.014 | −0.057 | −0.017 | 0.303 | 0.014 |
| −zz | −0.602 | −0.658 | −1.020 | 0.020 | 0.071 | 0.018 | 0.317 | 0.013 |
| +yz | 0.033 | −0.023 | −0.022 | 0.212 | −0.027 | 0.015 | 0.068 | 0.006 |
| −yz | −0.039 | 0.011 | 0.013 | −0.219 | 0.025 | −0.014 | 0.070 | 0.006 |
| +xz | 0.068 | 0.014 | −0.066 | −0.025 | 0.154 | 0.049 | 0.050 | 0.007 |
| −xz | −0.078 | −0.018 | 0.061 | 0.027 | −0.155 | −0.048 | 0.050 | 0.007 |
| +xy | −0.045 | 0.069 | −0.020 | 0.016 | 0.048 | 0.163 | 0.052 | 0.007 |
| −xy | 0.034 | −0.073 | 0.015 | −0.013 | −0.050 | −0.162 | 0.052 | 0.006 |

Each column of the stiffness is the difference between two such stresses over 0.012. So C₁₁ = (0.975 − (−1.039))/0.012 = 167.9 GPa. Making the matrix symmetric and giving it the relaxed structure's symmetry changes no entry by more than 0.1 GPa.

| C (GPa) | xx | yy | zz | yz | xz | xy |
| --- | --- | --- | --- | --- | --- | --- |
| xx | 167.9 | 99.7 | 98.3 | 6.0 | 12.2 | −6.6 |
| yy | 99.7 | 165.9 | 107.4 | −2.9 | 2.7 | 11.9 |
| zz | 98.3 | 107.4 | 164.2 | −2.9 | −10.6 | −3.0 |
| yz | 6.0 | −2.9 | −2.9 | 35.9 | −4.4 | 2.4 |
| xz | 12.2 | 2.7 | −10.6 | −4.4 | 25.8 | 8.1 |
| xy | −6.6 | 11.9 | −3.0 | 2.4 | 8.1 | 27.1 |

Its least eigenvalue is 11.9 GPa, so it resists every strain. Its inverse is the compliance S, and one over the sum of S's upper left nine entries is the static bulk modulus under even pressure, 123.0 GPa.

#### Grüneisen parameters

The force constants were calculated again in each of the twelve strained cells. A mode with eigenvector e and angular frequency ω then has γᵢ = −⟨e|∂D/∂εᵢ|e⟩/(2ω²) = −∂ln ω/∂εᵢ, where D is the dynamical matrix, and its volume parameter is the mean of γ along x, y and z. The optical modes at Γ are these. Modes within 0.005 THz share their mean. No separate long-range electric term is added to the phonons, so the splitting of longitudinal from transverse optical modes is missing at Γ and rough near it.

| Mode | THz | Mostly | γ xx | γ yy | γ zz | γ volume |
| --- | --- | --- | --- | --- | --- | --- |
| 4 | 0.97 | Au 83% | 3.17 | 3.70 | 4.40 | 3.76 |
| 5 | 1.02 | Au 72% | 3.82 | 2.83 | 4.65 | 3.77 |
| 6 | 1.07 | Au 80% | 3.90 | 2.75 | 2.96 | 3.20 |
| 7 | 1.10 | Au 73% | 3.49 | 2.34 | 3.86 | 3.23 |
| 8 | 1.11 | Au 78% | 4.64 | 3.34 | 4.12 | 4.03 |
| 9 | 1.14 | Au 83% | 3.24 | 3.46 | 4.43 | 3.71 |
| 10 | 1.23 | Au 79% | 2.91 | 3.47 | 3.51 | 3.30 |
| 11 | 1.25 | Au 70% | 3.75 | 4.13 | 3.16 | 3.68 |
| 12 | 1.27 | Au 74% | 4.00 | 3.41 | 4.01 | 3.81 |
| 13 | 1.30 | Au 77% | 4.35 | 2.85 | 2.94 | 3.38 |
| 14 | 1.32 | Au 78% | 2.93 | 3.61 | 4.06 | 3.53 |
| 15 | 1.36 | Au 82% | 2.42 | 3.42 | 2.57 | 2.80 |
| 16 | 1.37 | Au 81% | 2.85 | 2.85 | 3.00 | 2.90 |
| 17 | 1.38 | Au 75% | 2.71 | 2.65 | 2.83 | 2.73 |
| 18 | 1.40 | Au 79% | 3.73 | 3.36 | 3.24 | 3.44 |
| 19 | 1.41 | Au 76% | 2.60 | 3.47 | 3.46 | 3.18 |
| 20 | 1.44 | Au 70% | 2.08 | 3.34 | 2.95 | 2.79 |
| 21 | 1.45 | Au 78% | 2.98 | 2.75 | 3.02 | 2.92 |
| 22 | 1.47 | Au 81% | 3.94 | 3.02 | 3.42 | 3.46 |
| 23 | 1.48 | Au 83% | 3.12 | 3.11 | 2.85 | 3.03 |
| 24 | 1.50 | Au 80% | 3.62 | 2.70 | 2.81 | 3.04 |
| 25 | 1.52 | Au 85% | 3.32 | 2.34 | 2.83 | 2.83 |
| 26 | 1.55 | Au 85% | 2.14 | 3.14 | 3.31 | 2.87 |
| 27 | 1.56 | Au 83% | 3.67 | 2.80 | 3.13 | 3.20 |
| 28 | 1.58 | Au 89% | 3.04 | 2.62 | 3.03 | 2.90 |
| 29 | 1.60 | Au 84% | 3.03 | 3.42 | 2.60 | 3.02 |
| 30 | 1.61 | Au 87% | 3.30 | 3.48 | 3.51 | 3.43 |
| 31 | 1.63 | Au 75% | 3.33 | 3.12 | 2.76 | 3.07 |
| 32 | 1.65 | Au 80% | 3.40 | 3.04 | 3.75 | 3.40 |
| 33 | 1.66 | Au 85% | 3.47 | 2.89 | 3.09 | 3.15 |
| 34 | 1.68 | Au 78% | 2.78 | 2.61 | 3.96 | 3.12 |
| 35 | 1.70 | Au 84% | 2.93 | 3.52 | 2.41 | 2.95 |
| 36 | 1.71 | Au 82% | 2.19 | 2.91 | 3.45 | 2.85 |
| 37 | 1.73 | Au 88% | 2.70 | 3.60 | 2.54 | 2.95 |
| 38 | 1.74 | Au 88% | 3.39 | 3.44 | 3.24 | 3.36 |
| 39 | 1.75 | Au 86% | 3.13 | 3.06 | 3.23 | 3.14 |
| 40 | 1.76 | Au 90% | 2.67 | 2.63 | 2.95 | 2.75 |
| 41 | 1.77 | Au 88% | 3.35 | 3.06 | 2.85 | 3.09 |
| 42 | 1.78 | Au 83% | 3.35 | 3.06 | 2.85 | 3.09 |
| 43 | 1.80 | Au 93% | 2.86 | 2.77 | 2.41 | 2.68 |
| 44 | 1.81 | Au 84% | 3.41 | 3.26 | 2.67 | 3.11 |
| 45 | 1.84 | Au 82% | 3.14 | 3.78 | 2.75 | 3.22 |
| 46 | 1.85 | Au 80% | 3.26 | 2.90 | 2.79 | 2.98 |
| 47 | 1.87 | Au 90% | 3.21 | 2.84 | 2.12 | 2.73 |
| 48 | 1.89 | Au 82% | 2.74 | 3.54 | 2.37 | 2.89 |
| 49 | 1.91 | Au 82% | 2.82 | 2.80 | 2.93 | 2.85 |
| 50 | 1.92 | Au 82% | 3.02 | 2.57 | 2.75 | 2.78 |
| 51 | 1.92 | Au 66% | 3.40 | 2.83 | 2.74 | 2.99 |
| 52 | 1.94 | Au 82% | 3.34 | 2.36 | 3.19 | 2.97 |
| 53 | 1.97 | Au 84% | 2.63 | 3.34 | 3.24 | 3.07 |
| 54 | 1.99 | Au 73% | 2.68 | 2.99 | 3.35 | 3.01 |
| 55 | 2.03 | Au 74% | 3.02 | 2.67 | 2.95 | 2.88 |
| 56 | 2.03 | Au 86% | 3.02 | 2.67 | 2.95 | 2.88 |
| 57 | 2.04 | Au 76% | 3.03 | 3.33 | 3.06 | 3.14 |
| 58 | 2.06 | Au 75% | 2.99 | 3.11 | 3.14 | 3.08 |
| 59 | 2.08 | Au 74% | 2.63 | 3.43 | 3.23 | 3.10 |
| 60 | 2.10 | Au 82% | 2.89 | 3.16 | 3.32 | 3.12 |
| 61 | 2.13 | Au 64% | 2.78 | 3.31 | 3.27 | 3.12 |
| 62 | 2.14 | Au 74% | 3.34 | 2.62 | 2.51 | 2.82 |
| 63 | 2.16 | Au 68% | 3.15 | 3.43 | 3.21 | 3.27 |
| 64 | 2.18 | Au 71% | 2.95 | 3.22 | 3.60 | 3.26 |
| 65 | 2.23 | Au 81% | 3.29 | 3.07 | 3.51 | 3.29 |
| 66 | 2.24 | Au 73% | 3.45 | 3.19 | 2.80 | 3.15 |
| 67 | 2.25 | Au 71% | 2.82 | 3.59 | 3.31 | 3.24 |
| 68 | 2.27 | Au 69% | 2.64 | 3.00 | 3.07 | 2.90 |
| 69 | 2.29 | Au 72% | 2.94 | 3.48 | 3.28 | 3.23 |
| 70 | 2.29 | Au 77% | 2.94 | 3.48 | 3.28 | 3.23 |
| 71 | 2.31 | Au 73% | 3.26 | 3.34 | 3.06 | 3.22 |
| 72 | 2.34 | Au 81% | 2.57 | 3.59 | 3.33 | 3.16 |
| 73 | 2.35 | Au 77% | 3.25 | 2.80 | 2.89 | 2.98 |
| 74 | 2.38 | Au 78% | 3.03 | 2.81 | 3.59 | 3.14 |
| 75 | 2.40 | Au 79% | 2.64 | 3.48 | 3.43 | 3.19 |
| 76 | 2.41 | Au 62% | 2.68 | 3.30 | 3.08 | 3.02 |
| 77 | 2.42 | Au 82% | 2.72 | 2.84 | 3.28 | 2.94 |
| 78 | 2.46 | Au 83% | 3.23 | 3.57 | 2.99 | 3.26 |
| 79 | 2.48 | Au 77% | 2.88 | 3.04 | 2.94 | 2.95 |
| 80 | 2.50 | Au 71% | 3.19 | 3.02 | 3.02 | 3.08 |
| 81 | 2.54 | Au 86% | 2.82 | 3.29 | 2.68 | 2.93 |
| 82 | 2.55 | Au 74% | 2.75 | 3.22 | 3.65 | 3.21 |
| 83 | 2.61 | Au 70% | 2.78 | 3.01 | 3.15 | 2.98 |
| 84 | 2.61 | Au 79% | 2.78 | 3.01 | 3.15 | 2.98 |
| 85 | 2.63 | Au 79% | 2.21 | 3.58 | 3.16 | 2.98 |
| 86 | 2.65 | Au 76% | 2.85 | 3.20 | 3.06 | 3.03 |
| 87 | 2.66 | Au 82% | 3.07 | 2.98 | 3.25 | 3.10 |
| 88 | 2.69 | Au 74% | 2.50 | 3.40 | 2.83 | 2.91 |
| 89 | 2.70 | Au 78% | 2.60 | 2.80 | 3.37 | 2.92 |
| 90 | 2.72 | Au 81% | 2.78 | 2.82 | 3.14 | 2.91 |
| 91 | 2.74 | Au 72% | 2.33 | 3.51 | 3.20 | 3.01 |
| 92 | 2.76 | Au 76% | 3.33 | 2.71 | 2.82 | 2.95 |
| 93 | 2.79 | Au 79% | 2.84 | 3.12 | 2.89 | 2.95 |
| 94 | 2.83 | Au 85% | 3.58 | 2.66 | 3.17 | 3.14 |
| 95 | 2.86 | Au 72% | 3.25 | 3.11 | 2.57 | 2.98 |
| 96 | 2.88 | Au 76% | 2.62 | 2.59 | 3.17 | 2.79 |
| 97 | 2.90 | Au 83% | 3.10 | 2.66 | 3.02 | 2.93 |
| 98 | 2.94 | Au 77% | 3.29 | 2.78 | 2.75 | 2.94 |
| 99 | 2.96 | Au 77% | 3.06 | 2.91 | 2.50 | 2.82 |
| 100 | 2.98 | Au 73% | 2.70 | 3.05 | 2.96 | 2.90 |
| 101 | 3.01 | Au 79% | 2.76 | 2.84 | 2.98 | 2.86 |
| 102 | 3.04 | Au 73% | 2.85 | 2.67 | 3.22 | 2.91 |
| 103 | 3.07 | Au 68% | 3.19 | 2.87 | 2.46 | 2.84 |
| 104 | 3.10 | Au 73% | 2.67 | 3.06 | 2.94 | 2.89 |
| 105 | 3.11 | Au 72% | 3.12 | 2.86 | 2.56 | 2.85 |
| 106 | 3.15 | Au 74% | 2.40 | 2.87 | 2.88 | 2.72 |
| 107 | 3.16 | Au 67% | 2.40 | 2.87 | 2.88 | 2.72 |
| 108 | 3.18 | Au 65% | 2.81 | 2.65 | 2.90 | 2.79 |
| 109 | 3.22 | Au 64% | 2.60 | 2.92 | 2.68 | 2.73 |
| 110 | 3.29 | Au 60% | 2.76 | 2.71 | 2.55 | 2.67 |
| 111 | 3.30 | Au 66% | 2.76 | 2.65 | 2.80 | 2.74 |
| 112 | 3.33 | Au 63% | 2.83 | 2.51 | 2.80 | 2.71 |
| 113 | 3.37 | Au 68% | 2.59 | 3.12 | 2.71 | 2.81 |
| 114 | 3.40 | Au 81% | 2.21 | 2.92 | 2.86 | 2.66 |
| 115 | 3.42 | Au 55% | 2.83 | 2.83 | 2.62 | 2.76 |
| 116 | 3.44 | Au 62% | 3.16 | 2.50 | 2.96 | 2.87 |
| 117 | 3.45 | Au 69% | 2.58 | 2.94 | 2.33 | 2.62 |
| 118 | 3.49 | Au 61% | 2.52 | 2.78 | 2.52 | 2.61 |
| 119 | 3.53 | Au 58% | 2.53 | 2.64 | 2.40 | 2.52 |
| 120 | 3.55 | Au 53% | 2.64 | 2.83 | 2.68 | 2.72 |
| 121 | 3.61 | Au 59% | 2.72 | 2.35 | 2.41 | 2.49 |
| 122 | 3.63 | Au 65% | 2.91 | 2.71 | 2.50 | 2.71 |
| 123 | 3.68 | Au 56% | 3.05 | 2.25 | 2.30 | 2.53 |
| 124 | 3.70 | Au 56% | 2.24 | 2.48 | 2.67 | 2.46 |
| 125 | 3.77 | Zn 43% | 2.71 | 2.38 | 2.22 | 2.44 |
| 126 | 3.80 | Au 58% | 2.64 | 2.65 | 2.36 | 2.55 |
| 127 | 3.81 | Au 47% | 2.62 | 2.59 | 1.90 | 2.37 |
| 128 | 3.88 | Au 41% | 2.38 | 2.65 | 2.76 | 2.60 |
| 129 | 3.89 | Au 39% | 2.89 | 2.46 | 2.80 | 2.72 |
| 130 | 4.00 | Au 33% | 1.98 | 3.21 | 2.55 | 2.58 |
| 131 | 4.02 | Zn 39% | 2.36 | 2.33 | 2.39 | 2.36 |
| 132 | 4.04 | Au 37% | 2.55 | 2.52 | 2.27 | 2.44 |
| 133 | 4.08 | Au 37% | 2.20 | 2.64 | 2.34 | 2.39 |
| 134 | 4.12 | Zn 36% | 2.35 | 2.66 | 2.15 | 2.38 |
| 135 | 4.19 | Au 47% | 2.44 | 2.83 | 1.87 | 2.38 |
| 136 | 4.21 | Zn 42% | 2.35 | 3.15 | 1.70 | 2.40 |
| 137 | 4.25 | Zn 50% | 2.56 | 2.29 | 2.11 | 2.32 |
| 138 | 4.30 | Zn 47% | 2.41 | 2.09 | 2.18 | 2.23 |
| 139 | 4.34 | Zn 53% | 2.62 | 2.40 | 1.46 | 2.16 |
| 140 | 4.37 | Zn 41% | 2.53 | 2.62 | 1.64 | 2.26 |
| 141 | 4.42 | Zn 63% | 2.35 | 2.27 | 1.65 | 2.09 |
| 142 | 4.44 | Zn 46% | 2.44 | 2.55 | 1.54 | 2.17 |
| 143 | 4.48 | Au 35% | 2.46 | 2.59 | 1.97 | 2.34 |
| 144 | 4.55 | Zn 65% | 2.35 | 2.45 | 1.71 | 2.17 |
| 145 | 4.59 | Zn 69% | 2.29 | 2.10 | 1.94 | 2.11 |
| 146 | 4.63 | Zn 66% | 2.15 | 2.62 | 2.24 | 2.34 |
| 147 | 4.65 | Zn 64% | 2.50 | 2.20 | 1.76 | 2.16 |
| 148 | 4.68 | Zn 67% | 2.57 | 2.20 | 1.91 | 2.23 |
| 149 | 4.72 | Zn 68% | 2.04 | 2.12 | 2.13 | 2.10 |
| 150 | 4.76 | Zn 67% | 2.36 | 2.35 | 2.21 | 2.31 |
| 151 | 4.83 | Zn 75% | 2.18 | 1.65 | 2.51 | 2.11 |
| 152 | 4.86 | Zn 74% | 2.69 | 1.97 | 1.73 | 2.13 |
| 153 | 4.89 | Zn 78% | 2.15 | 2.29 | 1.71 | 2.05 |
| 154 | 4.97 | Zn 73% | 1.76 | 1.60 | 2.87 | 2.08 |
| 155 | 4.99 | Zn 76% | 2.34 | 1.81 | 1.94 | 2.03 |
| 156 | 5.04 | Zn 77% | 2.21 | 1.63 | 2.55 | 2.13 |
| 157 | 5.11 | Zn 81% | 2.64 | 1.84 | 1.76 | 2.08 |
| 158 | 5.12 | Zn 78% | 2.21 | 1.81 | 2.18 | 2.06 |
| 159 | 5.16 | Zn 80% | 2.62 | 1.61 | 1.79 | 2.00 |
| 160 | 5.21 | Zn 82% | 1.53 | 1.71 | 2.48 | 1.91 |
| 161 | 5.23 | Zn 81% | 2.06 | 1.85 | 2.20 | 2.04 |
| 162 | 5.26 | Zn 79% | 2.16 | 1.31 | 2.46 | 1.98 |
| 163 | 5.27 | Zn 79% | 1.82 | 1.59 | 2.75 | 2.05 |
| 164 | 5.30 | Zn 78% | 2.10 | 1.60 | 2.27 | 1.99 |
| 165 | 5.35 | Zn 78% | 2.39 | 1.73 | 1.97 | 2.03 |
| 166 | 5.42 | Zn 80% | 1.97 | 1.73 | 2.40 | 2.03 |
| 167 | 5.51 | Zn 78% | 2.21 | 1.69 | 2.17 | 2.02 |
| 168 | 5.57 | Zn 83% | 2.15 | 1.67 | 1.68 | 1.83 |
| 169 | 5.61 | Na 88% | 2.39 | 1.84 | 2.19 | 2.14 |
| 170 | 6.45 | Na 94% | 2.69 | 2.39 | 2.65 | 2.58 |
| 171 | 6.55 | Na 94% | 2.21 | 1.99 | 3.19 | 2.46 |
| 172 | 6.67 | Na 94% | 2.71 | 2.19 | 2.59 | 2.50 |
| 173 | 6.78 | Na 95% | 1.69 | 2.17 | 2.58 | 2.15 |
| 174 | 7.03 | Na 94% | 1.94 | 2.06 | 2.32 | 2.11 |
| 175 | 7.22 | Na 96% | 1.99 | 1.67 | 1.69 | 1.78 |
| 176 | 7.23 | Na 95% | 1.81 | 2.83 | 1.70 | 2.11 |
| 177 | 7.30 | Na 95% | 1.99 | 2.66 | 1.69 | 2.11 |
| 178 | 7.45 | Na 96% | 2.48 | 1.28 | 1.87 | 1.88 |
| 179 | 7.53 | Na 95% | 2.18 | 1.86 | 1.90 | 1.98 |
| 180 | 7.69 | Na 95% | 1.33 | 2.21 | 1.88 | 1.81 |

Over the whole mesh, with the branches numbered by frequency at each wave vector:

| Branch | Range (THz) | Mean γ | Its standard deviation | Heat capacity at 300 K (k) | Mostly |
| --- | --- | --- | --- | --- | --- |
| 1 | 0.13 to 0.82 | 3.06 | 0.41 | 0.999 | Au 76% |
| 2 | 0.18 to 0.88 | 3.41 | 0.34 | 0.999 | Au 77% |
| 3 | 0.40 to 0.96 | 3.34 | 0.40 | 0.999 | Au 77% |
| 4 | 0.75 to 1.00 | 3.45 | 0.46 | 0.998 | Au 78% |
| 5 | 0.85 to 1.06 | 3.42 | 0.36 | 0.998 | Au 78% |
| 6 | 0.90 to 1.11 | 3.36 | 0.33 | 0.998 | Au 77% |
| 7 | 0.95 to 1.16 | 3.38 | 0.29 | 0.998 | Au 77% |
| 8 | 1.01 to 1.18 | 3.39 | 0.28 | 0.997 | Au 78% |
| 9 | 1.08 to 1.22 | 3.39 | 0.27 | 0.997 | Au 78% |
| 10 | 1.13 to 1.27 | 3.37 | 0.24 | 0.997 | Au 78% |
| 11 | 1.18 to 1.28 | 3.31 | 0.22 | 0.997 | Au 78% |
| 12 | 1.19 to 1.32 | 3.27 | 0.20 | 0.997 | Au 78% |
| 13 | 1.25 to 1.34 | 3.24 | 0.23 | 0.996 | Au 78% |
| 14 | 1.27 to 1.35 | 3.25 | 0.23 | 0.996 | Au 78% |
| 15 | 1.31 to 1.38 | 3.25 | 0.24 | 0.996 | Au 79% |
| 16 | 1.33 to 1.40 | 3.22 | 0.19 | 0.996 | Au 79% |
| 17 | 1.35 to 1.42 | 3.21 | 0.19 | 0.996 | Au 80% |
| 18 | 1.39 to 1.44 | 3.19 | 0.15 | 0.996 | Au 79% |
| 19 | 1.39 to 1.46 | 3.14 | 0.16 | 0.996 | Au 79% |
| 20 | 1.42 to 1.49 | 3.15 | 0.15 | 0.995 | Au 80% |
| 21 | 1.45 to 1.51 | 3.15 | 0.17 | 0.995 | Au 80% |
| 22 | 1.46 to 1.52 | 3.14 | 0.19 | 0.995 | Au 81% |
| 23 | 1.48 to 1.56 | 3.14 | 0.18 | 0.995 | Au 81% |
| 24 | 1.49 to 1.57 | 3.11 | 0.17 | 0.995 | Au 82% |
| 25 | 1.52 to 1.59 | 3.06 | 0.19 | 0.995 | Au 83% |
| 26 | 1.53 to 1.61 | 3.03 | 0.18 | 0.995 | Au 83% |
| 27 | 1.55 to 1.63 | 3.00 | 0.16 | 0.995 | Au 84% |
| 28 | 1.57 to 1.64 | 3.05 | 0.16 | 0.995 | Au 83% |
| 29 | 1.58 to 1.65 | 3.05 | 0.15 | 0.994 | Au 82% |
| 30 | 1.60 to 1.67 | 3.08 | 0.15 | 0.994 | Au 83% |
| 31 | 1.61 to 1.69 | 3.08 | 0.15 | 0.994 | Au 82% |
| 32 | 1.63 to 1.70 | 3.06 | 0.16 | 0.994 | Au 82% |
| 33 | 1.64 to 1.71 | 3.06 | 0.14 | 0.994 | Au 83% |
| 34 | 1.66 to 1.73 | 3.08 | 0.13 | 0.994 | Au 82% |
| 35 | 1.67 to 1.75 | 3.07 | 0.12 | 0.994 | Au 83% |
| 36 | 1.69 to 1.75 | 3.08 | 0.13 | 0.994 | Au 83% |
| 37 | 1.71 to 1.77 | 3.07 | 0.13 | 0.994 | Au 83% |
| 38 | 1.72 to 1.78 | 3.04 | 0.14 | 0.993 | Au 83% |
| 39 | 1.74 to 1.79 | 3.03 | 0.14 | 0.993 | Au 83% |
| 40 | 1.76 to 1.81 | 3.04 | 0.14 | 0.993 | Au 84% |
| 41 | 1.77 to 1.82 | 2.99 | 0.13 | 0.993 | Au 84% |
| 42 | 1.78 to 1.84 | 3.01 | 0.11 | 0.993 | Au 83% |
| 43 | 1.79 to 1.85 | 2.99 | 0.12 | 0.993 | Au 83% |
| 44 | 1.80 to 1.87 | 3.01 | 0.12 | 0.993 | Au 83% |
| 45 | 1.82 to 1.87 | 3.02 | 0.12 | 0.993 | Au 82% |
| 46 | 1.84 to 1.89 | 3.01 | 0.11 | 0.993 | Au 82% |
| 47 | 1.86 to 1.91 | 2.99 | 0.11 | 0.992 | Au 82% |
| 48 | 1.87 to 1.92 | 2.98 | 0.11 | 0.992 | Au 82% |
| 49 | 1.88 to 1.94 | 2.98 | 0.13 | 0.992 | Au 82% |
| 50 | 1.90 to 1.95 | 3.03 | 0.12 | 0.992 | Au 81% |
| 51 | 1.92 to 1.97 | 3.02 | 0.11 | 0.992 | Au 81% |
| 52 | 1.94 to 1.99 | 3.02 | 0.10 | 0.992 | Au 80% |
| 53 | 1.96 to 2.00 | 3.04 | 0.12 | 0.992 | Au 79% |
| 54 | 1.98 to 2.03 | 3.04 | 0.10 | 0.992 | Au 79% |
| 55 | 2.00 to 2.04 | 3.00 | 0.10 | 0.991 | Au 78% |
| 56 | 2.01 to 2.06 | 3.03 | 0.10 | 0.991 | Au 78% |
| 57 | 2.02 to 2.07 | 3.00 | 0.10 | 0.991 | Au 78% |
| 58 | 2.04 to 2.09 | 3.01 | 0.11 | 0.991 | Au 77% |
| 59 | 2.05 to 2.11 | 3.03 | 0.11 | 0.991 | Au 76% |
| 60 | 2.07 to 2.12 | 3.04 | 0.10 | 0.991 | Au 75% |
| 61 | 2.09 to 2.14 | 3.05 | 0.10 | 0.990 | Au 75% |
| 62 | 2.11 to 2.16 | 3.04 | 0.10 | 0.990 | Au 75% |
| 63 | 2.12 to 2.18 | 3.04 | 0.11 | 0.990 | Au 75% |
| 64 | 2.14 to 2.19 | 3.04 | 0.12 | 0.990 | Au 75% |
| 65 | 2.15 to 2.22 | 3.07 | 0.10 | 0.990 | Au 75% |
| 66 | 2.17 to 2.23 | 3.07 | 0.11 | 0.990 | Au 76% |
| 67 | 2.19 to 2.26 | 3.08 | 0.10 | 0.990 | Au 77% |
| 68 | 2.21 to 2.27 | 3.10 | 0.08 | 0.989 | Au 77% |
| 69 | 2.23 to 2.29 | 3.10 | 0.08 | 0.989 | Au 76% |
| 70 | 2.25 to 2.30 | 3.09 | 0.08 | 0.989 | Au 76% |
| 71 | 2.26 to 2.33 | 3.09 | 0.09 | 0.989 | Au 77% |
| 72 | 2.28 to 2.34 | 3.11 | 0.09 | 0.989 | Au 77% |
| 73 | 2.31 to 2.36 | 3.10 | 0.09 | 0.988 | Au 76% |
| 74 | 2.32 to 2.39 | 3.11 | 0.09 | 0.988 | Au 76% |
| 75 | 2.34 to 2.40 | 3.13 | 0.08 | 0.988 | Au 76% |
| 76 | 2.36 to 2.43 | 3.13 | 0.11 | 0.988 | Au 75% |
| 77 | 2.38 to 2.44 | 3.08 | 0.08 | 0.988 | Au 75% |
| 78 | 2.41 to 2.47 | 3.07 | 0.08 | 0.987 | Au 75% |
| 79 | 2.43 to 2.49 | 3.05 | 0.09 | 0.987 | Au 75% |
| 80 | 2.46 to 2.51 | 3.06 | 0.08 | 0.987 | Au 75% |
| 81 | 2.47 to 2.54 | 3.06 | 0.09 | 0.987 | Au 74% |
| 82 | 2.50 to 2.57 | 3.07 | 0.08 | 0.986 | Au 75% |
| 83 | 2.52 to 2.59 | 3.05 | 0.08 | 0.986 | Au 76% |
| 84 | 2.55 to 2.62 | 3.04 | 0.06 | 0.986 | Au 76% |
| 85 | 2.55 to 2.64 | 3.03 | 0.07 | 0.986 | Au 76% |
| 86 | 2.60 to 2.65 | 3.04 | 0.06 | 0.985 | Au 76% |
| 87 | 2.62 to 2.67 | 3.04 | 0.07 | 0.985 | Au 77% |
| 88 | 2.65 to 2.69 | 3.04 | 0.07 | 0.985 | Au 77% |
| 89 | 2.67 to 2.71 | 3.02 | 0.07 | 0.985 | Au 77% |
| 90 | 2.69 to 2.74 | 3.02 | 0.08 | 0.984 | Au 76% |
| 91 | 2.72 to 2.77 | 2.97 | 0.07 | 0.984 | Au 76% |
| 92 | 2.75 to 2.80 | 2.95 | 0.05 | 0.984 | Au 75% |
| 93 | 2.76 to 2.83 | 2.93 | 0.07 | 0.983 | Au 76% |
| 94 | 2.79 to 2.85 | 2.93 | 0.07 | 0.983 | Au 76% |
| 95 | 2.83 to 2.88 | 2.91 | 0.07 | 0.983 | Au 75% |
| 96 | 2.85 to 2.90 | 2.90 | 0.07 | 0.983 | Au 76% |
| 97 | 2.88 to 2.93 | 2.89 | 0.07 | 0.982 | Au 76% |
| 98 | 2.89 to 2.96 | 2.88 | 0.06 | 0.982 | Au 76% |
| 99 | 2.91 to 2.98 | 2.85 | 0.06 | 0.982 | Au 75% |
| 100 | 2.93 to 3.00 | 2.85 | 0.06 | 0.981 | Au 74% |
| 101 | 2.97 to 3.03 | 2.85 | 0.06 | 0.981 | Au 75% |
| 102 | 2.99 to 3.06 | 2.84 | 0.07 | 0.981 | Au 74% |
| 103 | 3.02 to 3.09 | 2.81 | 0.07 | 0.980 | Au 73% |
| 104 | 3.04 to 3.13 | 2.80 | 0.05 | 0.980 | Au 72% |
| 105 | 3.07 to 3.16 | 2.80 | 0.05 | 0.980 | Au 71% |
| 106 | 3.09 to 3.20 | 2.78 | 0.08 | 0.979 | Au 71% |
| 107 | 3.12 to 3.21 | 2.78 | 0.06 | 0.979 | Au 70% |
| 108 | 3.17 to 3.24 | 2.78 | 0.07 | 0.978 | Au 68% |
| 109 | 3.20 to 3.27 | 2.75 | 0.06 | 0.978 | Au 66% |
| 110 | 3.23 to 3.30 | 2.78 | 0.06 | 0.978 | Au 64% |
| 111 | 3.27 to 3.32 | 2.75 | 0.07 | 0.977 | Au 62% |
| 112 | 3.29 to 3.35 | 2.73 | 0.06 | 0.977 | Au 64% |
| 113 | 3.32 to 3.38 | 2.75 | 0.06 | 0.976 | Au 64% |
| 114 | 3.35 to 3.41 | 2.75 | 0.06 | 0.976 | Au 65% |
| 115 | 3.38 to 3.45 | 2.74 | 0.06 | 0.976 | Au 65% |
| 116 | 3.41 to 3.49 | 2.73 | 0.06 | 0.975 | Au 65% |
| 117 | 3.43 to 3.51 | 2.72 | 0.06 | 0.975 | Au 65% |
| 118 | 3.48 to 3.54 | 2.72 | 0.07 | 0.974 | Au 65% |
| 119 | 3.52 to 3.58 | 2.69 | 0.06 | 0.974 | Au 64% |
| 120 | 3.55 to 3.62 | 2.64 | 0.06 | 0.973 | Au 64% |
| 121 | 3.59 to 3.65 | 2.64 | 0.07 | 0.972 | Au 62% |
| 122 | 3.63 to 3.69 | 2.55 | 0.06 | 0.972 | Au 57% |
| 123 | 3.65 to 3.72 | 2.57 | 0.09 | 0.971 | Au 57% |
| 124 | 3.69 to 3.76 | 2.48 | 0.09 | 0.971 | Au 51% |
| 125 | 3.73 to 3.79 | 2.52 | 0.08 | 0.970 | Au 49% |
| 126 | 3.77 to 3.83 | 2.49 | 0.15 | 0.970 | Au 46% |
| 127 | 3.80 to 3.89 | 2.47 | 0.14 | 0.969 | Au 43% |
| 128 | 3.86 to 3.94 | 2.54 | 0.11 | 0.968 | Au 41% |
| 129 | 3.89 to 3.96 | 2.57 | 0.09 | 0.968 | Au 46% |
| 130 | 3.94 to 4.02 | 2.45 | 0.08 | 0.967 | Au 40% |
| 131 | 4.00 to 4.06 | 2.53 | 0.07 | 0.966 | Au 35% |
| 132 | 4.03 to 4.10 | 2.47 | 0.07 | 0.966 | Au 39% |
| 133 | 4.06 to 4.12 | 2.47 | 0.06 | 0.965 | Au 33% |
| 134 | 4.11 to 4.16 | 2.36 | 0.09 | 0.964 | Zn 38% |
| 135 | 4.14 to 4.21 | 2.36 | 0.08 | 0.964 | Au 39% |
| 136 | 4.16 to 4.23 | 2.34 | 0.08 | 0.963 | Au 40% |
| 137 | 4.19 to 4.28 | 2.33 | 0.09 | 0.963 | Zn 45% |
| 138 | 4.28 to 4.31 | 2.24 | 0.09 | 0.961 | Zn 51% |
| 139 | 4.32 to 4.39 | 2.23 | 0.05 | 0.961 | Zn 45% |
| 140 | 4.36 to 4.41 | 2.27 | 0.05 | 0.960 | Zn 40% |
| 141 | 4.41 to 4.45 | 2.28 | 0.05 | 0.959 | Zn 38% |
| 142 | 4.44 to 4.49 | 2.25 | 0.07 | 0.959 | Zn 45% |
| 143 | 4.46 to 4.54 | 2.21 | 0.05 | 0.958 | Zn 55% |
| 144 | 4.52 to 4.59 | 2.17 | 0.03 | 0.957 | Zn 66% |
| 145 | 4.57 to 4.61 | 2.22 | 0.06 | 0.956 | Zn 67% |
| 146 | 4.61 to 4.64 | 2.17 | 0.06 | 0.956 | Zn 69% |
| 147 | 4.64 to 4.66 | 2.16 | 0.04 | 0.955 | Zn 67% |
| 148 | 4.66 to 4.69 | 2.16 | 0.05 | 0.955 | Zn 68% |
| 149 | 4.71 to 4.76 | 2.14 | 0.07 | 0.954 | Zn 69% |
| 150 | 4.74 to 4.78 | 2.18 | 0.07 | 0.953 | Zn 71% |
| 151 | 4.79 to 4.83 | 2.15 | 0.04 | 0.952 | Zn 74% |
| 152 | 4.85 to 4.88 | 2.10 | 0.02 | 0.951 | Zn 74% |
| 153 | 4.89 to 4.93 | 2.05 | 0.05 | 0.950 | Zn 77% |
| 154 | 4.92 to 4.98 | 2.06 | 0.03 | 0.949 | Zn 75% |
| 155 | 4.96 to 5.00 | 2.03 | 0.03 | 0.949 | Zn 75% |
| 156 | 5.00 to 5.05 | 2.07 | 0.07 | 0.948 | Zn 77% |
| 157 | 5.03 to 5.10 | 2.08 | 0.04 | 0.947 | Zn 79% |
| 158 | 5.07 to 5.12 | 2.04 | 0.04 | 0.946 | Zn 80% |
| 159 | 5.13 to 5.17 | 2.13 | 0.05 | 0.945 | Zn 79% |
| 160 | 5.21 to 5.23 | 2.01 | 0.01 | 0.944 | Zn 81% |
| 161 | 5.23 to 5.26 | 1.99 | 0.04 | 0.943 | Zn 81% |
| 162 | 5.26 to 5.28 | 2.03 | 0.03 | 0.943 | Zn 79% |
| 163 | 5.27 to 5.31 | 2.04 | 0.02 | 0.942 | Zn 78% |
| 164 | 5.29 to 5.35 | 1.99 | 0.06 | 0.942 | Zn 80% |
| 165 | 5.34 to 5.39 | 1.98 | 0.08 | 0.941 | Zn 81% |
| 166 | 5.40 to 5.43 | 2.04 | 0.01 | 0.940 | Zn 80% |
| 167 | 5.50 to 5.51 | 1.99 | 0.02 | 0.938 | Zn 79% |
| 168 | 5.53 to 5.57 | 1.84 | 0.02 | 0.937 | Zn 83% |
| 169 | 5.61 to 5.61 | 2.13 | 0.01 | 0.936 | Na 88% |
| 170 | 6.44 to 6.45 | 2.56 | 0.01 | 0.916 | Na 94% |
| 171 | 6.55 to 6.55 | 2.45 | 0.01 | 0.913 | Na 94% |
| 172 | 6.67 to 6.67 | 2.50 | 0.01 | 0.910 | Na 94% |
| 173 | 6.78 to 6.78 | 2.13 | 0.01 | 0.908 | Na 95% |
| 174 | 7.03 to 7.04 | 2.10 | 0.01 | 0.901 | Na 94% |
| 175 | 7.22 to 7.22 | 1.78 | 0.01 | 0.896 | Na 96% |
| 176 | 7.23 to 7.23 | 2.10 | 0.01 | 0.896 | Na 95% |
| 177 | 7.29 to 7.30 | 2.12 | 0.01 | 0.894 | Na 95% |
| 178 | 7.45 to 7.45 | 1.87 | 0.00 | 0.890 | Na 96% |
| 179 | 7.53 to 7.53 | 1.99 | 0.00 | 0.887 | Na 95% |
| 180 | 7.69 to 7.69 | 1.82 | 0.01 | 0.883 | Na 95% |

#### Expansion to first order

Warming at a fixed cell builds up a thermal pressure, positive in compression, whose slope with temperature is Σ c·γᵢ/V over the modes, where c is a mode's heat capacity. Letting the cell yield turns that into α = S·Σ c·γ/V. At 300 K, Cv = 2.9234 k per atom and V = 16.717 Å³ per atom, so Cv/V = 2.4143 MPa/K.

| Direction | γ, weighted by heat capacity | Thermal pressure's slope (MPa/K) | α (10⁻⁶/K) |
| --- | --- | --- | --- |
| xx | 2.755 | 6.652 | 15.72 |
| yy | 2.792 | 6.741 | 19.08 |
| zz | 2.761 | 6.666 | 19.35 |
| yz | −0.077 | −0.186 | −2.47 |
| xz | 0.128 | 0.310 | 13.18 |
| xy | −0.038 | −0.092 | −9.54 |

The first three add up to a volume coefficient of 54.2×10⁻⁶/K, and the shears are engineering strains. The tensor's principal values are 9.6, 18.0, 26.6×10⁻⁶/K. Zero-point motion alone swells the static cell by 0.39% in volume. The heat capacity at constant pressure adds T·V·α·C·α, which is 0.1335 k per atom at 300 K.

| T (K) | γ = αBV/Cv | α along a (10⁻⁶/K) | along b | along c | α volume | Volume over the static one (%) | Cp (J/(K mol of atoms)) |
| --- | --- | --- | --- | --- | --- | --- | --- |
| 30 | 3.051 | 3.43 | 9.44 | 5.70 | 18.29 | 0.405 | 7.437 |
| 40 | 2.991 | 5.32 | 12.90 | 8.16 | 25.96 | 0.427 | 10.784 |
| 50 | 2.942 | 7.08 | 15.29 | 10.07 | 31.90 | 0.456 | 13.497 |
| 75 | 2.863 | 10.38 | 18.54 | 13.07 | 41.33 | 0.549 | 18.043 |
| 100 | 2.822 | 12.35 | 20.05 | 14.63 | 46.30 | 0.659 | 20.596 |
| 125 | 2.799 | 13.51 | 20.85 | 15.51 | 49.13 | 0.779 | 22.121 |
| 150 | 2.785 | 14.23 | 21.33 | 16.04 | 50.84 | 0.904 | 23.100 |
| 200 | 2.770 | 15.03 | 21.83 | 16.62 | 52.71 | 1.163 | 24.265 |
| 250 | 2.763 | 15.42 | 22.08 | 16.90 | 53.63 | 1.429 | 24.946 |
| 300 | 2.759 | 15.65 | 22.22 | 17.06 | 54.15 | 1.699 | 25.416 |
| 350 | 2.757 | 15.78 | 22.31 | 17.16 | 54.47 | 1.971 | 25.782 |
| 400 | 2.755 | 15.87 | 22.36 | 17.22 | 54.68 | 2.244 | 26.089 |
| 450 | 2.754 | 15.94 | 22.40 | 17.27 | 54.83 | 2.517 | 26.361 |
| 500 | 2.753 | 15.98 | 22.43 | 17.30 | 54.93 | 2.792 | 26.612 |
| 600 | 2.752 | 16.04 | 22.46 | 17.34 | 55.07 | 3.342 | 27.075 |
| 700 | 2.752 | 16.08 | 22.48 | 17.37 | 55.15 | 3.893 | 27.508 |
| 800 | 2.751 | 16.10 | 22.50 | 17.39 | 55.20 | 4.445 | 27.926 |
| 900 | 2.751 | 16.12 | 22.51 | 17.40 | 55.24 | 4.997 | 28.334 |

Under 30 K the mesh is too coarse for the few modes that count. By 1000 K the strain from warming has passed 1.7% in the mean or 3% in one direction, and a theory of first order gives no value.

#### The quasi-harmonic approximation over volume

At each of these volumes the cell's shape and the atoms were relaxed in the static potential, and the phonons were calculated again. Energies are in meV per atom, the static one being measured from the static minimum.

| Change (%) | Volume (Å³/atom) | Static energy | Static pressure (GPa) | Lowest mode (THz) | Mean (THz) | Phonons' free energy at 0 K | 300 K | 600 K | 900 K | In the fit |
| --- | --- | --- | --- | --- | --- | --- | --- | --- | --- | --- |
| −3.5 | 16.132 | 8.57 | 4.896 | 0.14 | 3.419 | 21.21 | −55.52 | −220.36 | −425.39 | yes |
| −2.0 | 16.383 | 2.70 | 2.647 | 0.13 | 3.291 | 20.42 | −58.75 | −226.68 | −434.83 | yes |
| −1.0 | 16.550 | 0.66 | 1.275 | 0.13 | 3.208 | 19.90 | −60.90 | −230.91 | −441.16 | yes |
| 0.0 | 16.717 | 0.00 | 0.000 | 0.13 | 3.127 | 19.40 | −63.08 | −235.20 | −447.56 | yes |
| 1.0 | 16.884 | 0.63 | −1.186 | 0.12 | 3.049 | 18.91 | −65.26 | −239.49 | −453.98 | yes |
| 2.0 | 17.052 | 2.44 | −2.286 | 0.12 | 2.972 | 18.44 | −67.47 | −243.84 | −460.48 | yes |
| 3.5 | 17.302 | 7.22 | −3.780 | 0.12 | 2.860 | 17.74 | −70.81 | −250.43 | −470.35 | yes |
| 5.0 | 17.553 | 14.18 | −5.096 | 0.11 | 2.754 | 17.08 | −74.17 | −257.05 | −480.26 | yes |
| 7.0 | 17.887 | 26.41 | −6.569 | 0.10 | 2.623 | 16.27 | −78.64 | −265.89 | −493.48 | yes |
| 9.5 | 18.305 | 45.32 | −7.754 | 0.08 | 2.498 | 15.50 | −83.40 | −275.31 | −507.57 | no |

Modes that are imaginary or under 0.1 THz are left out of the sums, and take their entropy with them. So the fit uses the longest run of volumes round the static one in which a real lowest mode keeps a third of its frequency, the share that is left out changes by under 0.05%, the cell relaxed, and the results lie on smooth curves.

The static energy is fitted by a third-order Birch–Murnaghan curve, which gives the calculated pressures within 0.05 GPa, and the phonons' free energy by a parabola, which misses it at 300 K by at most 0.022 meV per atom. Their sum F is least at the equilibrium volume. There B = V·∂²F/∂V², α = (∂s/∂V)/B with s the entropy, and Cp = Cv + T·V·B·α².

| T (K) | Volume (Å³/atom) | B (GPa) | α volume (10⁻⁶/K) | The same to first order | Cp (J/(K mol of atoms)) |
| --- | --- | --- | --- | --- | --- |
| 0 | 16.7808 | 121.0 | 0.0 | 0.0 | 0.000 |
| 50 | 16.7935 | 119.9 | 33.4 | 31.9 | 13.649 |
| 75 | 16.8097 | 118.8 | 43.4 | 41.3 | 18.187 |
| 100 | 16.8295 | 117.6 | 49.0 | 46.3 | 20.731 |
| 125 | 16.8505 | 116.3 | 52.5 | 49.1 | 22.251 |
| 150 | 16.8734 | 115.1 | 55.0 | 50.8 | 23.232 |
| 200 | 16.9212 | 112.5 | 58.3 | 52.7 | 24.417 |
| 250 | 16.9721 | 109.9 | 60.9 | 53.6 | 25.139 |
| 300 | 17.0248 | 107.2 | 63.1 | 54.2 | 25.670 |
| 350 | 17.0792 | 104.6 | 65.2 | 54.5 | 26.116 |
| 400 | 17.1358 | 101.9 | 67.3 | 54.7 | 26.525 |
| 450 | 17.1946 | 99.1 | 69.5 | 54.8 | 26.922 |
| 500 | 17.2556 | 96.3 | 71.8 | 54.9 | 27.323 |
| 600 | 17.3842 | 90.6 | 76.9 | 55.1 | 28.173 |
| 700 | 17.5233 | 84.7 | 82.8 | 55.1 | 29.137 |
| 800 | 17.6751 | 78.6 | 89.8 | 55.2 | 30.274 |
| 900 | 17.8419 | 72.2 | 98.4 | 55.2 | 31.656 |

By 1000 K the least free energy has left the volumes in the fit, and no value is given.

#### Error bars

The first-order calculation was repeated with a supercell of 1080 atoms, a mesh of 6×4×4 and strains of ±1.0%. Its lowest mode is 0.21 THz. At 300 K the two runs give the following.

| Run | α along a (10⁻⁶/K) | along b | along c | α volume | γ = αBV/Cv | Static B (GPa) | Cp (J/(K mol of atoms)) | Entropy (J/(K mol of atoms)) |
| --- | --- | --- | --- | --- | --- | --- | --- | --- |
| Main | 15.65 | 22.22 | 17.06 | 54.15 | 2.76 | 123.02 | 25.42 | 45.88 |
| Repeated | 15.19 | 22.73 | 16.97 | 54.09 | 2.76 | 123.11 | 25.42 | 45.88 |

The fit over volume was repeated without an outer volume.

| Fit | B (GPa) | α volume (10⁻⁶/K) |
| --- | --- | --- |
| All volumes | 107.24 | 63.07 |
| Without the smallest | 107.53 | 62.94 |
| Without the largest | 107.40 | 63.12 |

| Value | Source | Arithmetic | Change |
| --- | --- | --- | --- |
| Volume expansion, first order (10⁻⁶/K) | supercell, mesh and strain | 54.09 − 54.15 | −0.06 |
| Volume expansion, first order (10⁻⁶/K) | the two theories | 63.07 − 54.15 | 8.92 |
| Volume expansion, quasi-harmonic over volume (10⁻⁶/K) | the two theories | 54.15 − 63.07 | −8.92 |
| Volume expansion, quasi-harmonic over volume (10⁻⁶/K) | the fit's range | 62.94 − 63.07 | −0.13 |
| Grüneisen parameter, αBV/Cv | supercell, mesh and strain | 2.76 − 2.76 | 0.00 |
| Grüneisen parameter, αBV/Cv | the two theories | 8.92 × 0.0510, which is BV/Cv in 10⁶ K | 0.45 |
| Cp (J/(K mol of atoms)) | supercell, mesh and strain | 25.42 − 25.42 | 0.00 |
| Cp (J/(K mol of atoms)) | the expansion's bar | 2 × 8.92/54.15 × 1.11, which is Cp − Cv | 0.37 |
| Vibrational entropy (J/(K mol of atoms)) | supercell, mesh and strain | 45.88 − 45.88 | 0.00 |
| Static bulk modulus (GPa) | supercell, mesh and strain | 123.11 − 123.02 | 0.09 |
| Bulk modulus, quasi-harmonic over volume (GPa) | the fit's range | 107.53 − 107.24 | 0.29 |

A value's bar is the root of the sum of the squares of its changes, and at least one in the last place that is printed.

### The polymorph's values

| At 300 K | Value | Error bar | The bar covers | Spread among orderings |
| --- | --- | --- | --- | --- |
| Volume expansion, first order (10⁻⁶/K) | 54.6 | ±7.6 | supercell, mesh and strain; the two theories | 0.1 |
| Volume expansion, quasi-harmonic over volume (10⁻⁶/K) | 62.2 | ±7.7 | the two theories; the fit's range | 0.9 |
| Grüneisen parameter, αBV/Cv | 2.77 | ±0.39 | supercell, mesh and strain; the two theories | 0.00 |
| Cp (J/(K mol of atoms)) | 25.42 | ±0.32 | supercell, mesh and strain; the expansion's bar | 0.00 |
| Vibrational entropy (J/(K mol of atoms)) | 45.81 | ±0.01 | supercell, mesh and strain | 0.03 |
| Static bulk modulus (GPa) | 122.5 | ±0.1 | supercell, mesh and strain | 0.1 |
| Bulk modulus, quasi-harmonic over volume (GPa) | 108.5 | ±1.1 | the fit's range | 1.2 |
| Cp (J/(g K)) | 0.164 | ±0.002 | supercell, mesh and strain; the expansion's bar | 0.000 |
| Debye temperature of the hot limit, from the mean square frequency (K) | 220 | not calculated | nothing | 0 |

The linear expansion of ordering F2-166 at 300 K, to first order and in 10⁻⁶/K, is:

| Run | Along a | Along b | Along c | Least principal value | Middle | Greatest |
| --- | --- | --- | --- | --- | --- | --- |
| Main | 16.0 | 22.5 | 17.3 | 9.1 | 17.5 | 28.0 |
| Repeated with other settings | 15.8 | 22.7 | 17.3 | 8.9 | 17.6 | 28.1 |

As a test, six supercells were drawn from the harmonic phonons' own distribution of displacements, with zero-point motion. This is the rms force that the harmonic constants miss in them, as a share of the whole, at the first of 100, 300 and 600 K where it passes 40%. The test's supercell is smaller than the phonons', and has harmonic constants of its own. A large share need not shift an element's mean frequency much.

| T (K) | All atoms of ordering F2-166 | Au | Zn | Na | Tl | Hg | Ag |
| --- | --- | --- | --- | --- | --- | --- | --- |
| 600 | 46% | 47% | 45% | 30% | 40% | 47% | 44% |

| T (K) | All atoms of ordering F2-1 | Na | Zn | Ag | Au | Hg | Tl |
| --- | --- | --- | --- | --- | --- | --- | --- |
| 600 | 47% | 28% | 46% | 44% | 48% | 46% | 47% |

| T (K) | All atoms of ordering F2-435 | Au | Na | Tl | Zn | Hg | Ag |
| --- | --- | --- | --- | --- | --- | --- | --- |
| 600 | 47% | 47% | 28% | 52% | 49% | 42% | 49% |

Each error bar is the weighted mean of the orderings' own. No bar covers anharmonicity beyond the quasi-harmonic level or the functional's error. In ordering F2-166 46% of the rms force at 600 K isn't harmonic, so its values at that temperature and above are rough. In ordering F2-1 47% of the rms force at 600 K isn't harmonic, so its values at that temperature and above are rough. In ordering F2-435 47% of the rms force at 600 K isn't harmonic, so its values at that temperature and above are rough. No separate long-range electric term is added to the phonons, so the splitting of longitudinal from transverse optical modes is missing at Γ and rough near it. Values above room temperature assume that the phase survives. The electrons' heat capacity is left out.

## Thermal conductivity of the lattice of polymorph F2

The phonons here are calculated in the learned interatomic potential that was used for the structure search.

Phonons carry heat in two ways. Each mode travels as a particle until it is scattered, which gives κ = Σ c·v·v·τ/V from its heat capacity c, group velocity v and lifetime τ. Where branches lie closer together than their widths, heat also passes between them like a wave. That second part, the coherence, comes from the terms of the Green–Kubo formula that join two different branches at one wave vector, each weighted by a Lorentzian of their difference in frequency with the sum of their widths. It is negligible in simple crystals, but its share grows with temperature, and it can dominate in large or soft cells. Both need the modes' widths, and so the cubic part of the energy.

Polymorph F2 is an ensemble of orderings. The values are for ordering F2-166 (P1, 60 atoms), ordering F2-1 (P1, 60 atoms) and ordering F2-435 (P1, 60 atoms), which stand for 56%, 37% and 7% of its weight at 300 K, each for itself and for any uncalculated orderings that are assigned to it. Its values are their averages with those weights, scaled to add up to one, at every temperature, and a spread is their weighted standard deviation. Each is a periodic ordering, so disorder within a crystal isn't included.

### Ordering F2-166

The structure (60 atoms in the primitive cell) is at rest in the potential, and its harmonic constants come from a supercell of 2700 atoms.

#### How anharmonic it is

Six supercells were drawn at each temperature from the harmonic phonons' own distribution of displacements, with zero-point motion and without modes under 0.3 THz. The measure is the rms of the force that the harmonic constants miss, over the rms of the whole force. The test's supercell is smaller than the phonons', and has harmonic constants of its own. Perturbation theory is taken here to be rough where that passes 0.4.

| T (K) | All atoms | Au | Zn | Na | Tl | Hg | Ag |
| --- | --- | --- | --- | --- | --- | --- | --- |
| 100 | 0.191 | 0.203 | 0.185 | 0.113 | 0.188 | 0.185 | 0.169 |
| 300 | 0.326 | 0.337 | 0.325 | 0.198 | 0.288 | 0.304 | 0.333 |
| 600 | 0.461 | 0.475 | 0.451 | 0.300 | 0.395 | 0.470 | 0.444 |

#### Third-order force constants

Each atom of the primitive cell was moved by ±0.03 Å along each axis, together with each atom within 5.28 Å of it, in a supercell of 120 atoms. That took 92,016 supercells. From the force F on a third atom, Φ = −[F(+,+) − F(+,−) − F(−,+) + F(−,−)]/(4h²), where h is the step. The constants were kept for the 54,996 ordered sets of three atoms, the first in the primitive cell, that all lie within that range of one another. They should not depend on the order of the three, and averaging over the orders changed them by 1.19%. They should also sum to zero over any one atom, since moving the whole crystal costs nothing. The cut-off breaks that rule slightly, and restoring it changed them by 1.50%.

#### Widths

A mode decays into two others, or merges with one, at a rate given by the golden rule, and its width is that rate over 2π. The sum runs over a mesh of 64 wave vectors, of which 36 are distinct, with tetrahedra for the conservation of energy. Natural isotopes add a width that doesn't depend on temperature. Widths here are full widths in THz, and a lifetime is τ = 1/(2π × width). These are the optical modes at Γ. The rule fails for a mode that is wider than its frequency, and overstates the isotopes' width in a flat branch. No separate long-range electric term is added to the phonons, so the splitting of longitudinal from transverse optical modes is missing at Γ and rough near it.

| Mode | THz | Width at 100 K | 300 K | 600 K | From isotopes | Lifetime at 300 K (ps) |
| --- | --- | --- | --- | --- | --- | --- |
| 4 | 0.99 | 0.0247 | 0.0814 | 0.1644 | 0.0000 | 1.95 |
| 5 | 1.02 | 0.0191 | 0.0625 | 0.1260 | 0.0000 | 2.55 |
| 6 | 1.03 | 0.0196 | 0.0642 | 0.1296 | 0.0000 | 2.48 |
| 7 | 1.08 | 0.0181 | 0.0596 | 0.1202 | 0.0000 | 2.67 |
| 8 | 1.17 | 0.0207 | 0.0696 | 0.1407 | 0.0000 | 2.29 |
| 9 | 1.18 | 0.0200 | 0.0666 | 0.1346 | 0.0000 | 2.39 |
| 10 | 1.20 | 0.0177 | 0.0586 | 0.1182 | 0.0000 | 2.72 |
| 11 | 1.28 | 0.0229 | 0.0756 | 0.1525 | 0.0000 | 2.11 |
| 12 | 1.29 | 0.0198 | 0.0663 | 0.1340 | 0.0000 | 2.40 |
| 13 | 1.30 | 0.0226 | 0.0742 | 0.1497 | 0.0000 | 2.14 |
| 14 | 1.33 | 0.0211 | 0.0693 | 0.1399 | 0.0000 | 2.29 |
| 15 | 1.34 | 0.0221 | 0.0726 | 0.1465 | 0.0000 | 2.19 |
| 16 | 1.35 | 0.0219 | 0.0724 | 0.1462 | 0.0000 | 2.20 |
| 17 | 1.38 | 0.0212 | 0.0702 | 0.1418 | 0.0000 | 2.27 |
| 18 | 1.39 | 0.0178 | 0.0590 | 0.1191 | 0.0000 | 2.70 |
| 19 | 1.41 | 0.0204 | 0.0676 | 0.1364 | 0.0000 | 2.36 |
| 20 | 1.43 | 0.0200 | 0.0663 | 0.1339 | 0.0000 | 2.40 |
| 21 | 1.46 | 0.0215 | 0.0715 | 0.1446 | 0.0000 | 2.22 |
| 22 | 1.47 | 0.0196 | 0.0659 | 0.1333 | 0.0000 | 2.42 |
| 23 | 1.49 | 0.0171 | 0.0564 | 0.1138 | 0.0000 | 2.82 |
| 24 | 1.51 | 0.0184 | 0.0619 | 0.1252 | 0.0000 | 2.57 |
| 25 | 1.52 | 0.0185 | 0.0619 | 0.1252 | 0.0000 | 2.57 |
| 26 | 1.54 | 0.0202 | 0.0669 | 0.1350 | 0.0000 | 2.38 |
| 27 | 1.56 | 0.0215 | 0.0708 | 0.1428 | 0.0000 | 2.25 |
| 28 | 1.57 | 0.0200 | 0.0661 | 0.1335 | 0.0000 | 2.41 |
| 29 | 1.59 | 0.0208 | 0.0687 | 0.1386 | 0.0000 | 2.32 |
| 30 | 1.61 | 0.0211 | 0.0702 | 0.1419 | 0.0000 | 2.26 |
| 31 | 1.63 | 0.0217 | 0.0725 | 0.1465 | 0.0000 | 2.20 |
| 32 | 1.65 | 0.0210 | 0.0694 | 0.1401 | 0.0000 | 2.29 |
| 33 | 1.68 | 0.0178 | 0.0599 | 0.1213 | 0.0000 | 2.65 |
| 34 | 1.70 | 0.0207 | 0.0693 | 0.1402 | 0.0000 | 2.29 |
| 35 | 1.72 | 0.0203 | 0.0674 | 0.1362 | 0.0000 | 2.36 |
| 36 | 1.73 | 0.0217 | 0.0721 | 0.1456 | 0.0000 | 2.21 |
| 37 | 1.74 | 0.0214 | 0.0710 | 0.1436 | 0.0000 | 2.24 |
| 38 | 1.75 | 0.0244 | 0.0812 | 0.1642 | 0.0000 | 1.96 |
| 39 | 1.76 | 0.0230 | 0.0765 | 0.1547 | 0.0000 | 2.08 |
| 40 | 1.78 | 0.0247 | 0.0825 | 0.1667 | 0.0000 | 1.93 |
| 41 | 1.80 | 0.0213 | 0.0715 | 0.1447 | 0.0000 | 2.22 |
| 42 | 1.80 | 0.0197 | 0.0658 | 0.1330 | 0.0000 | 2.42 |
| 43 | 1.81 | 0.0218 | 0.0724 | 0.1463 | 0.0000 | 2.20 |
| 44 | 1.82 | 0.0216 | 0.0714 | 0.1443 | 0.0000 | 2.23 |
| 45 | 1.84 | 0.0224 | 0.0746 | 0.1508 | 0.0000 | 2.13 |
| 46 | 1.84 | 0.0207 | 0.0688 | 0.1390 | 0.0000 | 2.31 |
| 47 | 1.85 | 0.0231 | 0.0769 | 0.1554 | 0.0000 | 2.07 |
| 48 | 1.86 | 0.0225 | 0.0747 | 0.1509 | 0.0000 | 2.13 |
| 49 | 1.88 | 0.0235 | 0.0779 | 0.1573 | 0.0000 | 2.04 |
| 50 | 1.89 | 0.0244 | 0.0802 | 0.1619 | 0.0000 | 1.98 |
| 51 | 1.91 | 0.0253 | 0.0834 | 0.1683 | 0.0000 | 1.91 |
| 52 | 1.91 | 0.0243 | 0.0808 | 0.1633 | 0.0000 | 1.97 |
| 53 | 1.94 | 0.0257 | 0.0848 | 0.1713 | 0.0000 | 1.88 |
| 54 | 1.96 | 0.0249 | 0.0822 | 0.1661 | 0.0000 | 1.93 |
| 55 | 1.97 | 0.0237 | 0.0784 | 0.1584 | 0.0000 | 2.03 |
| 56 | 2.01 | 0.0268 | 0.0879 | 0.1773 | 0.0000 | 1.81 |
| 57 | 2.03 | 0.0218 | 0.0716 | 0.1445 | 0.0001 | 2.22 |
| 58 | 2.03 | 0.0284 | 0.0942 | 0.1904 | 0.0001 | 1.69 |
| 59 | 2.06 | 0.0265 | 0.0868 | 0.1751 | 0.0000 | 1.83 |
| 60 | 2.09 | 0.0261 | 0.0852 | 0.1718 | 0.0000 | 1.87 |
| 61 | 2.10 | 0.0252 | 0.0824 | 0.1661 | 0.0001 | 1.93 |
| 62 | 2.12 | 0.0259 | 0.0849 | 0.1712 | 0.0001 | 1.87 |
| 63 | 2.15 | 0.0268 | 0.0872 | 0.1758 | 0.0001 | 1.82 |
| 64 | 2.19 | 0.0280 | 0.0909 | 0.1832 | 0.0001 | 1.75 |
| 65 | 2.21 | 0.0254 | 0.0818 | 0.1648 | 0.0001 | 1.94 |
| 66 | 2.21 | 0.0262 | 0.0849 | 0.1711 | 0.0001 | 1.87 |
| 67 | 2.24 | 0.0272 | 0.0876 | 0.1764 | 0.0000 | 1.82 |
| 68 | 2.25 | 0.0316 | 0.1013 | 0.2040 | 0.0001 | 1.57 |
| 69 | 2.26 | 0.0274 | 0.0882 | 0.1778 | 0.0001 | 1.80 |
| 70 | 2.31 | 0.0298 | 0.0949 | 0.1909 | 0.0001 | 1.68 |
| 71 | 2.32 | 0.0317 | 0.1020 | 0.2055 | 0.0001 | 1.56 |
| 72 | 2.33 | 0.0277 | 0.0884 | 0.1778 | 0.0001 | 1.80 |
| 73 | 2.34 | 0.0308 | 0.0990 | 0.1993 | 0.0001 | 1.61 |
| 74 | 2.37 | 0.0294 | 0.0942 | 0.1896 | 0.0001 | 1.69 |
| 75 | 2.39 | 0.0307 | 0.0980 | 0.1972 | 0.0000 | 1.62 |
| 76 | 2.40 | 0.0277 | 0.0895 | 0.1804 | 0.0001 | 1.78 |
| 77 | 2.42 | 0.0271 | 0.0873 | 0.1760 | 0.0001 | 1.82 |
| 78 | 2.44 | 0.0317 | 0.1011 | 0.2036 | 0.0001 | 1.57 |
| 79 | 2.46 | 0.0313 | 0.0995 | 0.2001 | 0.0001 | 1.60 |
| 80 | 2.49 | 0.0285 | 0.0930 | 0.1875 | 0.0000 | 1.71 |
| 81 | 2.52 | 0.0332 | 0.1043 | 0.2097 | 0.0001 | 1.52 |
| 82 | 2.55 | 0.0336 | 0.1055 | 0.2120 | 0.0001 | 1.51 |
| 83 | 2.55 | 0.0333 | 0.1046 | 0.2103 | 0.0000 | 1.52 |
| 84 | 2.58 | 0.0350 | 0.1107 | 0.2227 | 0.0001 | 1.44 |
| 85 | 2.62 | 0.0381 | 0.1188 | 0.2387 | 0.0000 | 1.34 |
| 86 | 2.62 | 0.0399 | 0.1242 | 0.2493 | 0.0001 | 1.28 |
| 87 | 2.63 | 0.0349 | 0.1099 | 0.2210 | 0.0001 | 1.45 |
| 88 | 2.66 | 0.0355 | 0.1108 | 0.2226 | 0.0001 | 1.44 |
| 89 | 2.67 | 0.0352 | 0.1096 | 0.2200 | 0.0001 | 1.45 |
| 90 | 2.68 | 0.0352 | 0.1095 | 0.2199 | 0.0001 | 1.45 |
| 91 | 2.71 | 0.0360 | 0.1122 | 0.2253 | 0.0001 | 1.42 |
| 92 | 2.71 | 0.0421 | 0.1306 | 0.2621 | 0.0001 | 1.22 |
| 93 | 2.75 | 0.0377 | 0.1167 | 0.2342 | 0.0001 | 1.36 |
| 94 | 2.77 | 0.0411 | 0.1269 | 0.2547 | 0.0001 | 1.25 |
| 95 | 2.81 | 0.0440 | 0.1377 | 0.2768 | 0.0002 | 1.15 |
| 96 | 2.85 | 0.0462 | 0.1427 | 0.2862 | 0.0001 | 1.12 |
| 97 | 2.86 | 0.0513 | 0.1585 | 0.3181 | 0.0001 | 1.00 |
| 98 | 2.88 | 0.0456 | 0.1394 | 0.2794 | 0.0001 | 1.14 |
| 99 | 2.93 | 0.0542 | 0.1659 | 0.3326 | 0.0001 | 0.959 |
| 100 | 2.96 | 0.0551 | 0.1674 | 0.3354 | 0.0001 | 0.950 |
| 101 | 3.00 | 0.0538 | 0.1637 | 0.3281 | 0.0001 | 0.971 |
| 102 | 3.01 | 0.0577 | 0.1737 | 0.3476 | 0.0001 | 0.916 |
| 103 | 3.03 | 0.0607 | 0.1829 | 0.3660 | 0.0001 | 0.870 |
| 104 | 3.07 | 0.0533 | 0.1605 | 0.3212 | 0.0001 | 0.991 |
| 105 | 3.12 | 0.0743 | 0.2234 | 0.4470 | 0.0002 | 0.712 |
| 106 | 3.12 | 0.0668 | 0.2021 | 0.4047 | 0.0002 | 0.787 |
| 107 | 3.15 | 0.0638 | 0.1904 | 0.3806 | 0.0001 | 0.836 |
| 108 | 3.17 | 0.0663 | 0.1986 | 0.3974 | 0.0001 | 0.801 |
| 109 | 3.22 | 0.0734 | 0.2185 | 0.4368 | 0.0001 | 0.728 |
| 110 | 3.25 | 0.0712 | 0.2136 | 0.4273 | 0.0002 | 0.744 |
| 111 | 3.28 | 0.0889 | 0.2654 | 0.5308 | 0.0004 | 0.599 |
| 112 | 3.34 | 0.0775 | 0.2291 | 0.4577 | 0.0002 | 0.694 |
| 113 | 3.36 | 0.0798 | 0.2362 | 0.4719 | 0.0002 | 0.673 |
| 114 | 3.38 | 0.0882 | 0.2609 | 0.5213 | 0.0002 | 0.610 |
| 115 | 3.40 | 0.0800 | 0.2369 | 0.4733 | 0.0003 | 0.671 |
| 116 | 3.41 | 0.1038 | 0.3092 | 0.6182 | 0.0004 | 0.514 |
| 117 | 3.44 | 0.0876 | 0.2605 | 0.5208 | 0.0002 | 0.610 |
| 118 | 3.48 | 0.0905 | 0.2674 | 0.5341 | 0.0003 | 0.595 |
| 119 | 3.50 | 0.0961 | 0.2870 | 0.5739 | 0.0006 | 0.553 |
| 120 | 3.51 | 0.0854 | 0.2540 | 0.5077 | 0.0004 | 0.626 |
| 121 | 3.61 | 0.1082 | 0.3172 | 0.6331 | 0.0002 | 0.502 |
| 122 | 3.62 | 0.1043 | 0.3051 | 0.6088 | 0.0001 | 0.521 |
| 123 | 3.68 | 0.0960 | 0.2815 | 0.5618 | 0.0004 | 0.565 |
| 124 | 3.69 | 0.1030 | 0.3051 | 0.6098 | 0.0011 | 0.520 |
| 125 | 3.75 | 0.1034 | 0.3041 | 0.6072 | 0.0007 | 0.522 |
| 126 | 3.80 | 0.1013 | 0.2944 | 0.5871 | 0.0009 | 0.539 |
| 127 | 3.83 | 0.1114 | 0.3437 | 0.6896 | 0.0029 | 0.459 |
| 128 | 3.86 | 0.1162 | 0.3516 | 0.7041 | 0.0038 | 0.448 |
| 129 | 3.88 | 0.1164 | 0.3576 | 0.7173 | 0.0042 | 0.440 |
| 130 | 3.95 | 0.1079 | 0.3122 | 0.6224 | 0.0012 | 0.508 |
| 131 | 4.03 | 0.0870 | 0.2496 | 0.4970 | 0.0006 | 0.636 |
| 132 | 4.04 | 0.0921 | 0.2625 | 0.5225 | 0.0044 | 0.596 |
| 133 | 4.13 | 0.0848 | 0.2413 | 0.4801 | 0.0067 | 0.642 |
| 134 | 4.22 | 0.0926 | 0.2674 | 0.5329 | 0.0034 | 0.588 |
| 135 | 4.27 | 0.0991 | 0.2855 | 0.5689 | 0.0092 | 0.540 |
| 136 | 4.31 | 0.0890 | 0.2585 | 0.5154 | 0.0061 | 0.602 |
| 137 | 4.36 | 0.0889 | 0.2558 | 0.5097 | 0.0019 | 0.617 |
| 138 | 4.38 | 0.0933 | 0.2681 | 0.5340 | 0.0135 | 0.565 |
| 139 | 4.41 | 0.0835 | 0.2401 | 0.4783 | 0.0037 | 0.653 |
| 140 | 4.42 | 0.0825 | 0.2355 | 0.4688 | 0.0045 | 0.663 |
| 141 | 4.45 | 0.0821 | 0.2334 | 0.4644 | 0.0065 | 0.663 |
| 142 | 4.51 | 0.0877 | 0.2480 | 0.4932 | 0.0064 | 0.626 |
| 143 | 4.56 | 0.0807 | 0.2278 | 0.4530 | 0.0077 | 0.676 |
| 144 | 4.62 | 0.0811 | 0.2282 | 0.4536 | 0.0255 | 0.627 |
| 145 | 4.70 | 0.0713 | 0.2005 | 0.3984 | 0.0501 | 0.635 |
| 146 | 4.72 | 0.0669 | 0.1880 | 0.3735 | 0.0684 | 0.621 |
| 147 | 4.78 | 0.0684 | 0.1915 | 0.3804 | 0.0075 | 0.800 |
| 148 | 4.83 | 0.0749 | 0.2085 | 0.4140 | 0.0276 | 0.674 |
| 149 | 4.85 | 0.0774 | 0.2157 | 0.4282 | 0.0303 | 0.647 |
| 150 | 4.94 | 0.0662 | 0.1834 | 0.3639 | 0.0079 | 0.832 |
| 151 | 4.98 | 0.0684 | 0.1900 | 0.3771 | 0.0197 | 0.759 |
| 152 | 5.00 | 0.0705 | 0.1955 | 0.3879 | 0.0240 | 0.725 |
| 153 | 5.02 | 0.0660 | 0.1827 | 0.3624 | 0.0304 | 0.747 |
| 154 | 5.05 | 0.0695 | 0.1916 | 0.3800 | 0.0008 | 0.827 |
| 155 | 5.06 | 0.0759 | 0.2095 | 0.4155 | 0.0026 | 0.750 |
| 156 | 5.10 | 0.0748 | 0.2066 | 0.4097 | 0.0573 | 0.603 |
| 157 | 5.11 | 0.0716 | 0.1976 | 0.3919 | 0.0113 | 0.762 |
| 158 | 5.14 | 0.0686 | 0.1896 | 0.3760 | 0.0480 | 0.670 |
| 159 | 5.18 | 0.0810 | 0.2235 | 0.4432 | 0.0027 | 0.704 |
| 160 | 5.20 | 0.0831 | 0.2293 | 0.4547 | 0.1982 | 0.372 |
| 161 | 5.26 | 0.1048 | 0.2889 | 0.5728 | 0.0043 | 0.543 |
| 162 | 5.30 | 0.0907 | 0.2497 | 0.4951 | 0.0630 | 0.509 |
| 163 | 5.31 | 0.0992 | 0.2727 | 0.5405 | 0.0763 | 0.456 |
| 164 | 5.34 | 0.1029 | 0.2826 | 0.5601 | 0.0984 | 0.418 |
| 165 | 5.40 | 0.1066 | 0.2923 | 0.5793 | 0.2044 | 0.320 |
| 166 | 5.45 | 0.0752 | 0.2060 | 0.4082 | 0.0024 | 0.764 |
| 167 | 5.50 | 0.1042 | 0.2849 | 0.5644 | 0.0000 | 0.559 |
| 168 | 5.55 | 0.0933 | 0.2549 | 0.5049 | 0.3601 | 0.259 |
| 169 | 6.59 | 0.0257 | 0.0807 | 0.1623 | 0.0001 | 1.97 |
| 170 | 6.62 | 0.0249 | 0.0781 | 0.1569 | 0.0000 | 2.04 |
| 171 | 6.75 | 0.0100 | 0.0288 | 0.0574 | 0.0001 | 5.51 |
| 172 | 6.93 | 0.0080 | 0.0231 | 0.0459 | 0.0000 | 6.89 |
| 173 | 7.01 | 0.0042 | 0.0117 | 0.0231 | 0.0004 | 13.2 |
| 174 | 7.15 | 0.0047 | 0.0124 | 0.0245 | 0.0002 | 12.7 |
| 175 | 7.25 | 0.0128 | 0.0357 | 0.0708 | 0.0009 | 4.35 |
| 176 | 7.30 | 0.0129 | 0.0359 | 0.0712 | 0.0000 | 4.43 |
| 177 | 7.36 | 0.0117 | 0.0323 | 0.0641 | 0.0010 | 4.78 |
| 178 | 7.37 | 0.0187 | 0.0518 | 0.1028 | 0.0000 | 3.07 |
| 179 | 7.42 | 0.0185 | 0.0510 | 0.1012 | 0.0003 | 3.10 |
| 180 | 7.55 | 0.0083 | 0.0230 | 0.0456 | 0.0006 | 6.76 |

Over the whole mesh at 300 K, with the branches numbered by frequency and the means weighted by heat capacity:

| Branch | Mean THz | Heat capacity (kJ/(m³ K)) | Mean speed (km/s) | Mean width (THz) | Particle conductivity (mW/(m K)) |
| --- | --- | --- | --- | --- | --- |
| 1 | 0.55 | 13.6 | 1.160 | 0.0292 | 54.3 |
| 2 | 0.65 | 13.6 | 1.084 | 0.0291 | 48.9 |
| 3 | 0.80 | 13.5 | 0.917 | 0.0416 | 45.9 |
| 4 | 0.89 | 13.8 | 0.782 | 0.0448 | 23.2 |
| 5 | 0.97 | 13.8 | 0.703 | 0.0528 | 15.7 |
| 6 | 1.04 | 13.7 | 0.509 | 0.0547 | 4.5 |
| 7 | 1.09 | 13.7 | 0.558 | 0.0555 | 6.8 |
| 8 | 1.13 | 13.7 | 0.597 | 0.0569 | 7.3 |
| 9 | 1.18 | 13.7 | 0.477 | 0.0591 | 3.7 |
| 10 | 1.21 | 13.7 | 0.336 | 0.0644 | 1.8 |
| 11 | 1.25 | 13.7 | 0.335 | 0.0635 | 2.4 |
| 12 | 1.28 | 13.7 | 0.305 | 0.0659 | 1.4 |
| 13 | 1.30 | 13.7 | 0.286 | 0.0667 | 1.2 |
| 14 | 1.33 | 13.7 | 0.268 | 0.0670 | 1.0 |
| 15 | 1.36 | 13.7 | 0.254 | 0.0674 | 1.2 |
| 16 | 1.38 | 13.7 | 0.224 | 0.0690 | 0.7 |
| 17 | 1.40 | 13.7 | 0.218 | 0.0692 | 0.6 |
| 18 | 1.42 | 13.7 | 0.268 | 0.0685 | 1.1 |
| 19 | 1.45 | 13.7 | 0.220 | 0.0691 | 0.8 |
| 20 | 1.47 | 13.7 | 0.222 | 0.0689 | 0.7 |
| 21 | 1.49 | 13.7 | 0.194 | 0.0678 | 0.6 |
| 22 | 1.51 | 13.7 | 0.195 | 0.0680 | 0.5 |
| 23 | 1.53 | 13.7 | 0.174 | 0.0685 | 0.5 |
| 24 | 1.54 | 13.7 | 0.190 | 0.0667 | 0.6 |
| 25 | 1.56 | 13.7 | 0.187 | 0.0680 | 0.5 |
| 26 | 1.57 | 13.7 | 0.205 | 0.0686 | 0.6 |
| 27 | 1.59 | 13.7 | 0.180 | 0.0694 | 0.5 |
| 28 | 1.61 | 13.7 | 0.182 | 0.0686 | 0.5 |
| 29 | 1.62 | 13.7 | 0.197 | 0.0688 | 0.8 |
| 30 | 1.64 | 13.7 | 0.185 | 0.0696 | 0.5 |
| 31 | 1.65 | 13.7 | 0.167 | 0.0700 | 0.4 |
| 32 | 1.67 | 13.7 | 0.166 | 0.0698 | 0.5 |
| 33 | 1.68 | 13.7 | 0.209 | 0.0686 | 0.7 |
| 34 | 1.70 | 13.7 | 0.141 | 0.0700 | 0.3 |
| 35 | 1.71 | 13.7 | 0.146 | 0.0702 | 0.3 |
| 36 | 1.72 | 13.7 | 0.131 | 0.0708 | 0.2 |
| 37 | 1.74 | 13.7 | 0.148 | 0.0709 | 0.3 |
| 38 | 1.75 | 13.7 | 0.166 | 0.0717 | 0.4 |
| 39 | 1.77 | 13.7 | 0.140 | 0.0720 | 0.3 |
| 40 | 1.78 | 13.7 | 0.124 | 0.0728 | 0.2 |
| 41 | 1.79 | 13.7 | 0.172 | 0.0723 | 0.4 |
| 42 | 1.81 | 13.7 | 0.122 | 0.0739 | 0.2 |
| 43 | 1.82 | 13.7 | 0.161 | 0.0729 | 0.4 |
| 44 | 1.83 | 13.7 | 0.129 | 0.0738 | 0.2 |
| 45 | 1.85 | 13.7 | 0.143 | 0.0755 | 0.3 |
| 46 | 1.86 | 13.7 | 0.137 | 0.0748 | 0.2 |
| 47 | 1.87 | 13.7 | 0.122 | 0.0752 | 0.2 |
| 48 | 1.89 | 13.7 | 0.112 | 0.0751 | 0.2 |
| 49 | 1.90 | 13.7 | 0.150 | 0.0774 | 0.3 |
| 50 | 1.92 | 13.7 | 0.141 | 0.0783 | 0.2 |
| 51 | 1.93 | 13.7 | 0.135 | 0.0803 | 0.3 |
| 52 | 1.95 | 13.7 | 0.130 | 0.0784 | 0.2 |
| 53 | 1.96 | 13.7 | 0.138 | 0.0799 | 0.3 |
| 54 | 1.98 | 13.7 | 0.131 | 0.0808 | 0.2 |
| 55 | 2.00 | 13.7 | 0.138 | 0.0811 | 0.2 |
| 56 | 2.02 | 13.7 | 0.133 | 0.0816 | 0.2 |
| 57 | 2.03 | 13.7 | 0.139 | 0.0823 | 0.2 |
| 58 | 2.05 | 13.7 | 0.115 | 0.0825 | 0.2 |
| 59 | 2.06 | 13.7 | 0.142 | 0.0827 | 0.2 |
| 60 | 2.08 | 13.7 | 0.147 | 0.0833 | 0.2 |
| 61 | 2.10 | 13.7 | 0.169 | 0.0834 | 0.3 |
| 62 | 2.11 | 13.6 | 0.136 | 0.0842 | 0.2 |
| 63 | 2.13 | 13.6 | 0.151 | 0.0832 | 0.3 |
| 64 | 2.15 | 13.6 | 0.159 | 0.0835 | 0.3 |
| 65 | 2.17 | 13.6 | 0.148 | 0.0842 | 0.3 |
| 66 | 2.19 | 13.6 | 0.169 | 0.0837 | 0.3 |
| 67 | 2.21 | 13.6 | 0.132 | 0.0861 | 0.2 |
| 68 | 2.23 | 13.6 | 0.184 | 0.0867 | 0.4 |
| 69 | 2.24 | 13.6 | 0.174 | 0.0871 | 0.4 |
| 70 | 2.26 | 13.6 | 0.173 | 0.0888 | 0.4 |
| 71 | 2.28 | 13.6 | 0.144 | 0.0886 | 0.2 |
| 72 | 2.30 | 13.6 | 0.148 | 0.0896 | 0.2 |
| 73 | 2.32 | 13.6 | 0.145 | 0.0910 | 0.2 |
| 74 | 2.34 | 13.6 | 0.142 | 0.0917 | 0.2 |
| 75 | 2.36 | 13.6 | 0.167 | 0.0940 | 0.3 |
| 76 | 2.38 | 13.6 | 0.127 | 0.0954 | 0.2 |
| 77 | 2.40 | 13.6 | 0.141 | 0.0960 | 0.2 |
| 78 | 2.42 | 13.6 | 0.158 | 0.0976 | 0.2 |
| 79 | 2.44 | 13.6 | 0.158 | 0.0984 | 0.3 |
| 80 | 2.46 | 13.6 | 0.131 | 0.1002 | 0.2 |
| 81 | 2.48 | 13.6 | 0.128 | 0.1020 | 0.2 |
| 82 | 2.50 | 13.6 | 0.136 | 0.1041 | 0.2 |
| 83 | 2.53 | 13.6 | 0.157 | 0.1051 | 0.2 |
| 84 | 2.55 | 13.6 | 0.160 | 0.1061 | 0.2 |
| 85 | 2.57 | 13.6 | 0.143 | 0.1079 | 0.2 |
| 86 | 2.60 | 13.6 | 0.131 | 0.1123 | 0.2 |
| 87 | 2.62 | 13.6 | 0.171 | 0.1108 | 0.3 |
| 88 | 2.64 | 13.6 | 0.164 | 0.1152 | 0.2 |
| 89 | 2.66 | 13.6 | 0.145 | 0.1157 | 0.2 |
| 90 | 2.68 | 13.6 | 0.143 | 0.1174 | 0.2 |
| 91 | 2.71 | 13.6 | 0.133 | 0.1216 | 0.2 |
| 92 | 2.73 | 13.6 | 0.131 | 0.1275 | 0.1 |
| 93 | 2.75 | 13.6 | 0.170 | 0.1285 | 0.2 |
| 94 | 2.78 | 13.6 | 0.142 | 0.1337 | 0.1 |
| 95 | 2.80 | 13.6 | 0.166 | 0.1392 | 0.2 |
| 96 | 2.82 | 13.5 | 0.140 | 0.1436 | 0.1 |
| 97 | 2.85 | 13.5 | 0.192 | 0.1450 | 0.3 |
| 98 | 2.88 | 13.5 | 0.173 | 0.1509 | 0.2 |
| 99 | 2.92 | 13.5 | 0.177 | 0.1581 | 0.2 |
| 100 | 2.95 | 13.5 | 0.180 | 0.1653 | 0.2 |
| 101 | 2.98 | 13.5 | 0.184 | 0.1677 | 0.2 |
| 102 | 3.01 | 13.5 | 0.185 | 0.1744 | 0.2 |
| 103 | 3.03 | 13.5 | 0.183 | 0.1822 | 0.2 |
| 104 | 3.06 | 13.5 | 0.204 | 0.1854 | 0.2 |
| 105 | 3.09 | 13.5 | 0.174 | 0.1921 | 0.1 |
| 106 | 3.11 | 13.5 | 0.169 | 0.2003 | 0.1 |
| 107 | 3.13 | 13.5 | 0.176 | 0.2046 | 0.1 |
| 108 | 3.17 | 13.5 | 0.165 | 0.2138 | 0.1 |
| 109 | 3.20 | 13.5 | 0.173 | 0.2194 | 0.1 |
| 110 | 3.24 | 13.5 | 0.196 | 0.2268 | 0.2 |
| 111 | 3.28 | 13.5 | 0.170 | 0.2413 | 0.1 |
| 112 | 3.31 | 13.5 | 0.156 | 0.2482 | 0.1 |
| 113 | 3.34 | 13.5 | 0.157 | 0.2569 | 0.1 |
| 114 | 3.37 | 13.5 | 0.156 | 0.2657 | 0.1 |
| 115 | 3.40 | 13.4 | 0.139 | 0.2727 | 0.1 |
| 116 | 3.43 | 13.4 | 0.141 | 0.2744 | 0.1 |
| 117 | 3.46 | 13.4 | 0.130 | 0.2823 | 0.1 |
| 118 | 3.49 | 13.4 | 0.129 | 0.2841 | 0.1 |
| 119 | 3.52 | 13.4 | 0.128 | 0.2874 | 0.1 |
| 120 | 3.55 | 13.4 | 0.135 | 0.2886 | 0.1 |
| 121 | 3.59 | 13.4 | 0.144 | 0.2935 | 0.1 |
| 122 | 3.64 | 13.4 | 0.155 | 0.2971 | 0.1 |
| 123 | 3.70 | 13.4 | 0.118 | 0.2938 | 0.0 |
| 124 | 3.74 | 13.4 | 0.134 | 0.2996 | 0.1 |
| 125 | 3.78 | 13.4 | 0.130 | 0.2952 | 0.1 |
| 126 | 3.81 | 13.4 | 0.118 | 0.3033 | 0.0 |
| 127 | 3.86 | 13.4 | 0.181 | 0.3156 | 0.1 |
| 128 | 3.90 | 13.3 | 0.196 | 0.3393 | 0.1 |
| 129 | 3.93 | 13.3 | 0.205 | 0.3310 | 0.1 |
| 130 | 3.98 | 13.3 | 0.157 | 0.3065 | 0.1 |
| 131 | 4.02 | 13.3 | 0.098 | 0.2867 | 0.0 |
| 132 | 4.05 | 13.3 | 0.146 | 0.2828 | 0.1 |
| 133 | 4.11 | 13.3 | 0.237 | 0.2681 | 0.2 |
| 134 | 4.17 | 13.3 | 0.371 | 0.2796 | 0.5 |
| 135 | 4.22 | 13.3 | 0.461 | 0.2706 | 0.8 |
| 136 | 4.29 | 13.3 | 0.159 | 0.2646 | 0.1 |
| 137 | 4.34 | 13.2 | 0.135 | 0.2819 | 0.1 |
| 138 | 4.38 | 13.2 | 0.112 | 0.2731 | 0.1 |
| 139 | 4.43 | 13.2 | 0.130 | 0.2629 | 0.1 |
| 140 | 4.47 | 13.2 | 0.264 | 0.2479 | 0.3 |
| 141 | 4.51 | 13.2 | 0.393 | 0.2444 | 0.9 |
| 142 | 4.56 | 13.2 | 0.246 | 0.2392 | 0.4 |
| 143 | 4.61 | 13.2 | 0.273 | 0.2327 | 0.4 |
| 144 | 4.64 | 13.2 | 0.142 | 0.2508 | 0.1 |
| 145 | 4.69 | 13.2 | 0.095 | 0.2516 | 0.0 |
| 146 | 4.72 | 13.1 | 0.062 | 0.2654 | 0.0 |
| 147 | 4.76 | 13.1 | 0.107 | 0.2121 | 0.1 |
| 148 | 4.82 | 13.1 | 0.199 | 0.2135 | 0.2 |
| 149 | 4.85 | 13.1 | 0.314 | 0.2141 | 0.5 |
| 150 | 4.89 | 13.1 | 0.206 | 0.2032 | 0.3 |
| 151 | 4.93 | 13.1 | 0.304 | 0.2129 | 0.5 |
| 152 | 4.98 | 13.1 | 0.083 | 0.2168 | 0.0 |
| 153 | 5.00 | 13.1 | 0.105 | 0.2169 | 0.1 |
| 154 | 5.03 | 13.1 | 0.115 | 0.2260 | 0.1 |
| 155 | 5.08 | 13.0 | 0.122 | 0.2621 | 0.1 |
| 156 | 5.10 | 13.0 | 0.106 | 0.2877 | 0.0 |
| 157 | 5.14 | 13.0 | 0.090 | 0.2833 | 0.0 |
| 158 | 5.16 | 13.0 | 0.061 | 0.3405 | 0.0 |
| 159 | 5.19 | 13.0 | 0.038 | 0.3518 | 0.0 |
| 160 | 5.21 | 13.0 | 0.041 | 0.4345 | 0.0 |
| 161 | 5.27 | 13.0 | 0.080 | 0.3268 | 0.0 |
| 162 | 5.30 | 13.0 | 0.120 | 0.3218 | 0.0 |
| 163 | 5.32 | 13.0 | 0.100 | 0.3687 | 0.0 |
| 164 | 5.34 | 13.0 | 0.091 | 0.3499 | 0.0 |
| 165 | 5.40 | 13.0 | 0.082 | 0.3533 | 0.0 |
| 166 | 5.44 | 12.9 | 0.075 | 0.4692 | 0.0 |
| 167 | 5.49 | 12.9 | 0.029 | 0.6382 | 0.0 |
| 168 | 5.55 | 12.9 | 0.042 | 0.8443 | 0.0 |
| 169 | 6.59 | 12.6 | 0.008 | 0.0810 | 0.0 |
| 170 | 6.62 | 12.6 | 0.007 | 0.0795 | 0.0 |
| 171 | 6.75 | 12.5 | 0.006 | 0.0298 | 0.0 |
| 172 | 6.93 | 12.5 | 0.005 | 0.0230 | 0.0 |
| 173 | 7.01 | 12.4 | 0.007 | 0.0126 | 0.0 |
| 174 | 7.15 | 12.4 | 0.006 | 0.0130 | 0.0 |
| 175 | 7.25 | 12.3 | 0.005 | 0.0363 | 0.0 |
| 176 | 7.30 | 12.3 | 0.010 | 0.0368 | 0.0 |
| 177 | 7.36 | 12.3 | 0.009 | 0.0301 | 0.0 |
| 178 | 7.37 | 12.3 | 0.008 | 0.0541 | 0.0 |
| 179 | 7.42 | 12.3 | 0.005 | 0.0509 | 0.0 |
| 180 | 7.55 | 12.2 | 0.005 | 0.0238 | 0.0 |

The heat capacity comes to 2.42 MJ/(m³ K), and the last column to 0.256 W/(m K). The mean mode moves at 0.18 km/s and has a width of 0.16 THz, against a mean spacing between branches of 7.55/180 = 0.042 THz. Weighted by the particle conductivity, the median speed is 1.38 km/s, the median lifetime 6.0 ps and the median mean free path 8.4 nm.

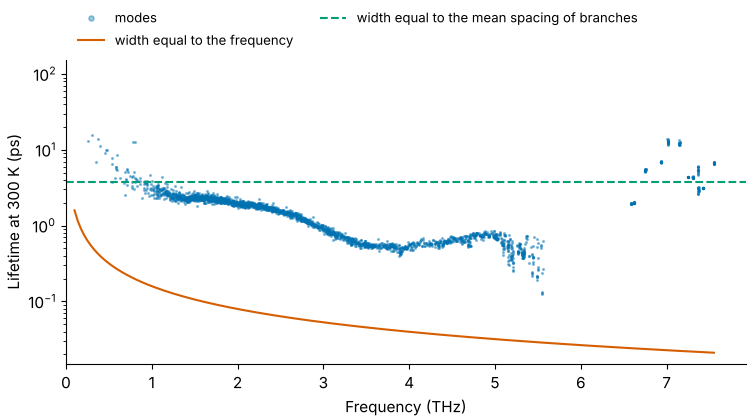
The lifetimes at 300 K of 2,500 modes of ordering F2-166, picked at random from the mesh's distinct wave vectors. Modes below the dashed line overlap their neighbours, as do some above it where branches crowd. Below the solid line a mode would hardly oscillate, and none of those drawn lies there.

#### The conductivity

Conductivities are in W/(m K). x, y and z are the Cartesian axes in which the conventional cell's unit vectors are a = (1.000, 0.005, 0.001), b = (0.264, 0.964, −0.004), c = (0.189, 0.052, 0.981).

| T (K) | xx | yy | zz | yz | xz | xy | Mean as particles | Mean between branches | Mean in total | Width ÷ frequency, capped at 100%, mean by heat capacity |
| --- | --- | --- | --- | --- | --- | --- | --- | --- | --- | --- |
| 50 | 2.297 | 2.170 | 2.175 | −0.187 | −0.089 | 0.109 | 2.003 | 0.211 | 2.214 | 0.7% |
| 100 | 1.198 | 1.130 | 1.142 | −0.127 | −0.089 | 0.101 | 0.822 | 0.334 | 1.157 | 1.6% |
| 150 | 0.917 | 0.864 | 0.882 | −0.105 | −0.081 | 0.090 | 0.526 | 0.362 | 0.888 | 2.4% |
| 200 | 0.779 | 0.733 | 0.754 | −0.091 | −0.072 | 0.080 | 0.388 | 0.367 | 0.756 | 3.2% |
| 300 | 0.634 | 0.598 | 0.619 | −0.071 | −0.057 | 0.065 | 0.256 | 0.361 | 0.617 | 4.8% |
| 400 | 0.555 | 0.526 | 0.545 | −0.059 | −0.047 | 0.054 | 0.191 | 0.350 | 0.542 | 6.3% |
| 500 | 0.504 | 0.479 | 0.496 | −0.050 | −0.040 | 0.045 | 0.153 | 0.340 | 0.493 | 7.9% |
| 600 | 0.467 | 0.445 | 0.461 | −0.044 | −0.034 | 0.039 | 0.127 | 0.331 | 0.458 | 9.5% |
| 750 | 0.428 | 0.409 | 0.423 | −0.036 | −0.028 | 0.031 | 0.102 | 0.318 | 0.420 | 11.9% |
| 900 | 0.399 | 0.383 | 0.395 | −0.030 | −0.023 | 0.026 | 0.085 | 0.307 | 0.392 | 14.3% |

At 300 K the principal values are 0.534, 0.571 and 0.747, and the terms between branches give 58% of the mean. From 300 to 600 K the mean goes as T to the power −0.43, where particles with a classical heat capacity would give −1. The value at 50 K hangs on few modes, and is the least sure.

With the heat capacity C, the mean conductivity gives the diffusivity κ/C, which sets how fast a change of temperature spreads, and the effusivity √(κC), which sets how much heat a surface takes up.

| T (K) | κ (W/(m K)) | C (MJ/(m³ K)) | Diffusivity (mm²/s) | Effusivity (W √s/(m² K)) |
| --- | --- | --- | --- | --- |
| 100 | 1.16 | 2.02 | 0.574 | 1530 |
| 300 | 0.617 | 2.42 | 0.256 | 1220 |
| 600 | 0.458 | 2.46 | 0.186 | 1060 |

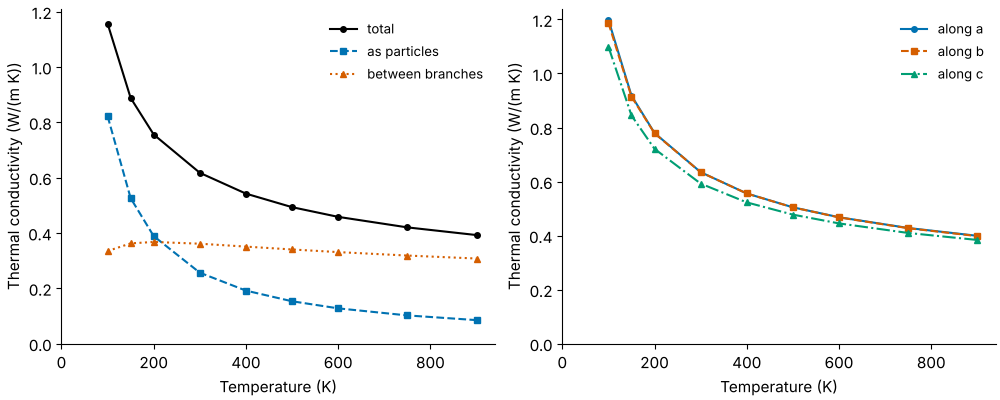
The lattice's thermal conductivity of ordering F2-166, from the first run (on a mesh, with Lorentzian lines), as the mean over directions with its two parts (left), and in total along the conventional cell's axes (right).

#### Which phonons carry it

| Frequency (THz) | Particle conductivity at 300 K (mW/(m K)) |
| --- | --- |
| 0.00 to 0.38 | 22.3 |
| 0.38 to 0.76 | 78.4 |
| 0.76 to 1.13 | 102.4 |
| 1.13 to 1.51 | 21.1 |
| 1.51 to 1.89 | 10.4 |
| 1.89 to 2.27 | 5.7 |
| 2.27 to 2.64 | 4.0 |
| 2.64 to 3.02 | 2.7 |
| 3.02 to 3.40 | 1.6 |
| 3.40 to 3.78 | 0.6 |
| 3.78 to 4.15 | 1.0 |
| 4.15 to 4.53 | 2.8 |
| 4.53 to 4.91 | 2.0 |
| 4.91 to 5.29 | 0.8 |
| 5.29 to 5.66 | 0.1 |
| 5.66 to 6.04 | 0.0 |
| 6.04 to 6.42 | 0.0 |
| 6.42 to 6.80 | 0.0 |
| 6.80 to 7.17 | 0.0 |
| 7.17 to 7.55 | 0.0 |

| Mean free path up to (nm) | Share of the particle conductivity |
| --- | --- |
| 0.12 | 0.6% |
| 0.24 | 2.4% |
| 0.48 | 7.9% |
| 0.96 | 14.3% |
| 1.9 | 20.6% |
| 3.9 | 31.5% |
| 7.7 | 47.8% |
| 15 | 63.3% |
| 31 | 87.2% |

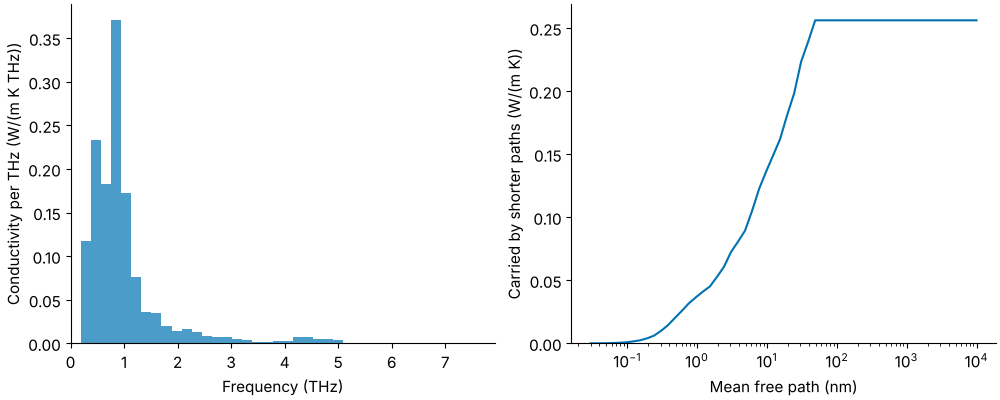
Which phonons of ordering F2-166 carry the particle part of the conductivity at 300 K, by frequency (left) and accumulated over mean free path (right). Half of it comes from under 0.8 THz, and half from paths shorter than 8.4 nm.

Walls a distance L apart add a rate of about v/L to each mode. This is the mean conductivity with them, taking the terms between branches as unchanged, beside that of an isotopically pure crystal.

| T (K) | Large crystal | L = 10 nm | L = 30 nm | L = 100 nm | L = 1,000 nm | No isotopes |
| --- | --- | --- | --- | --- | --- | --- |
| 100 | 1.16 | 0.615 | 0.769 | 0.942 | 1.12 | 1.16 |
| 300 | 0.617 | 0.503 | 0.552 | 0.589 | 0.614 | 0.618 |
| 600 | 0.458 | 0.417 | 0.438 | 0.450 | 0.457 | 0.458 |

#### Convergence

At 300 K, as means over directions in W/(m K):

| Run | Wave vectors | Range of the constants (Å) | As particles | Between branches | Total |
| --- | --- | --- | --- | --- | --- |
| Main | 64 | 5.28 | 0.256 | 0.361 | 0.617 |
| Coarser mesh | 27 | 5.28 | 0.226 | 0.348 | 0.574 |
| Coarser mesh and shorter range | 27 | 4.33 | 0.238 | 0.349 | 0.586 |

The runs' differences give an error bar on the mean at 300 K. Where the finer mesh gives more, what a mesh misses is taken to go as its spacing.

| Source | Arithmetic | Change (W/(m K)) |
| --- | --- | --- |
| Mesh, carried on to an endless one | (0.617 − 0.574)/(∛(64/27) − 1) | 0.129 |
| Range of the constants | 0.586 − 0.574 | 0.012 |

The root of the sum of their squares is 0.130 W/(m K).

A finite mesh misses the longest sound waves, and relaxation times treat collisions that keep the crystal momentum as if they resisted the flow. Both tend to make the value too low, and leaving out four-phonon scattering and defects makes it too high.

### Ordering F2-1

The structure (60 atoms in the primitive cell) is at rest in the potential, and its harmonic constants come from a supercell of 2700 atoms.

#### How anharmonic it is

Six supercells were drawn at each temperature from the harmonic phonons' own distribution of displacements, with zero-point motion and without modes under 0.3 THz. The measure is the rms of the force that the harmonic constants miss, over the rms of the whole force. The test's supercell is smaller than the phonons', and has harmonic constants of its own. Perturbation theory is taken here to be rough where that passes 0.4.

| T (K) | All atoms | Na | Zn | Ag | Au | Hg | Tl |
| --- | --- | --- | --- | --- | --- | --- | --- |
| 100 | 0.193 | 0.131 | 0.179 | 0.178 | 0.205 | 0.185 | 0.176 |
| 300 | 0.336 | 0.217 | 0.318 | 0.327 | 0.354 | 0.289 | 0.293 |
| 600 | 0.468 | 0.278 | 0.463 | 0.438 | 0.480 | 0.459 | 0.465 |

#### Third-order force constants

Each atom of the primitive cell was moved by ±0.03 Å along each axis, together with each atom within 5.29 Å of it, in a supercell of 120 atoms. That took 92,016 supercells. From the force F on a third atom, Φ = −[F(+,+) − F(+,−) − F(−,+) + F(−,−)]/(4h²), where h is the step. The constants were kept for the 54,996 ordered sets of three atoms, the first in the primitive cell, that all lie within that range of one another. They should not depend on the order of the three, and averaging over the orders changed them by 1.17%. They should also sum to zero over any one atom, since moving the whole crystal costs nothing. The cut-off breaks that rule slightly, and restoring it changed them by 1.50%.

#### Widths

A mode decays into two others, or merges with one, at a rate given by the golden rule, and its width is that rate over 2π. The sum runs over a mesh of 64 wave vectors, of which 36 are distinct, with tetrahedra for the conservation of energy. Natural isotopes add a width that doesn't depend on temperature. Widths here are full widths in THz, and a lifetime is τ = 1/(2π × width). These are the optical modes at Γ. The rule fails for a mode that is wider than its frequency, and overstates the isotopes' width in a flat branch. No separate long-range electric term is added to the phonons, so the splitting of longitudinal from transverse optical modes is missing at Γ and rough near it.

| Mode | THz | Width at 100 K | 300 K | 600 K | From isotopes | Lifetime at 300 K (ps) |
| --- | --- | --- | --- | --- | --- | --- |
| 4 | 1.01 | 0.0203 | 0.0666 | 0.1343 | 0.0000 | 2.39 |
| 5 | 1.03 | 0.0204 | 0.0669 | 0.1350 | 0.0000 | 2.38 |
| 6 | 1.06 | 0.0183 | 0.0606 | 0.1224 | 0.0000 | 2.63 |
| 7 | 1.07 | 0.0175 | 0.0576 | 0.1163 | 0.0000 | 2.76 |
| 8 | 1.18 | 0.0189 | 0.0625 | 0.1263 | 0.0000 | 2.54 |
| 9 | 1.18 | 0.0180 | 0.0599 | 0.1211 | 0.0000 | 2.66 |
| 10 | 1.23 | 0.0194 | 0.0650 | 0.1314 | 0.0000 | 2.45 |
| 11 | 1.25 | 0.0193 | 0.0648 | 0.1311 | 0.0000 | 2.45 |
| 12 | 1.30 | 0.0228 | 0.0754 | 0.1523 | 0.0000 | 2.11 |
| 13 | 1.31 | 0.0220 | 0.0724 | 0.1462 | 0.0000 | 2.20 |
| 14 | 1.32 | 0.0216 | 0.0715 | 0.1443 | 0.0000 | 2.23 |
| 15 | 1.35 | 0.0194 | 0.0639 | 0.1290 | 0.0000 | 2.49 |
| 16 | 1.36 | 0.0210 | 0.0697 | 0.1408 | 0.0000 | 2.28 |
| 17 | 1.40 | 0.0204 | 0.0677 | 0.1368 | 0.0000 | 2.35 |
| 18 | 1.41 | 0.0193 | 0.0637 | 0.1285 | 0.0000 | 2.50 |
| 19 | 1.42 | 0.0169 | 0.0558 | 0.1127 | 0.0000 | 2.85 |
| 20 | 1.44 | 0.0211 | 0.0703 | 0.1421 | 0.0000 | 2.26 |
| 21 | 1.45 | 0.0215 | 0.0721 | 0.1459 | 0.0000 | 2.21 |
| 22 | 1.47 | 0.0193 | 0.0652 | 0.1319 | 0.0000 | 2.44 |
| 23 | 1.51 | 0.0204 | 0.0683 | 0.1381 | 0.0000 | 2.33 |
| 24 | 1.52 | 0.0192 | 0.0644 | 0.1302 | 0.0000 | 2.47 |
| 25 | 1.54 | 0.0165 | 0.0548 | 0.1107 | 0.0000 | 2.90 |
| 26 | 1.55 | 0.0160 | 0.0535 | 0.1081 | 0.0000 | 2.98 |
| 27 | 1.60 | 0.0201 | 0.0669 | 0.1351 | 0.0000 | 2.38 |
| 28 | 1.61 | 0.0190 | 0.0629 | 0.1270 | 0.0000 | 2.53 |
| 29 | 1.62 | 0.0218 | 0.0717 | 0.1446 | 0.0000 | 2.22 |
| 30 | 1.62 | 0.0195 | 0.0651 | 0.1315 | 0.0000 | 2.45 |
| 31 | 1.64 | 0.0219 | 0.0735 | 0.1487 | 0.0000 | 2.16 |
| 32 | 1.66 | 0.0212 | 0.0706 | 0.1426 | 0.0000 | 2.25 |
| 33 | 1.67 | 0.0221 | 0.0735 | 0.1486 | 0.0001 | 2.16 |
| 34 | 1.69 | 0.0201 | 0.0671 | 0.1357 | 0.0000 | 2.37 |
| 35 | 1.69 | 0.0227 | 0.0759 | 0.1534 | 0.0000 | 2.10 |
| 36 | 1.71 | 0.0183 | 0.0613 | 0.1239 | 0.0000 | 2.60 |
| 37 | 1.73 | 0.0229 | 0.0763 | 0.1542 | 0.0000 | 2.09 |
| 38 | 1.75 | 0.0219 | 0.0724 | 0.1461 | 0.0001 | 2.20 |
| 39 | 1.77 | 0.0221 | 0.0736 | 0.1487 | 0.0000 | 2.16 |
| 40 | 1.77 | 0.0226 | 0.0754 | 0.1525 | 0.0000 | 2.11 |
| 41 | 1.79 | 0.0217 | 0.0725 | 0.1466 | 0.0000 | 2.19 |
| 42 | 1.81 | 0.0225 | 0.0749 | 0.1513 | 0.0000 | 2.13 |
| 43 | 1.81 | 0.0230 | 0.0761 | 0.1536 | 0.0000 | 2.09 |
| 44 | 1.83 | 0.0211 | 0.0699 | 0.1411 | 0.0000 | 2.28 |
| 45 | 1.84 | 0.0209 | 0.0698 | 0.1410 | 0.0000 | 2.28 |
| 46 | 1.85 | 0.0204 | 0.0684 | 0.1383 | 0.0000 | 2.33 |
| 47 | 1.86 | 0.0219 | 0.0726 | 0.1467 | 0.0000 | 2.19 |
| 48 | 1.87 | 0.0226 | 0.0753 | 0.1521 | 0.0000 | 2.11 |
| 49 | 1.89 | 0.0241 | 0.0801 | 0.1619 | 0.0000 | 1.99 |
| 50 | 1.90 | 0.0230 | 0.0768 | 0.1552 | 0.0000 | 2.07 |
| 51 | 1.91 | 0.0249 | 0.0825 | 0.1667 | 0.0000 | 1.93 |
| 52 | 1.92 | 0.0241 | 0.0799 | 0.1614 | 0.0000 | 1.99 |
| 53 | 1.93 | 0.0238 | 0.0790 | 0.1595 | 0.0000 | 2.01 |
| 54 | 1.96 | 0.0232 | 0.0770 | 0.1556 | 0.0000 | 2.07 |
| 55 | 1.96 | 0.0220 | 0.0728 | 0.1469 | 0.0000 | 2.19 |
| 56 | 1.98 | 0.0227 | 0.0748 | 0.1510 | 0.0000 | 2.13 |
| 57 | 2.01 | 0.0228 | 0.0753 | 0.1520 | 0.0001 | 2.11 |
| 58 | 2.04 | 0.0231 | 0.0764 | 0.1542 | 0.0001 | 2.08 |
| 59 | 2.07 | 0.0237 | 0.0776 | 0.1566 | 0.0001 | 2.05 |
| 60 | 2.08 | 0.0274 | 0.0903 | 0.1823 | 0.0001 | 1.76 |
| 61 | 2.10 | 0.0244 | 0.0801 | 0.1617 | 0.0001 | 1.98 |
| 62 | 2.14 | 0.0248 | 0.0809 | 0.1632 | 0.0001 | 1.97 |
| 63 | 2.17 | 0.0253 | 0.0821 | 0.1656 | 0.0001 | 1.94 |
| 64 | 2.19 | 0.0258 | 0.0838 | 0.1690 | 0.0001 | 1.90 |
| 65 | 2.21 | 0.0255 | 0.0829 | 0.1671 | 0.0001 | 1.92 |
| 66 | 2.22 | 0.0258 | 0.0834 | 0.1681 | 0.0001 | 1.90 |
| 67 | 2.24 | 0.0231 | 0.0749 | 0.1510 | 0.0000 | 2.12 |
| 68 | 2.26 | 0.0276 | 0.0890 | 0.1793 | 0.0001 | 1.79 |
| 69 | 2.27 | 0.0266 | 0.0860 | 0.1733 | 0.0000 | 1.85 |
| 70 | 2.30 | 0.0291 | 0.0942 | 0.1899 | 0.0001 | 1.69 |
| 71 | 2.30 | 0.0286 | 0.0921 | 0.1856 | 0.0001 | 1.73 |
| 72 | 2.31 | 0.0289 | 0.0925 | 0.1863 | 0.0001 | 1.72 |
| 73 | 2.34 | 0.0276 | 0.0889 | 0.1791 | 0.0001 | 1.79 |
| 74 | 2.37 | 0.0251 | 0.0809 | 0.1630 | 0.0000 | 1.97 |
| 75 | 2.38 | 0.0295 | 0.0948 | 0.1911 | 0.0001 | 1.68 |
| 76 | 2.39 | 0.0270 | 0.0864 | 0.1740 | 0.0001 | 1.84 |
| 77 | 2.43 | 0.0307 | 0.0985 | 0.1984 | 0.0000 | 1.61 |
| 78 | 2.44 | 0.0293 | 0.0936 | 0.1885 | 0.0001 | 1.70 |
| 79 | 2.46 | 0.0312 | 0.0993 | 0.1998 | 0.0001 | 1.60 |
| 80 | 2.49 | 0.0299 | 0.0961 | 0.1935 | 0.0001 | 1.66 |
| 81 | 2.52 | 0.0299 | 0.0974 | 0.1965 | 0.0000 | 1.63 |
| 82 | 2.56 | 0.0344 | 0.1087 | 0.2185 | 0.0002 | 1.46 |
| 83 | 2.58 | 0.0342 | 0.1076 | 0.2164 | 0.0001 | 1.48 |
| 84 | 2.60 | 0.0336 | 0.1053 | 0.2117 | 0.0001 | 1.51 |
| 85 | 2.62 | 0.0350 | 0.1096 | 0.2201 | 0.0001 | 1.45 |
| 86 | 2.63 | 0.0362 | 0.1133 | 0.2277 | 0.0001 | 1.40 |
| 87 | 2.64 | 0.0376 | 0.1175 | 0.2360 | 0.0001 | 1.35 |
| 88 | 2.66 | 0.0301 | 0.0943 | 0.1895 | 0.0000 | 1.69 |
| 89 | 2.66 | 0.0359 | 0.1118 | 0.2245 | 0.0001 | 1.42 |
| 90 | 2.68 | 0.0400 | 0.1246 | 0.2502 | 0.0000 | 1.28 |
| 91 | 2.69 | 0.0333 | 0.1032 | 0.2072 | 0.0001 | 1.54 |
| 92 | 2.70 | 0.0384 | 0.1194 | 0.2397 | 0.0001 | 1.33 |
| 93 | 2.71 | 0.0384 | 0.1190 | 0.2389 | 0.0001 | 1.34 |
| 94 | 2.78 | 0.0444 | 0.1372 | 0.2754 | 0.0001 | 1.16 |
| 95 | 2.82 | 0.0450 | 0.1384 | 0.2777 | 0.0001 | 1.15 |
| 96 | 2.84 | 0.0427 | 0.1329 | 0.2670 | 0.0001 | 1.20 |
| 97 | 2.87 | 0.0453 | 0.1393 | 0.2794 | 0.0002 | 1.14 |
| 98 | 2.91 | 0.0484 | 0.1495 | 0.3000 | 0.0001 | 1.06 |
| 99 | 2.96 | 0.0498 | 0.1511 | 0.3027 | 0.0001 | 1.05 |
| 100 | 2.99 | 0.0551 | 0.1672 | 0.3349 | 0.0001 | 0.952 |
| 101 | 3.01 | 0.0564 | 0.1708 | 0.3421 | 0.0001 | 0.931 |
| 102 | 3.05 | 0.0557 | 0.1684 | 0.3371 | 0.0001 | 0.945 |
| 103 | 3.07 | 0.0653 | 0.1972 | 0.3947 | 0.0001 | 0.807 |
| 104 | 3.08 | 0.0639 | 0.1923 | 0.3849 | 0.0001 | 0.827 |
| 105 | 3.13 | 0.0627 | 0.1893 | 0.3789 | 0.0002 | 0.840 |
| 106 | 3.16 | 0.0674 | 0.2014 | 0.4029 | 0.0001 | 0.790 |
| 107 | 3.18 | 0.0749 | 0.2238 | 0.4475 | 0.0002 | 0.711 |
| 108 | 3.18 | 0.0654 | 0.1956 | 0.3911 | 0.0001 | 0.813 |
| 109 | 3.24 | 0.0705 | 0.2079 | 0.4152 | 0.0001 | 0.765 |
| 110 | 3.25 | 0.0868 | 0.2607 | 0.5217 | 0.0003 | 0.610 |
| 111 | 3.27 | 0.0769 | 0.2286 | 0.4568 | 0.0001 | 0.696 |
| 112 | 3.34 | 0.0795 | 0.2384 | 0.4769 | 0.0004 | 0.667 |
| 113 | 3.34 | 0.0842 | 0.2522 | 0.5045 | 0.0002 | 0.630 |
| 114 | 3.38 | 0.0891 | 0.2624 | 0.5239 | 0.0003 | 0.606 |
| 115 | 3.40 | 0.0775 | 0.2291 | 0.4576 | 0.0002 | 0.694 |
| 116 | 3.42 | 0.0910 | 0.2695 | 0.5385 | 0.0003 | 0.590 |
| 117 | 3.47 | 0.0880 | 0.2614 | 0.5225 | 0.0005 | 0.608 |
| 118 | 3.48 | 0.0932 | 0.2776 | 0.5551 | 0.0002 | 0.573 |
| 119 | 3.51 | 0.0977 | 0.2902 | 0.5800 | 0.0004 | 0.548 |
| 120 | 3.56 | 0.1002 | 0.2978 | 0.5953 | 0.0004 | 0.534 |
| 121 | 3.58 | 0.0892 | 0.2652 | 0.5301 | 0.0004 | 0.599 |
| 122 | 3.65 | 0.0987 | 0.2884 | 0.5754 | 0.0004 | 0.551 |
| 123 | 3.68 | 0.1051 | 0.3097 | 0.6184 | 0.0010 | 0.512 |
| 124 | 3.75 | 0.1083 | 0.3162 | 0.6309 | 0.0007 | 0.502 |
| 125 | 3.78 | 0.1024 | 0.2996 | 0.5980 | 0.0008 | 0.530 |
| 126 | 3.81 | 0.1132 | 0.3455 | 0.6925 | 0.0040 | 0.455 |
| 127 | 3.82 | 0.1120 | 0.3350 | 0.6700 | 0.0045 | 0.469 |
| 128 | 3.87 | 0.1109 | 0.3330 | 0.6663 | 0.0049 | 0.471 |
| 129 | 3.90 | 0.1176 | 0.3591 | 0.7198 | 0.0050 | 0.437 |
| 130 | 3.96 | 0.0855 | 0.2456 | 0.4892 | 0.0034 | 0.639 |
| 131 | 3.99 | 0.0873 | 0.2502 | 0.4982 | 0.0022 | 0.631 |
| 132 | 4.14 | 0.0846 | 0.2410 | 0.4797 | 0.0038 | 0.650 |
| 133 | 4.23 | 0.0834 | 0.2390 | 0.4760 | 0.0038 | 0.655 |
| 134 | 4.24 | 0.0884 | 0.2503 | 0.4978 | 0.0048 | 0.624 |
| 135 | 4.27 | 0.0923 | 0.2657 | 0.5292 | 0.0084 | 0.581 |
| 136 | 4.30 | 0.0836 | 0.2418 | 0.4820 | 0.0049 | 0.645 |
| 137 | 4.31 | 0.0933 | 0.2671 | 0.5318 | 0.0115 | 0.571 |
| 138 | 4.33 | 0.0885 | 0.2546 | 0.5071 | 0.0101 | 0.601 |
| 139 | 4.41 | 0.0860 | 0.2457 | 0.4891 | 0.0135 | 0.614 |
| 140 | 4.42 | 0.0848 | 0.2431 | 0.4841 | 0.0075 | 0.635 |
| 141 | 4.43 | 0.0766 | 0.2185 | 0.4350 | 0.0062 | 0.708 |
| 142 | 4.54 | 0.0848 | 0.2403 | 0.4780 | 0.0246 | 0.601 |
| 143 | 4.57 | 0.0793 | 0.2240 | 0.4453 | 0.0172 | 0.660 |
| 144 | 4.59 | 0.0793 | 0.2239 | 0.4452 | 0.0161 | 0.663 |
| 145 | 4.70 | 0.0715 | 0.2007 | 0.3988 | 0.0266 | 0.700 |
| 146 | 4.72 | 0.0705 | 0.1979 | 0.3932 | 0.0902 | 0.552 |
| 147 | 4.74 | 0.0627 | 0.1762 | 0.3502 | 0.0138 | 0.837 |
| 148 | 4.84 | 0.0763 | 0.2125 | 0.4219 | 0.0281 | 0.662 |
| 149 | 4.85 | 0.0733 | 0.2042 | 0.4053 | 0.0215 | 0.705 |
| 150 | 4.92 | 0.0731 | 0.2026 | 0.4021 | 0.0992 | 0.527 |
| 151 | 4.96 | 0.0692 | 0.1918 | 0.3805 | 0.0289 | 0.721 |
| 152 | 4.99 | 0.0737 | 0.2048 | 0.4064 | 0.0145 | 0.726 |
| 153 | 5.00 | 0.0713 | 0.1973 | 0.3913 | 0.0362 | 0.682 |
| 154 | 5.04 | 0.0705 | 0.1948 | 0.3864 | 0.0530 | 0.642 |
| 155 | 5.05 | 0.0710 | 0.1962 | 0.3891 | 0.0882 | 0.560 |
| 156 | 5.07 | 0.0748 | 0.2066 | 0.4097 | 0.0010 | 0.767 |
| 157 | 5.09 | 0.0796 | 0.2196 | 0.4355 | 0.0347 | 0.626 |
| 158 | 5.13 | 0.0728 | 0.2009 | 0.3984 | 0.0361 | 0.672 |
| 159 | 5.18 | 0.0813 | 0.2242 | 0.4446 | 0.0910 | 0.505 |
| 160 | 5.22 | 0.0828 | 0.2279 | 0.4518 | 0.0336 | 0.609 |
| 161 | 5.24 | 0.1046 | 0.2886 | 0.5724 | 0.1445 | 0.367 |
| 162 | 5.31 | 0.0990 | 0.2725 | 0.5401 | 0.0071 | 0.569 |
| 163 | 5.33 | 0.1016 | 0.2790 | 0.5531 | 0.0503 | 0.483 |
| 164 | 5.34 | 0.1054 | 0.2897 | 0.5743 | 0.0287 | 0.500 |
| 165 | 5.38 | 0.0952 | 0.2614 | 0.5181 | 0.0912 | 0.451 |
| 166 | 5.42 | 0.0960 | 0.2633 | 0.5217 | 0.2535 | 0.308 |
| 167 | 5.45 | 0.0906 | 0.2479 | 0.4911 | 0.1838 | 0.369 |
| 168 | 5.57 | 0.0926 | 0.2527 | 0.5005 | 0.0000 | 0.630 |
| 169 | 6.57 | 0.0179 | 0.0558 | 0.1121 | 0.0000 | 2.85 |
| 170 | 6.74 | 0.0179 | 0.0546 | 0.1095 | 0.0020 | 2.81 |
| 171 | 6.79 | 0.0105 | 0.0317 | 0.0635 | 0.0000 | 5.01 |
| 172 | 6.81 | 0.0114 | 0.0341 | 0.0683 | 0.0000 | 4.66 |
| 173 | 7.06 | 0.0071 | 0.0202 | 0.0402 | 0.0000 | 7.87 |
| 174 | 7.11 | 0.0035 | 0.0095 | 0.0189 | 0.0000 | 16.7 |
| 175 | 7.15 | 0.0068 | 0.0189 | 0.0375 | 0.0003 | 8.28 |
| 176 | 7.18 | 0.0043 | 0.0121 | 0.0241 | 0.0000 | 13.1 |
| 177 | 7.35 | 0.0086 | 0.0242 | 0.0480 | 0.0016 | 6.18 |
| 178 | 7.52 | 0.0181 | 0.0501 | 0.0993 | 0.0001 | 3.17 |
| 179 | 7.54 | 0.0126 | 0.0348 | 0.0689 | 0.0000 | 4.58 |
| 180 | 7.58 | 0.0163 | 0.0447 | 0.0885 | 0.0012 | 3.47 |

Over the whole mesh at 300 K, with the branches numbered by frequency and the means weighted by heat capacity:

| Branch | Mean THz | Heat capacity (kJ/(m³ K)) | Mean speed (km/s) | Mean width (THz) | Particle conductivity (mW/(m K)) |
| --- | --- | --- | --- | --- | --- |
| 1 | 0.56 | 13.6 | 1.181 | 0.0280 | 57.1 |
| 2 | 0.66 | 13.6 | 1.112 | 0.0281 | 51.5 |
| 3 | 0.81 | 13.6 | 0.986 | 0.0402 | 47.4 |
| 4 | 0.90 | 13.8 | 0.836 | 0.0432 | 29.4 |
| 5 | 0.98 | 13.8 | 0.749 | 0.0513 | 16.9 |
| 6 | 1.05 | 13.8 | 0.553 | 0.0530 | 5.3 |
| 7 | 1.10 | 13.8 | 0.663 | 0.0532 | 11.8 |
| 8 | 1.14 | 13.7 | 0.587 | 0.0543 | 6.8 |
| 9 | 1.18 | 13.7 | 0.481 | 0.0565 | 4.3 |
| 10 | 1.22 | 13.7 | 0.380 | 0.0608 | 2.6 |
| 11 | 1.26 | 13.7 | 0.359 | 0.0637 | 2.4 |
| 12 | 1.29 | 13.7 | 0.340 | 0.0628 | 1.9 |
| 13 | 1.31 | 13.7 | 0.283 | 0.0653 | 1.2 |
| 14 | 1.34 | 13.7 | 0.272 | 0.0652 | 1.1 |
| 15 | 1.36 | 13.7 | 0.284 | 0.0662 | 1.4 |
| 16 | 1.38 | 13.7 | 0.264 | 0.0666 | 1.0 |
| 17 | 1.41 | 13.7 | 0.274 | 0.0682 | 1.1 |
| 18 | 1.44 | 13.7 | 0.272 | 0.0669 | 1.1 |
| 19 | 1.45 | 13.7 | 0.251 | 0.0677 | 1.0 |
| 20 | 1.48 | 13.7 | 0.184 | 0.0681 | 0.5 |
| 21 | 1.49 | 13.7 | 0.215 | 0.0666 | 0.7 |
| 22 | 1.51 | 13.7 | 0.202 | 0.0668 | 0.6 |
| 23 | 1.53 | 13.7 | 0.214 | 0.0671 | 0.7 |
| 24 | 1.55 | 13.7 | 0.204 | 0.0675 | 0.7 |
| 25 | 1.56 | 13.7 | 0.187 | 0.0679 | 0.5 |
| 26 | 1.58 | 13.7 | 0.232 | 0.0664 | 0.9 |
| 27 | 1.60 | 13.7 | 0.183 | 0.0670 | 0.5 |
| 28 | 1.61 | 13.7 | 0.230 | 0.0675 | 0.8 |
| 29 | 1.63 | 13.7 | 0.189 | 0.0696 | 0.5 |
| 30 | 1.65 | 13.7 | 0.183 | 0.0679 | 0.5 |
| 31 | 1.66 | 13.7 | 0.203 | 0.0694 | 0.6 |
| 32 | 1.67 | 13.7 | 0.154 | 0.0697 | 0.4 |
| 33 | 1.69 | 13.7 | 0.171 | 0.0696 | 0.4 |
| 34 | 1.70 | 13.7 | 0.151 | 0.0699 | 0.3 |
| 35 | 1.72 | 13.7 | 0.138 | 0.0697 | 0.3 |
| 36 | 1.73 | 13.7 | 0.149 | 0.0708 | 0.3 |
| 37 | 1.74 | 13.7 | 0.141 | 0.0710 | 0.3 |
| 38 | 1.76 | 13.7 | 0.160 | 0.0709 | 0.3 |
| 39 | 1.77 | 13.7 | 0.174 | 0.0721 | 0.4 |
| 40 | 1.78 | 13.7 | 0.148 | 0.0720 | 0.3 |
| 41 | 1.79 | 13.7 | 0.112 | 0.0722 | 0.2 |
| 42 | 1.81 | 13.7 | 0.158 | 0.0729 | 0.3 |
| 43 | 1.82 | 13.7 | 0.127 | 0.0735 | 0.2 |
| 44 | 1.83 | 13.7 | 0.130 | 0.0738 | 0.2 |
| 45 | 1.85 | 13.7 | 0.117 | 0.0743 | 0.2 |
| 46 | 1.86 | 13.7 | 0.152 | 0.0742 | 0.3 |
| 47 | 1.87 | 13.7 | 0.140 | 0.0746 | 0.3 |
| 48 | 1.89 | 13.7 | 0.125 | 0.0744 | 0.2 |
| 49 | 1.90 | 13.7 | 0.136 | 0.0748 | 0.3 |
| 50 | 1.92 | 13.7 | 0.113 | 0.0761 | 0.2 |
| 51 | 1.93 | 13.7 | 0.143 | 0.0771 | 0.3 |
| 52 | 1.95 | 13.7 | 0.143 | 0.0784 | 0.2 |
| 53 | 1.96 | 13.7 | 0.151 | 0.0771 | 0.3 |
| 54 | 1.98 | 13.7 | 0.153 | 0.0782 | 0.3 |
| 55 | 2.00 | 13.7 | 0.154 | 0.0783 | 0.3 |
| 56 | 2.01 | 13.7 | 0.140 | 0.0776 | 0.2 |
| 57 | 2.03 | 13.7 | 0.150 | 0.0790 | 0.3 |
| 58 | 2.05 | 13.7 | 0.143 | 0.0795 | 0.3 |
| 59 | 2.07 | 13.7 | 0.165 | 0.0781 | 0.4 |
| 60 | 2.08 | 13.7 | 0.147 | 0.0803 | 0.3 |
| 61 | 2.10 | 13.7 | 0.131 | 0.0800 | 0.2 |
| 62 | 2.12 | 13.7 | 0.148 | 0.0810 | 0.3 |
| 63 | 2.14 | 13.7 | 0.149 | 0.0804 | 0.2 |
| 64 | 2.15 | 13.7 | 0.175 | 0.0808 | 0.4 |
| 65 | 2.17 | 13.6 | 0.161 | 0.0821 | 0.3 |
| 66 | 2.19 | 13.6 | 0.182 | 0.0819 | 0.5 |
| 67 | 2.20 | 13.6 | 0.137 | 0.0827 | 0.2 |
| 68 | 2.22 | 13.6 | 0.156 | 0.0839 | 0.3 |
| 69 | 2.24 | 13.6 | 0.189 | 0.0851 | 0.4 |
| 70 | 2.26 | 13.6 | 0.137 | 0.0861 | 0.2 |
| 71 | 2.28 | 13.6 | 0.153 | 0.0855 | 0.3 |
| 72 | 2.30 | 13.6 | 0.169 | 0.0856 | 0.3 |
| 73 | 2.32 | 13.6 | 0.147 | 0.0878 | 0.2 |
| 74 | 2.34 | 13.6 | 0.157 | 0.0879 | 0.3 |
| 75 | 2.36 | 13.6 | 0.173 | 0.0880 | 0.3 |
| 76 | 2.38 | 13.6 | 0.144 | 0.0885 | 0.3 |
| 77 | 2.40 | 13.6 | 0.141 | 0.0898 | 0.2 |
| 78 | 2.42 | 13.6 | 0.158 | 0.0925 | 0.3 |
| 79 | 2.44 | 13.6 | 0.135 | 0.0955 | 0.2 |
| 80 | 2.46 | 13.6 | 0.141 | 0.0963 | 0.2 |
| 81 | 2.48 | 13.6 | 0.148 | 0.0983 | 0.2 |
| 82 | 2.51 | 13.6 | 0.187 | 0.1000 | 0.3 |
| 83 | 2.53 | 13.6 | 0.177 | 0.1009 | 0.3 |
| 84 | 2.55 | 13.6 | 0.147 | 0.1027 | 0.2 |
| 85 | 2.57 | 13.6 | 0.132 | 0.1053 | 0.2 |
| 86 | 2.60 | 13.6 | 0.141 | 0.1065 | 0.2 |
| 87 | 2.62 | 13.6 | 0.135 | 0.1097 | 0.2 |
| 88 | 2.64 | 13.6 | 0.164 | 0.1119 | 0.2 |
| 89 | 2.66 | 13.6 | 0.143 | 0.1136 | 0.2 |
| 90 | 2.68 | 13.6 | 0.149 | 0.1180 | 0.2 |
| 91 | 2.71 | 13.6 | 0.150 | 0.1198 | 0.2 |
| 92 | 2.73 | 13.6 | 0.162 | 0.1213 | 0.2 |
| 93 | 2.75 | 13.6 | 0.164 | 0.1263 | 0.2 |
| 94 | 2.78 | 13.6 | 0.165 | 0.1310 | 0.2 |
| 95 | 2.80 | 13.6 | 0.141 | 0.1356 | 0.1 |
| 96 | 2.83 | 13.6 | 0.183 | 0.1420 | 0.2 |
| 97 | 2.87 | 13.5 | 0.170 | 0.1465 | 0.2 |
| 98 | 2.90 | 13.5 | 0.150 | 0.1529 | 0.1 |
| 99 | 2.93 | 13.5 | 0.157 | 0.1593 | 0.1 |
| 100 | 2.96 | 13.5 | 0.179 | 0.1657 | 0.2 |
| 101 | 2.99 | 13.5 | 0.171 | 0.1702 | 0.2 |
| 102 | 3.02 | 13.5 | 0.179 | 0.1742 | 0.2 |
| 103 | 3.05 | 13.5 | 0.160 | 0.1796 | 0.1 |
| 104 | 3.08 | 13.5 | 0.160 | 0.1893 | 0.1 |
| 105 | 3.11 | 13.5 | 0.160 | 0.1987 | 0.1 |
| 106 | 3.14 | 13.5 | 0.164 | 0.2068 | 0.1 |
| 107 | 3.17 | 13.5 | 0.134 | 0.2141 | 0.1 |
| 108 | 3.20 | 13.5 | 0.164 | 0.2157 | 0.1 |
| 109 | 3.23 | 13.5 | 0.152 | 0.2226 | 0.1 |
| 110 | 3.26 | 13.5 | 0.167 | 0.2328 | 0.1 |
| 111 | 3.29 | 13.5 | 0.149 | 0.2444 | 0.1 |
| 112 | 3.32 | 13.5 | 0.145 | 0.2510 | 0.1 |
| 113 | 3.36 | 13.5 | 0.130 | 0.2553 | 0.1 |
| 114 | 3.38 | 13.5 | 0.134 | 0.2631 | 0.1 |
| 115 | 3.41 | 13.4 | 0.135 | 0.2697 | 0.1 |
| 116 | 3.44 | 13.4 | 0.136 | 0.2739 | 0.1 |
| 117 | 3.47 | 13.4 | 0.140 | 0.2804 | 0.1 |
| 118 | 3.50 | 13.4 | 0.127 | 0.2838 | 0.1 |
| 119 | 3.53 | 13.4 | 0.176 | 0.2785 | 0.1 |
| 120 | 3.57 | 13.4 | 0.170 | 0.2834 | 0.1 |
| 121 | 3.61 | 13.4 | 0.136 | 0.2914 | 0.1 |
| 122 | 3.65 | 13.4 | 0.151 | 0.2964 | 0.1 |
| 123 | 3.69 | 13.4 | 0.144 | 0.3000 | 0.1 |
| 124 | 3.74 | 13.4 | 0.145 | 0.3082 | 0.1 |
| 125 | 3.79 | 13.4 | 0.157 | 0.3181 | 0.1 |
| 126 | 3.83 | 13.4 | 0.177 | 0.3242 | 0.1 |
| 127 | 3.87 | 13.4 | 0.181 | 0.3193 | 0.1 |
| 128 | 3.90 | 13.3 | 0.119 | 0.3041 | 0.0 |
| 129 | 3.94 | 13.3 | 0.165 | 0.3098 | 0.1 |
| 130 | 3.97 | 13.3 | 0.195 | 0.2879 | 0.2 |
| 131 | 4.02 | 13.3 | 0.192 | 0.2763 | 0.1 |
| 132 | 4.10 | 13.3 | 0.448 | 0.2809 | 0.7 |
| 133 | 4.17 | 13.3 | 0.242 | 0.2658 | 0.2 |
| 134 | 4.21 | 13.3 | 0.205 | 0.2521 | 0.2 |
| 135 | 4.25 | 13.3 | 0.244 | 0.2558 | 0.3 |
| 136 | 4.28 | 13.3 | 0.156 | 0.2427 | 0.2 |
| 137 | 4.32 | 13.2 | 0.169 | 0.2636 | 0.1 |
| 138 | 4.38 | 13.2 | 0.175 | 0.2572 | 0.1 |
| 139 | 4.41 | 13.2 | 0.120 | 0.2551 | 0.1 |
| 140 | 4.46 | 13.2 | 0.381 | 0.2443 | 0.8 |
| 141 | 4.51 | 13.2 | 0.327 | 0.2398 | 0.6 |
| 142 | 4.56 | 13.2 | 0.146 | 0.2495 | 0.1 |
| 143 | 4.60 | 13.2 | 0.176 | 0.2408 | 0.1 |
| 144 | 4.64 | 13.2 | 0.301 | 0.2373 | 0.5 |
| 145 | 4.68 | 13.2 | 0.085 | 0.2409 | 0.0 |
| 146 | 4.71 | 13.2 | 0.070 | 0.2553 | 0.0 |
| 147 | 4.73 | 13.1 | 0.070 | 0.2889 | 0.0 |
| 148 | 4.82 | 13.1 | 0.252 | 0.2097 | 0.3 |
| 149 | 4.85 | 13.1 | 0.379 | 0.2153 | 0.7 |
| 150 | 4.88 | 13.1 | 0.140 | 0.2319 | 0.2 |
| 151 | 4.92 | 13.1 | 0.116 | 0.2524 | 0.1 |
| 152 | 4.94 | 13.1 | 0.154 | 0.2503 | 0.1 |
| 153 | 4.97 | 13.1 | 0.181 | 0.2268 | 0.1 |
| 154 | 5.00 | 13.1 | 0.126 | 0.2783 | 0.1 |
| 155 | 5.05 | 13.1 | 0.063 | 0.3161 | 0.0 |
| 156 | 5.10 | 13.0 | 0.125 | 0.2679 | 0.1 |
| 157 | 5.12 | 13.0 | 0.084 | 0.2652 | 0.0 |
| 158 | 5.16 | 13.0 | 0.168 | 0.2667 | 0.1 |
| 159 | 5.19 | 13.0 | 0.079 | 0.2851 | 0.0 |
| 160 | 5.23 | 13.0 | 0.082 | 0.3342 | 0.0 |
| 161 | 5.25 | 13.0 | 0.103 | 0.3285 | 0.0 |
| 162 | 5.30 | 13.0 | 0.057 | 0.3660 | 0.0 |
| 163 | 5.32 | 13.0 | 0.056 | 0.3450 | 0.0 |
| 164 | 5.35 | 13.0 | 0.037 | 0.7723 | 0.0 |
| 165 | 5.39 | 13.0 | 0.075 | 0.3387 | 0.0 |
| 166 | 5.41 | 13.0 | 0.051 | 0.4649 | 0.0 |
| 167 | 5.45 | 12.9 | 0.040 | 0.4024 | 0.0 |
| 168 | 5.55 | 12.9 | 0.074 | 0.4148 | 0.0 |
| 169 | 6.57 | 12.6 | 0.006 | 0.0554 | 0.0 |
| 170 | 6.74 | 12.5 | 0.007 | 0.0575 | 0.0 |
| 171 | 6.79 | 12.5 | 0.008 | 0.0329 | 0.0 |
| 172 | 6.81 | 12.5 | 0.007 | 0.0329 | 0.0 |
| 173 | 7.06 | 12.4 | 0.012 | 0.0199 | 0.0 |
| 174 | 7.11 | 12.4 | 0.012 | 0.0109 | 0.0 |
| 175 | 7.15 | 12.4 | 0.012 | 0.0176 | 0.0 |
| 176 | 7.18 | 12.4 | 0.012 | 0.0129 | 0.0 |
| 177 | 7.35 | 12.3 | 0.006 | 0.0254 | 0.0 |
| 178 | 7.52 | 12.2 | 0.006 | 0.0504 | 0.0 |
| 179 | 7.54 | 12.2 | 0.007 | 0.0349 | 0.0 |
| 180 | 7.58 | 12.2 | 0.004 | 0.0459 | 0.0 |

The heat capacity comes to 2.42 MJ/(m³ K), and the last column to 0.280 W/(m K). The mean mode moves at 0.19 km/s and has a width of 0.15 THz, against a mean spacing between branches of 7.58/180 = 0.042 THz. Weighted by the particle conductivity, the median speed is 1.39 km/s, the median lifetime 5.5 ps and the median mean free path 8.3 nm.

#### The conductivity

Conductivities are in W/(m K). x, y and z are the Cartesian axes in which the conventional cell's unit vectors are a = (1.000, 0.006, 0.001), b = (0.185, 0.983, −0.005), c = (0.268, 0.054, 0.962).

| T (K) | xx | yy | zz | yz | xz | xy | Mean as particles | Mean between branches | Mean in total | Width ÷ frequency, capped at 100%, mean by heat capacity |
| --- | --- | --- | --- | --- | --- | --- | --- | --- | --- | --- |
| 50 | 2.481 | 2.473 | 2.387 | −0.283 | 0.155 | −0.029 | 2.236 | 0.211 | 2.447 | 0.7% |
| 100 | 1.287 | 1.261 | 1.201 | −0.169 | 0.127 | −0.062 | 0.907 | 0.343 | 1.250 | 1.5% |
| 150 | 0.979 | 0.956 | 0.907 | −0.134 | 0.109 | −0.063 | 0.577 | 0.371 | 0.948 | 2.3% |
| 200 | 0.826 | 0.807 | 0.766 | −0.113 | 0.094 | −0.058 | 0.425 | 0.374 | 0.800 | 3.1% |
| 300 | 0.665 | 0.651 | 0.620 | −0.087 | 0.073 | −0.048 | 0.280 | 0.365 | 0.645 | 4.7% |
| 400 | 0.578 | 0.567 | 0.541 | −0.071 | 0.059 | −0.039 | 0.209 | 0.353 | 0.562 | 6.2% |
| 500 | 0.523 | 0.513 | 0.491 | −0.060 | 0.049 | −0.033 | 0.167 | 0.342 | 0.509 | 7.8% |
| 600 | 0.483 | 0.474 | 0.455 | −0.052 | 0.041 | −0.029 | 0.139 | 0.331 | 0.471 | 9.3% |
| 750 | 0.440 | 0.433 | 0.416 | −0.042 | 0.033 | −0.023 | 0.111 | 0.319 | 0.430 | 11.7% |
| 900 | 0.409 | 0.403 | 0.389 | −0.036 | 0.026 | −0.019 | 0.093 | 0.308 | 0.400 | 14.0% |

At 300 K the principal values are 0.539, 0.613 and 0.784, and the terms between branches give 57% of the mean. From 300 to 600 K the mean goes as T to the power −0.46, where particles with a classical heat capacity would give −1. The value at 50 K hangs on few modes, and is the least sure.

With the heat capacity C, the mean conductivity gives the diffusivity κ/C, which sets how fast a change of temperature spreads, and the effusivity √(κC), which sets how much heat a surface takes up.

| T (K) | κ (W/(m K)) | C (MJ/(m³ K)) | Diffusivity (mm²/s) | Effusivity (W √s/(m² K)) |
| --- | --- | --- | --- | --- |
| 100 | 1.25 | 2.02 | 0.620 | 1590 |
| 300 | 0.645 | 2.42 | 0.267 | 1250 |
| 600 | 0.471 | 2.46 | 0.191 | 1080 |

#### Which phonons carry it

| Frequency (THz) | Particle conductivity at 300 K (mW/(m K)) |
| --- | --- |
| 0.00 to 0.38 | 23.1 |
| 0.38 to 0.76 | 82.4 |
| 0.76 to 1.14 | 117.0 |
| 1.14 to 1.52 | 24.6 |
| 1.52 to 1.90 | 10.8 |
| 1.90 to 2.27 | 6.5 |
| 2.27 to 2.65 | 4.4 |
| 2.65 to 3.03 | 2.5 |
| 3.03 to 3.41 | 1.2 |
| 3.41 to 3.79 | 0.7 |
| 3.79 to 4.17 | 1.6 |
| 4.17 to 4.55 | 2.4 |
| 4.55 to 4.93 | 2.1 |
| 4.93 to 5.31 | 0.7 |
| 5.31 to 5.69 | 0.1 |
| 5.69 to 6.06 | 0.0 |
| 6.06 to 6.44 | 0.0 |
| 6.44 to 6.82 | 0.0 |
| 6.82 to 7.20 | 0.0 |
| 7.20 to 7.58 | 0.0 |

| Mean free path up to (nm) | Share of the particle conductivity |
| --- | --- |
| 0.12 | 0.6% |
| 0.24 | 2.2% |
| 0.48 | 6.9% |
| 0.96 | 13.2% |
| 1.9 | 19.5% |
| 3.9 | 30.7% |
| 7.7 | 47.8% |
| 15 | 63.2% |
| 31 | 93.4% |

Walls a distance L apart add a rate of about v/L to each mode. This is the mean conductivity with them, taking the terms between branches as unchanged, beside that of an isotopically pure crystal.

| T (K) | Large crystal | L = 10 nm | L = 30 nm | L = 100 nm | L = 1,000 nm | No isotopes |
| --- | --- | --- | --- | --- | --- | --- |
| 100 | 1.25 | 0.647 | 0.821 | 1.01 | 1.21 | 1.25 |
| 300 | 0.645 | 0.521 | 0.575 | 0.616 | 0.642 | 0.646 |
| 600 | 0.471 | 0.427 | 0.449 | 0.463 | 0.470 | 0.471 |

#### Convergence

At 300 K, as means over directions in W/(m K):

| Run | Wave vectors | Range of the constants (Å) | As particles | Between branches | Total |
| --- | --- | --- | --- | --- | --- |
| Main | 64 | 5.29 | 0.280 | 0.365 | 0.645 |
| Coarser mesh | 27 | 5.29 | 0.260 | 0.349 | 0.610 |
| Coarser mesh and shorter range | 27 | 4.33 | 0.275 | 0.350 | 0.626 |

The runs' differences give an error bar on the mean at 300 K. Where the finer mesh gives more, what a mesh misses is taken to go as its spacing.

| Source | Arithmetic | Change (W/(m K)) |
| --- | --- | --- |
| Mesh, carried on to an endless one | (0.645 − 0.610)/(∛(64/27) − 1) | 0.105 |
| Range of the constants | 0.626 − 0.610 | 0.016 |

The root of the sum of their squares is 0.106 W/(m K).

A finite mesh misses the longest sound waves, and relaxation times treat collisions that keep the crystal momentum as if they resisted the flow. Both tend to make the value too low, and leaving out four-phonon scattering and defects makes it too high.

### Ordering F2-435

The structure (60 atoms in the primitive cell) is at rest in the potential, and its harmonic constants come from a supercell of 2700 atoms.

#### How anharmonic it is

Six supercells were drawn at each temperature from the harmonic phonons' own distribution of displacements, with zero-point motion and without modes under 0.3 THz. The measure is the rms of the force that the harmonic constants miss, over the rms of the whole force. The test's supercell is smaller than the phonons', and has harmonic constants of its own. Perturbation theory is taken here to be rough where that passes 0.4.

| T (K) | All atoms | Au | Na | Tl | Zn | Hg | Ag |
| --- | --- | --- | --- | --- | --- | --- | --- |
| 100 | 0.191 | 0.199 | 0.120 | 0.166 | 0.186 | 0.197 | 0.201 |
| 300 | 0.332 | 0.339 | 0.208 | 0.261 | 0.346 | 0.341 | 0.303 |
| 600 | 0.467 | 0.465 | 0.285 | 0.517 | 0.495 | 0.415 | 0.486 |

#### Third-order force constants

Each atom of the primitive cell was moved by ±0.03 Å along each axis, together with each atom within 5.29 Å of it, in a supercell of 120 atoms. That took 91,944 supercells. From the force F on a third atom, Φ = −[F(+,+) − F(+,−) − F(−,+) + F(−,−)]/(4h²), where h is the step. The constants were kept for the 54,876 ordered sets of three atoms, the first in the primitive cell, that all lie within that range of one another. They should not depend on the order of the three, and averaging over the orders changed them by 1.21%. They should also sum to zero over any one atom, since moving the whole crystal costs nothing. The cut-off breaks that rule slightly, and restoring it changed them by 1.51%.

#### Widths

A mode decays into two others, or merges with one, at a rate given by the golden rule, and its width is that rate over 2π. The sum runs over a mesh of 64 wave vectors, of which 36 are distinct, with tetrahedra for the conservation of energy. Natural isotopes add a width that doesn't depend on temperature. Widths here are full widths in THz, and a lifetime is τ = 1/(2π × width). These are the optical modes at Γ. The rule fails for a mode that is wider than its frequency, and overstates the isotopes' width in a flat branch. No separate long-range electric term is added to the phonons, so the splitting of longitudinal from transverse optical modes is missing at Γ and rough near it.

| Mode | THz | Width at 100 K | 300 K | 600 K | From isotopes | Lifetime at 300 K (ps) |
| --- | --- | --- | --- | --- | --- | --- |
| 4 | 0.97 | 0.0234 | 0.0772 | 0.1558 | 0.0000 | 2.06 |
| 5 | 1.02 | 0.0225 | 0.0743 | 0.1500 | 0.0000 | 2.14 |
| 6 | 1.07 | 0.0180 | 0.0594 | 0.1200 | 0.0000 | 2.68 |
| 7 | 1.10 | 0.0182 | 0.0609 | 0.1231 | 0.0000 | 2.61 |
| 8 | 1.11 | 0.0192 | 0.0638 | 0.1288 | 0.0000 | 2.50 |
| 9 | 1.14 | 0.0202 | 0.0672 | 0.1357 | 0.0000 | 2.37 |
| 10 | 1.23 | 0.0187 | 0.0628 | 0.1270 | 0.0000 | 2.53 |
| 11 | 1.25 | 0.0219 | 0.0739 | 0.1495 | 0.0000 | 2.15 |
| 12 | 1.27 | 0.0243 | 0.0802 | 0.1619 | 0.0000 | 1.98 |
| 13 | 1.30 | 0.0203 | 0.0679 | 0.1372 | 0.0000 | 2.34 |
| 14 | 1.32 | 0.0210 | 0.0699 | 0.1413 | 0.0000 | 2.27 |
| 15 | 1.36 | 0.0233 | 0.0773 | 0.1562 | 0.0000 | 2.06 |
| 16 | 1.37 | 0.0199 | 0.0658 | 0.1328 | 0.0000 | 2.42 |
| 17 | 1.38 | 0.0205 | 0.0678 | 0.1370 | 0.0000 | 2.35 |
| 18 | 1.40 | 0.0220 | 0.0729 | 0.1471 | 0.0000 | 2.18 |
| 19 | 1.41 | 0.0212 | 0.0707 | 0.1429 | 0.0000 | 2.25 |
| 20 | 1.44 | 0.0208 | 0.0692 | 0.1398 | 0.0000 | 2.30 |
| 21 | 1.45 | 0.0188 | 0.0628 | 0.1268 | 0.0000 | 2.54 |
| 22 | 1.47 | 0.0234 | 0.0785 | 0.1588 | 0.0000 | 2.03 |
| 23 | 1.48 | 0.0194 | 0.0647 | 0.1307 | 0.0000 | 2.46 |
| 24 | 1.50 | 0.0207 | 0.0697 | 0.1409 | 0.0000 | 2.28 |
| 25 | 1.52 | 0.0201 | 0.0671 | 0.1356 | 0.0000 | 2.37 |
| 26 | 1.55 | 0.0219 | 0.0731 | 0.1477 | 0.0000 | 2.18 |
| 27 | 1.56 | 0.0238 | 0.0793 | 0.1602 | 0.0000 | 2.01 |
| 28 | 1.58 | 0.0225 | 0.0756 | 0.1530 | 0.0000 | 2.10 |
| 29 | 1.60 | 0.0231 | 0.0768 | 0.1552 | 0.0000 | 2.07 |
| 30 | 1.61 | 0.0213 | 0.0706 | 0.1425 | 0.0000 | 2.25 |
| 31 | 1.63 | 0.0216 | 0.0717 | 0.1448 | 0.0000 | 2.22 |
| 32 | 1.65 | 0.0233 | 0.0779 | 0.1575 | 0.0000 | 2.04 |
| 33 | 1.66 | 0.0253 | 0.0840 | 0.1697 | 0.0000 | 1.89 |
| 34 | 1.68 | 0.0224 | 0.0746 | 0.1508 | 0.0000 | 2.13 |
| 35 | 1.70 | 0.0214 | 0.0716 | 0.1448 | 0.0000 | 2.22 |
| 36 | 1.71 | 0.0239 | 0.0799 | 0.1615 | 0.0000 | 1.99 |
| 37 | 1.73 | 0.0237 | 0.0795 | 0.1607 | 0.0000 | 2.00 |
| 38 | 1.74 | 0.0261 | 0.0871 | 0.1761 | 0.0000 | 1.83 |
| 39 | 1.75 | 0.0240 | 0.0798 | 0.1612 | 0.0000 | 1.99 |
| 40 | 1.76 | 0.0223 | 0.0743 | 0.1502 | 0.0000 | 2.14 |
| 41 | 1.77 | 0.0257 | 0.0860 | 0.1739 | 0.0000 | 1.85 |
| 42 | 1.78 | 0.0241 | 0.0799 | 0.1614 | 0.0000 | 1.99 |
| 43 | 1.80 | 0.0250 | 0.0840 | 0.1699 | 0.0000 | 1.89 |
| 44 | 1.81 | 0.0261 | 0.0866 | 0.1749 | 0.0000 | 1.84 |
| 45 | 1.84 | 0.0246 | 0.0816 | 0.1650 | 0.0000 | 1.95 |
| 46 | 1.85 | 0.0240 | 0.0799 | 0.1615 | 0.0000 | 1.99 |
| 47 | 1.87 | 0.0244 | 0.0812 | 0.1642 | 0.0000 | 1.96 |
| 48 | 1.89 | 0.0250 | 0.0826 | 0.1669 | 0.0000 | 1.93 |
| 49 | 1.91 | 0.0248 | 0.0828 | 0.1675 | 0.0000 | 1.92 |
| 50 | 1.92 | 0.0251 | 0.0833 | 0.1683 | 0.0000 | 1.91 |
| 51 | 1.92 | 0.0269 | 0.0888 | 0.1794 | 0.0000 | 1.79 |
| 52 | 1.94 | 0.0265 | 0.0883 | 0.1784 | 0.0000 | 1.80 |
| 53 | 1.97 | 0.0266 | 0.0875 | 0.1767 | 0.0000 | 1.82 |
| 54 | 1.99 | 0.0260 | 0.0859 | 0.1735 | 0.0000 | 1.85 |
| 55 | 2.03 | 0.0232 | 0.0762 | 0.1537 | 0.0001 | 2.09 |
| 56 | 2.03 | 0.0262 | 0.0861 | 0.1739 | 0.0000 | 1.85 |
| 57 | 2.04 | 0.0268 | 0.0881 | 0.1779 | 0.0001 | 1.80 |
| 58 | 2.06 | 0.0249 | 0.0819 | 0.1652 | 0.0001 | 1.94 |
| 59 | 2.08 | 0.0498 | 0.2196 | 0.4588 | 0.0001 | 0.724 |
| 60 | 2.10 | 0.0247 | 0.0808 | 0.1629 | 0.0000 | 1.97 |
| 61 | 2.13 | 0.0288 | 0.0942 | 0.1900 | 0.0002 | 1.69 |
| 62 | 2.14 | 0.0258 | 0.0845 | 0.1704 | 0.0001 | 1.88 |
| 63 | 2.16 | 0.0274 | 0.0889 | 0.1792 | 0.0001 | 1.79 |
| 64 | 2.18 | 0.0277 | 0.0898 | 0.1809 | 0.0001 | 1.77 |
| 65 | 2.23 | 0.0311 | 0.1011 | 0.2039 | 0.0000 | 1.57 |
| 66 | 2.24 | 0.0282 | 0.0910 | 0.1834 | 0.0001 | 1.75 |
| 67 | 2.25 | 0.0284 | 0.0921 | 0.1857 | 0.0001 | 1.73 |
| 68 | 2.27 | 0.0299 | 0.0970 | 0.1955 | 0.0001 | 1.64 |
| 69 | 2.29 | 0.0313 | 0.1009 | 0.2032 | 0.0001 | 1.58 |
| 70 | 2.29 | 0.0325 | 0.1043 | 0.2101 | 0.0001 | 1.52 |
| 71 | 2.31 | 0.0297 | 0.0954 | 0.1921 | 0.0001 | 1.67 |
| 72 | 2.34 | 0.0299 | 0.0962 | 0.1938 | 0.0001 | 1.65 |
| 73 | 2.35 | 0.0307 | 0.0991 | 0.1996 | 0.0001 | 1.61 |
| 74 | 2.38 | 0.0314 | 0.1003 | 0.2019 | 0.0001 | 1.59 |
| 75 | 2.40 | 0.0328 | 0.1042 | 0.2096 | 0.0000 | 1.53 |
| 76 | 2.41 | 0.0331 | 0.1059 | 0.2131 | 0.0001 | 1.50 |
| 77 | 2.42 | 0.0292 | 0.0937 | 0.1886 | 0.0000 | 1.70 |
| 78 | 2.46 | 0.0359 | 0.1140 | 0.2294 | 0.0001 | 1.39 |
| 79 | 2.48 | 0.0351 | 0.1111 | 0.2234 | 0.0001 | 1.43 |
| 80 | 2.50 | 0.0365 | 0.1167 | 0.2350 | 0.0002 | 1.36 |
| 81 | 2.54 | 0.0339 | 0.1079 | 0.2170 | 0.0000 | 1.48 |
| 82 | 2.55 | 0.0359 | 0.1131 | 0.2273 | 0.0001 | 1.41 |
| 83 | 2.61 | 0.0393 | 0.1231 | 0.2473 | 0.0001 | 1.29 |
| 84 | 2.61 | 0.0360 | 0.1139 | 0.2291 | 0.0001 | 1.40 |
| 85 | 2.63 | 0.0395 | 0.1232 | 0.2474 | 0.0002 | 1.29 |
| 86 | 2.65 | 0.0379 | 0.1177 | 0.2363 | 0.0001 | 1.35 |
| 87 | 2.66 | 0.0427 | 0.1319 | 0.2646 | 0.0001 | 1.21 |
| 88 | 2.69 | 0.0394 | 0.1223 | 0.2455 | 0.0001 | 1.30 |
| 89 | 2.70 | 0.0416 | 0.1295 | 0.2600 | 0.0000 | 1.23 |
| 90 | 2.72 | 0.0459 | 0.1423 | 0.2857 | 0.0001 | 1.12 |
| 91 | 2.74 | 0.0465 | 0.1439 | 0.2887 | 0.0003 | 1.10 |
| 92 | 2.76 | 0.0490 | 0.1526 | 0.3064 | 0.0003 | 1.04 |
| 93 | 2.79 | 0.0455 | 0.1410 | 0.2830 | 0.0002 | 1.13 |
| 94 | 2.83 | 0.0459 | 0.1408 | 0.2823 | 0.0001 | 1.13 |
| 95 | 2.86 | 0.0555 | 0.1700 | 0.3408 | 0.0001 | 0.936 |
| 96 | 2.88 | 0.0497 | 0.1533 | 0.3077 | 0.0003 | 1.04 |
| 97 | 2.90 | 0.0513 | 0.1568 | 0.3142 | 0.0001 | 1.01 |
| 98 | 2.94 | 0.0488 | 0.1482 | 0.2970 | 0.0002 | 1.07 |
| 99 | 2.96 | 0.0581 | 0.1756 | 0.3516 | 0.0001 | 0.906 |
| 100 | 2.98 | 0.0588 | 0.1785 | 0.3574 | 0.0002 | 0.891 |
| 101 | 3.01 | 0.0542 | 0.1650 | 0.3306 | 0.0002 | 0.963 |
| 102 | 3.04 | 0.0661 | 0.2014 | 0.4036 | 0.0005 | 0.788 |
| 103 | 3.07 | 0.0732 | 0.2206 | 0.4416 | 0.0004 | 0.720 |
| 104 | 3.10 | 0.0644 | 0.1947 | 0.3898 | 0.0002 | 0.817 |
| 105 | 3.11 | 0.0640 | 0.1934 | 0.3871 | 0.0003 | 0.822 |
| 106 | 3.15 | 0.0639 | 0.1938 | 0.3882 | 0.0002 | 0.820 |
| 107 | 3.16 | 0.0809 | 0.2427 | 0.4855 | 0.0003 | 0.655 |
| 108 | 3.18 | 0.0896 | 0.2702 | 0.5409 | 0.0006 | 0.588 |
| 109 | 3.22 | 0.0722 | 0.2161 | 0.4323 | 0.0004 | 0.735 |
| 110 | 3.29 | 0.0831 | 0.2486 | 0.4972 | 0.0009 | 0.638 |
| 111 | 3.30 | 0.0735 | 0.2189 | 0.4375 | 0.0003 | 0.726 |
| 112 | 3.33 | 0.0877 | 0.2638 | 0.5278 | 0.0007 | 0.602 |
| 113 | 3.37 | 0.0923 | 0.2738 | 0.5472 | 0.0005 | 0.580 |
| 114 | 3.40 | 0.0766 | 0.2280 | 0.4557 | 0.0004 | 0.697 |
| 115 | 3.42 | 0.1003 | 0.2982 | 0.5960 | 0.0005 | 0.533 |
| 116 | 3.44 | 0.0841 | 0.2468 | 0.4926 | 0.0004 | 0.644 |
| 117 | 3.45 | 0.0961 | 0.2890 | 0.5783 | 0.0006 | 0.550 |
| 118 | 3.49 | 0.0944 | 0.2837 | 0.5676 | 0.0004 | 0.560 |
| 119 | 3.53 | 0.0968 | 0.2918 | 0.5841 | 0.0005 | 0.545 |
| 120 | 3.55 | 0.1010 | 0.2994 | 0.5983 | 0.0012 | 0.529 |
| 121 | 3.61 | 0.0925 | 0.2750 | 0.5497 | 0.0007 | 0.577 |
| 122 | 3.63 | 0.1160 | 0.3399 | 0.6785 | 0.0007 | 0.467 |
| 123 | 3.68 | 0.1110 | 0.3256 | 0.6500 | 0.0026 | 0.485 |
| 124 | 3.70 | 0.1054 | 0.3135 | 0.6268 | 0.0010 | 0.506 |
| 125 | 3.77 | 0.1038 | 0.3132 | 0.6270 | 0.0077 | 0.496 |
| 126 | 3.80 | 0.1089 | 0.3211 | 0.6412 | 0.0081 | 0.483 |
| 127 | 3.81 | 0.1207 | 0.3641 | 0.7290 | 0.0031 | 0.433 |
| 128 | 3.88 | 0.1049 | 0.3081 | 0.6150 | 0.0017 | 0.514 |
| 129 | 3.89 | 0.0988 | 0.2854 | 0.5687 | 0.0025 | 0.553 |
| 130 | 4.00 | 0.0922 | 0.2682 | 0.5350 | 0.0013 | 0.590 |
| 131 | 4.02 | 0.0978 | 0.2851 | 0.5687 | 0.0061 | 0.547 |
| 132 | 4.04 | 0.1044 | 0.3028 | 0.6037 | 0.0056 | 0.516 |
| 133 | 4.08 | 0.0872 | 0.2513 | 0.5007 | 0.0044 | 0.622 |
| 134 | 4.12 | 0.0998 | 0.2872 | 0.5722 | 0.0040 | 0.546 |
| 135 | 4.19 | 0.0930 | 0.2649 | 0.5272 | 0.0027 | 0.595 |
| 136 | 4.21 | 0.0964 | 0.2755 | 0.5485 | 0.0151 | 0.548 |
| 137 | 4.25 | 0.0982 | 0.2818 | 0.5612 | 0.0157 | 0.535 |
| 138 | 4.30 | 0.0893 | 0.2555 | 0.5087 | 0.0337 | 0.550 |
| 139 | 4.34 | 0.0899 | 0.2572 | 0.5121 | 0.0105 | 0.595 |
| 140 | 4.37 | 0.0865 | 0.2460 | 0.4895 | 0.0014 | 0.643 |
| 141 | 4.42 | 0.0954 | 0.2744 | 0.5467 | 0.0075 | 0.565 |
| 142 | 4.44 | 0.0938 | 0.2668 | 0.5309 | 0.0033 | 0.589 |
| 143 | 4.48 | 0.0884 | 0.2497 | 0.4965 | 0.0068 | 0.620 |
| 144 | 4.55 | 0.0896 | 0.2533 | 0.5035 | 0.0304 | 0.561 |
| 145 | 4.59 | 0.0826 | 0.2336 | 0.4646 | 0.0325 | 0.598 |
| 146 | 4.63 | 0.0951 | 0.2664 | 0.5292 | 0.0507 | 0.502 |
| 147 | 4.65 | 0.0845 | 0.2371 | 0.4711 | 0.0864 | 0.492 |
| 148 | 4.68 | 0.0797 | 0.2238 | 0.4446 | 0.0482 | 0.585 |
| 149 | 4.72 | 0.0842 | 0.2363 | 0.4694 | 0.0492 | 0.558 |
| 150 | 4.76 | 0.0863 | 0.2409 | 0.4783 | 0.0532 | 0.541 |
| 151 | 4.83 | 0.0918 | 0.2554 | 0.5071 | 0.0016 | 0.619 |
| 152 | 4.86 | 0.0934 | 0.2599 | 0.5158 | 0.1328 | 0.405 |
| 153 | 4.89 | 0.0796 | 0.2213 | 0.4391 | 0.0015 | 0.715 |
| 154 | 4.97 | 0.1022 | 0.2832 | 0.5618 | 0.0170 | 0.530 |
| 155 | 4.99 | 0.0761 | 0.2108 | 0.4183 | 0.0766 | 0.554 |
| 156 | 5.04 | 0.0900 | 0.2491 | 0.4941 | 0.0515 | 0.529 |
| 157 | 5.11 | 0.0947 | 0.2613 | 0.5183 | 0.0333 | 0.540 |
| 158 | 5.12 | 0.0869 | 0.2396 | 0.4752 | 0.0068 | 0.646 |
| 159 | 5.16 | 0.0938 | 0.2591 | 0.5140 | 0.0377 | 0.536 |
| 160 | 5.21 | 0.0895 | 0.2465 | 0.4886 | 0.0424 | 0.551 |
| 161 | 5.23 | 0.0869 | 0.2394 | 0.4746 | 0.0061 | 0.648 |
| 162 | 5.26 | 0.0943 | 0.2595 | 0.5144 | 0.0128 | 0.585 |
| 163 | 5.27 | 0.1012 | 0.2784 | 0.5520 | 0.2135 | 0.324 |
| 164 | 5.30 | 0.0952 | 0.2621 | 0.5197 | 0.0473 | 0.514 |
| 165 | 5.35 | 0.1012 | 0.2783 | 0.5517 | 0.1965 | 0.335 |
| 166 | 5.42 | 0.0989 | 0.2710 | 0.5370 | 0.2805 | 0.289 |
| 167 | 5.51 | 0.1230 | 0.3370 | 0.6677 | the rule fails | none |
| 168 | 5.57 | 0.0729 | 0.1994 | 0.3949 | 0.0202 | 0.725 |
| 169 | 5.61 | 0.0567 | 0.1861 | 0.3761 | 0.0000 | 0.855 |
| 170 | 6.45 | 0.0335 | 0.1023 | 0.2052 | 0.0000 | 1.56 |
| 171 | 6.55 | 0.0198 | 0.0628 | 0.1264 | 0.0001 | 2.53 |
| 172 | 6.67 | 0.0368 | 0.1057 | 0.2105 | 0.0001 | 1.51 |
| 173 | 6.78 | 0.0149 | 0.0458 | 0.0919 | 0.0001 | 3.47 |
| 174 | 7.03 | 0.0323 | 0.0868 | 0.1715 | 0.0025 | 1.78 |
| 175 | 7.22 | 0.0335 | 0.0914 | 0.1809 | 0.0001 | 1.74 |
| 176 | 7.23 | 0.0062 | 0.0171 | 0.0339 | 0.0000 | 9.29 |
| 177 | 7.30 | 0.0052 | 0.0144 | 0.0285 | 0.0000 | 11.1 |
| 178 | 7.45 | 0.0149 | 0.0414 | 0.0822 | 0.0004 | 3.80 |
| 179 | 7.53 | 0.0216 | 0.0590 | 0.1168 | 0.0012 | 2.64 |
| 180 | 7.69 | 0.0676 | 0.1760 | 0.3466 | 0.0006 | 0.901 |

Over the whole mesh at 300 K, with the branches numbered by frequency and the means weighted by heat capacity:

| Branch | Mean THz | Heat capacity (kJ/(m³ K)) | Mean speed (km/s) | Mean width (THz) | Particle conductivity (mW/(m K)) |
| --- | --- | --- | --- | --- | --- |
| 1 | 0.55 | 13.5 | 1.103 | 0.0278 | 56.0 |
| 2 | 0.65 | 13.5 | 1.057 | 0.0291 | 46.0 |
| 3 | 0.81 | 13.5 | 0.851 | 0.0428 | 38.0 |
| 4 | 0.89 | 13.7 | 0.658 | 0.0468 | 18.2 |
| 5 | 0.97 | 13.7 | 0.656 | 0.0519 | 12.5 |
| 6 | 1.03 | 13.7 | 0.434 | 0.0566 | 3.2 |
| 7 | 1.08 | 13.7 | 0.463 | 0.0595 | 3.7 |
| 8 | 1.12 | 13.7 | 0.459 | 0.0590 | 4.9 |
| 9 | 1.15 | 13.7 | 0.390 | 0.0619 | 3.4 |
| 10 | 1.20 | 13.7 | 0.306 | 0.0644 | 1.4 |
| 11 | 1.23 | 13.7 | 0.282 | 0.0666 | 1.2 |
| 12 | 1.26 | 13.7 | 0.218 | 0.0675 | 0.6 |
| 13 | 1.29 | 13.7 | 0.227 | 0.0675 | 0.9 |
| 14 | 1.31 | 13.7 | 0.214 | 0.0715 | 0.7 |
| 15 | 1.34 | 13.7 | 0.205 | 0.0716 | 0.7 |
| 16 | 1.37 | 13.7 | 0.206 | 0.0717 | 0.6 |
| 17 | 1.39 | 13.7 | 0.171 | 0.0744 | 0.4 |
| 18 | 1.41 | 13.7 | 0.181 | 0.0731 | 0.6 |
| 19 | 1.43 | 13.7 | 0.185 | 0.0725 | 0.5 |
| 20 | 1.46 | 13.7 | 0.186 | 0.0736 | 0.4 |
| 21 | 1.48 | 13.7 | 0.160 | 0.0730 | 0.4 |
| 22 | 1.49 | 13.7 | 0.141 | 0.0742 | 0.3 |
| 23 | 1.51 | 13.7 | 0.166 | 0.0748 | 0.4 |
| 24 | 1.53 | 13.7 | 0.129 | 0.0733 | 0.2 |
| 25 | 1.55 | 13.7 | 0.158 | 0.0742 | 0.5 |
| 26 | 1.57 | 13.7 | 0.161 | 0.0750 | 0.4 |
| 27 | 1.58 | 13.7 | 0.164 | 0.0739 | 0.4 |
| 28 | 1.60 | 13.7 | 0.196 | 0.0746 | 0.6 |
| 29 | 1.61 | 13.7 | 0.143 | 0.0771 | 0.3 |
| 30 | 1.63 | 13.7 | 0.160 | 0.0764 | 0.4 |
| 31 | 1.64 | 13.7 | 0.147 | 0.0766 | 0.3 |
| 32 | 1.66 | 13.7 | 0.179 | 0.0774 | 0.5 |
| 33 | 1.67 | 13.7 | 0.131 | 0.0769 | 0.2 |
| 34 | 1.69 | 13.7 | 0.162 | 0.0776 | 0.4 |
| 35 | 1.71 | 13.7 | 0.162 | 0.0783 | 0.3 |
| 36 | 1.72 | 13.7 | 0.137 | 0.0780 | 0.3 |
| 37 | 1.73 | 13.7 | 0.121 | 0.0779 | 0.2 |
| 38 | 1.75 | 13.7 | 0.150 | 0.0780 | 0.4 |
| 39 | 1.76 | 13.7 | 0.112 | 0.0786 | 0.2 |
| 40 | 1.78 | 13.7 | 0.136 | 0.0789 | 0.2 |
| 41 | 1.79 | 13.7 | 0.113 | 0.0796 | 0.2 |
| 42 | 1.81 | 13.7 | 0.119 | 0.0796 | 0.2 |
| 43 | 1.82 | 13.7 | 0.121 | 0.0803 | 0.2 |
| 44 | 1.84 | 13.7 | 0.136 | 0.0796 | 0.2 |
| 45 | 1.85 | 13.7 | 0.140 | 0.0804 | 0.3 |
| 46 | 1.87 | 13.7 | 0.135 | 0.0807 | 0.2 |
| 47 | 1.89 | 13.7 | 0.122 | 0.0824 | 0.2 |
| 48 | 1.90 | 13.7 | 0.102 | 0.0819 | 0.1 |
| 49 | 1.91 | 13.7 | 0.122 | 0.0822 | 0.2 |
| 50 | 1.93 | 13.7 | 0.129 | 0.0823 | 0.2 |
| 51 | 1.95 | 13.7 | 0.129 | 0.0831 | 0.2 |
| 52 | 1.96 | 13.7 | 0.141 | 0.0841 | 0.2 |
| 53 | 1.98 | 13.6 | 0.133 | 0.0849 | 0.2 |
| 54 | 2.00 | 13.6 | 0.125 | 0.0850 | 0.2 |
| 55 | 2.02 | 13.6 | 0.138 | 0.0839 | 0.2 |
| 56 | 2.03 | 13.6 | 0.119 | 0.0846 | 0.2 |
| 57 | 2.05 | 13.6 | 0.121 | 0.0855 | 0.2 |
| 58 | 2.07 | 13.6 | 0.136 | 0.0893 | 0.2 |
| 59 | 2.08 | 13.6 | 0.114 | 0.0941 | 0.1 |
| 60 | 2.10 | 13.6 | 0.132 | 0.0899 | 0.2 |
| 61 | 2.12 | 13.6 | 0.111 | 0.0904 | 0.1 |
| 62 | 2.13 | 13.6 | 0.124 | 0.0899 | 0.2 |
| 63 | 2.15 | 13.6 | 0.121 | 0.0901 | 0.2 |
| 64 | 2.17 | 13.6 | 0.137 | 0.0906 | 0.2 |
| 65 | 2.18 | 13.6 | 0.152 | 0.0906 | 0.3 |
| 66 | 2.20 | 13.6 | 0.152 | 0.0911 | 0.3 |
| 67 | 2.22 | 13.6 | 0.161 | 0.0921 | 0.3 |
| 68 | 2.24 | 13.6 | 0.149 | 0.0932 | 0.2 |
| 69 | 2.26 | 13.6 | 0.133 | 0.0940 | 0.2 |
| 70 | 2.28 | 13.6 | 0.142 | 0.0954 | 0.2 |
| 71 | 2.30 | 13.6 | 0.134 | 0.0955 | 0.2 |
| 72 | 2.32 | 13.6 | 0.124 | 0.0986 | 0.2 |
| 73 | 2.34 | 13.6 | 0.125 | 0.0984 | 0.2 |
| 74 | 2.35 | 13.6 | 0.146 | 0.0992 | 0.3 |
| 75 | 2.37 | 13.6 | 0.115 | 0.1013 | 0.1 |
| 76 | 2.39 | 13.6 | 0.153 | 0.1026 | 0.2 |
| 77 | 2.42 | 13.6 | 0.150 | 0.1034 | 0.2 |
| 78 | 2.44 | 13.6 | 0.152 | 0.1055 | 0.2 |
| 79 | 2.46 | 13.6 | 0.139 | 0.1078 | 0.2 |
| 80 | 2.48 | 13.6 | 0.148 | 0.1089 | 0.2 |
| 81 | 2.51 | 13.6 | 0.165 | 0.1125 | 0.2 |
| 82 | 2.53 | 13.6 | 0.156 | 0.1161 | 0.2 |
| 83 | 2.56 | 13.6 | 0.149 | 0.1153 | 0.2 |
| 84 | 2.58 | 13.6 | 0.140 | 0.1188 | 0.2 |
| 85 | 2.60 | 13.6 | 0.161 | 0.1204 | 0.2 |
| 86 | 2.62 | 13.6 | 0.122 | 0.1242 | 0.1 |
| 87 | 2.65 | 13.6 | 0.114 | 0.1261 | 0.1 |
| 88 | 2.67 | 13.6 | 0.133 | 0.1280 | 0.1 |
| 89 | 2.69 | 13.6 | 0.124 | 0.1307 | 0.1 |
| 90 | 2.72 | 13.5 | 0.111 | 0.1371 | 0.1 |
| 91 | 2.74 | 13.5 | 0.158 | 0.1379 | 0.2 |
| 92 | 2.77 | 13.5 | 0.137 | 0.1455 | 0.1 |
| 93 | 2.80 | 13.5 | 0.138 | 0.1491 | 0.1 |
| 94 | 2.82 | 13.5 | 0.167 | 0.1504 | 0.2 |
| 95 | 2.85 | 13.5 | 0.132 | 0.1562 | 0.1 |
| 96 | 2.88 | 13.5 | 0.132 | 0.1631 | 0.1 |
| 97 | 2.90 | 13.5 | 0.129 | 0.1673 | 0.1 |
| 98 | 2.92 | 13.5 | 0.131 | 0.1735 | 0.1 |
| 99 | 2.95 | 13.5 | 0.132 | 0.1758 | 0.1 |
| 100 | 2.97 | 13.5 | 0.152 | 0.1805 | 0.1 |
| 101 | 3.00 | 13.5 | 0.154 | 0.1873 | 0.1 |
| 102 | 3.03 | 13.5 | 0.151 | 0.1909 | 0.1 |
| 103 | 3.05 | 13.5 | 0.184 | 0.1967 | 0.2 |
| 104 | 3.09 | 13.5 | 0.154 | 0.2056 | 0.1 |
| 105 | 3.12 | 13.5 | 0.168 | 0.2125 | 0.1 |
| 106 | 3.15 | 13.5 | 0.161 | 0.2217 | 0.1 |
| 107 | 3.17 | 13.5 | 0.161 | 0.2295 | 0.1 |
| 108 | 3.20 | 13.5 | 0.157 | 0.2393 | 0.1 |
| 109 | 3.24 | 13.5 | 0.149 | 0.2451 | 0.1 |
| 110 | 3.27 | 13.5 | 0.133 | 0.2540 | 0.1 |
| 111 | 3.30 | 13.5 | 0.126 | 0.2568 | 0.1 |
| 112 | 3.32 | 13.4 | 0.131 | 0.2601 | 0.1 |
| 113 | 3.35 | 13.4 | 0.147 | 0.2674 | 0.1 |
| 114 | 3.38 | 13.4 | 0.147 | 0.2736 | 0.1 |
| 115 | 3.41 | 13.4 | 0.156 | 0.2830 | 0.1 |
| 116 | 3.44 | 13.4 | 0.149 | 0.2847 | 0.1 |
| 117 | 3.47 | 13.4 | 0.173 | 0.2915 | 0.1 |
| 118 | 3.51 | 13.4 | 0.144 | 0.2978 | 0.1 |
| 119 | 3.55 | 13.4 | 0.131 | 0.3000 | 0.1 |
| 120 | 3.59 | 13.4 | 0.138 | 0.3018 | 0.1 |
| 121 | 3.62 | 13.4 | 0.138 | 0.3031 | 0.1 |
| 122 | 3.66 | 13.4 | 0.122 | 0.3044 | 0.0 |
| 123 | 3.69 | 13.4 | 0.130 | 0.3083 | 0.1 |
| 124 | 3.72 | 13.4 | 0.134 | 0.3052 | 0.1 |
| 125 | 3.77 | 13.4 | 0.145 | 0.3108 | 0.1 |
| 126 | 3.80 | 13.3 | 0.110 | 0.3305 | 0.0 |
| 127 | 3.84 | 13.3 | 0.150 | 0.3232 | 0.1 |
| 128 | 3.89 | 13.3 | 0.118 | 0.2940 | 0.0 |
| 129 | 3.93 | 13.3 | 0.121 | 0.2993 | 0.0 |
| 130 | 3.98 | 13.3 | 0.168 | 0.3019 | 0.1 |
| 131 | 4.02 | 13.3 | 0.103 | 0.2821 | 0.0 |
| 132 | 4.06 | 13.3 | 0.128 | 0.2806 | 0.1 |
| 133 | 4.09 | 13.3 | 0.119 | 0.2756 | 0.1 |
| 134 | 4.13 | 13.3 | 0.091 | 0.2882 | 0.0 |
| 135 | 4.17 | 13.3 | 0.130 | 0.2848 | 0.1 |
| 136 | 4.21 | 13.3 | 0.218 | 0.2858 | 0.2 |
| 137 | 4.24 | 13.2 | 0.186 | 0.2859 | 0.2 |
| 138 | 4.30 | 13.2 | 0.124 | 0.2703 | 0.1 |
| 139 | 4.35 | 13.2 | 0.164 | 0.2648 | 0.1 |
| 140 | 4.39 | 13.2 | 0.157 | 0.2584 | 0.1 |
| 141 | 4.43 | 13.2 | 0.099 | 0.2586 | 0.0 |
| 142 | 4.46 | 13.2 | 0.096 | 0.2646 | 0.0 |
| 143 | 4.50 | 13.2 | 0.122 | 0.2644 | 0.1 |
| 144 | 4.55 | 13.2 | 0.168 | 0.2685 | 0.1 |
| 145 | 4.59 | 13.2 | 0.080 | 0.2803 | 0.0 |
| 146 | 4.63 | 13.2 | 0.090 | 0.2749 | 0.0 |
| 147 | 4.65 | 13.1 | 0.047 | 0.3097 | 0.0 |
| 148 | 4.67 | 13.1 | 0.065 | 0.2719 | 0.0 |
| 149 | 4.72 | 13.1 | 0.095 | 0.2691 | 0.0 |
| 150 | 4.76 | 13.1 | 0.053 | 0.2640 | 0.0 |
| 151 | 4.81 | 13.1 | 0.107 | 0.2900 | 0.0 |
| 152 | 4.87 | 13.1 | 0.073 | 0.4790 | 0.0 |
| 153 | 4.91 | 13.1 | 0.075 | 0.2706 | 0.0 |
| 154 | 4.95 | 13.1 | 0.093 | 0.2709 | 0.0 |
| 155 | 4.99 | 13.1 | 0.062 | 0.3410 | 0.0 |
| 156 | 5.02 | 13.0 | 0.317 | 0.2751 | 0.5 |
| 157 | 5.06 | 13.0 | 0.111 | 0.2774 | 0.1 |
| 158 | 5.10 | 13.0 | 0.064 | 0.2846 | 0.0 |
| 159 | 5.15 | 13.0 | 0.039 | 0.4377 | 0.0 |
| 160 | 5.21 | 13.0 | 0.037 | 0.4377 | 0.0 |
| 161 | 5.24 | 13.0 | 0.031 | 0.3281 | 0.0 |
| 162 | 5.27 | 13.0 | 0.029 | 0.4319 | 0.0 |
| 163 | 5.29 | 13.0 | 0.052 | 0.3512 | 0.0 |
| 164 | 5.32 | 13.0 | 0.226 | 0.3163 | 0.2 |
| 165 | 5.36 | 13.0 | 0.080 | 0.3783 | 0.0 |
| 166 | 5.42 | 12.9 | 0.036 | 0.5901 | 0.0 |
| 167 | 5.51 | 12.9 | 0.023 | the rule fails | 0.0 |
| 168 | 5.55 | 12.9 | 0.091 | 0.3392 | 0.0 |
| 169 | 5.61 | 12.9 | 0.007 | 0.2043 | 0.0 |
| 170 | 6.44 | 12.6 | 0.009 | 0.1025 | 0.0 |
| 171 | 6.55 | 12.6 | 0.007 | 0.0633 | 0.0 |
| 172 | 6.67 | 12.5 | 0.007 | 0.1066 | 0.0 |
| 173 | 6.78 | 12.5 | 0.007 | 0.0459 | 0.0 |
| 174 | 7.03 | 12.4 | 0.006 | 0.0915 | 0.0 |
| 175 | 7.22 | 12.3 | 0.007 | 0.0896 | 0.0 |
| 176 | 7.23 | 12.3 | 0.007 | 0.0186 | 0.0 |
| 177 | 7.30 | 12.3 | 0.005 | 0.0146 | 0.0 |
| 178 | 7.45 | 12.2 | 0.005 | 0.0419 | 0.0 |
| 179 | 7.53 | 12.2 | 0.005 | 0.0596 | 0.0 |
| 180 | 7.69 | 12.2 | 0.005 | 0.1725 | 0.0 |

The heat capacity comes to 2.41 MJ/(m³ K), and the last column to 0.216 W/(m K). The mean mode moves at 0.16 km/s and has a width of 0.17 THz, against a mean spacing between branches of 7.69/180 = 0.043 THz. Weighted by the particle conductivity, the median speed is 1.39 km/s, the median lifetime 6.9 ps and the median mean free path 11 nm.

#### The conductivity

Conductivities are in W/(m K). x, y and z are the Cartesian axes in which the conventional cell's unit vectors are a = (−1.000, 0.001, 0.007), b = (−0.265, −0.048, −0.963), c = (−0.201, −0.980, −0.001).

| T (K) | xx | yy | zz | yz | xz | xy | Mean as particles | Mean between branches | Mean in total | Width ÷ frequency, capped at 100%, mean by heat capacity |
| --- | --- | --- | --- | --- | --- | --- | --- | --- | --- | --- |
| 50 | 2.002 | 1.840 | 1.867 | −0.199 | 0.066 | −0.049 | 1.736 | 0.167 | 1.903 | 0.7% |
| 100 | 1.044 | 0.964 | 0.979 | −0.123 | 0.076 | −0.051 | 0.700 | 0.295 | 0.996 | 1.7% |
| 150 | 0.813 | 0.756 | 0.766 | −0.101 | 0.076 | −0.049 | 0.445 | 0.333 | 0.778 | 2.6% |
| 200 | 0.701 | 0.657 | 0.664 | −0.087 | 0.071 | −0.046 | 0.328 | 0.346 | 0.674 | 3.4% |
| 300 | 0.585 | 0.553 | 0.558 | −0.071 | 0.061 | −0.039 | 0.216 | 0.349 | 0.565 | 5.2% |
| 400 | 0.521 | 0.496 | 0.500 | −0.060 | 0.053 | −0.034 | 0.161 | 0.344 | 0.505 | 6.9% |
| 500 | 0.478 | 0.458 | 0.461 | −0.052 | 0.046 | −0.030 | 0.129 | 0.337 | 0.466 | 8.6% |
| 600 | 0.447 | 0.430 | 0.433 | −0.046 | 0.041 | −0.026 | 0.107 | 0.330 | 0.437 | 10.3% |
| 750 | 0.413 | 0.399 | 0.402 | −0.039 | 0.034 | −0.022 | 0.086 | 0.319 | 0.405 | 12.9% |
| 900 | 0.388 | 0.376 | 0.379 | −0.034 | 0.029 | −0.019 | 0.071 | 0.309 | 0.381 | 15.5% |

At 300 K the principal values are 0.482, 0.534 and 0.680, and the terms between branches give 62% of the mean. From 300 to 600 K the mean goes as T to the power −0.37, where particles with a classical heat capacity would give −1. The value at 50 K hangs on few modes, and is the least sure.

With the heat capacity C, the mean conductivity gives the diffusivity κ/C, which sets how fast a change of temperature spreads, and the effusivity √(κC), which sets how much heat a surface takes up.

| T (K) | κ (W/(m K)) | C (MJ/(m³ K)) | Diffusivity (mm²/s) | Effusivity (W √s/(m² K)) |
| --- | --- | --- | --- | --- |
| 100 | 0.996 | 2.02 | 0.493 | 1420 |
| 300 | 0.565 | 2.41 | 0.234 | 1170 |
| 600 | 0.437 | 2.46 | 0.178 | 1040 |

#### Which phonons carry it

| Frequency (THz) | Particle conductivity at 300 K (mW/(m K)) |
| --- | --- |
| 0.00 to 0.38 | 28.8 |
| 0.38 to 0.77 | 74.5 |
| 0.77 to 1.15 | 80.5 |
| 1.15 to 1.54 | 11.5 |
| 1.54 to 1.92 | 7.0 |
| 1.92 to 2.31 | 4.5 |
| 2.31 to 2.69 | 3.2 |
| 2.69 to 3.08 | 1.8 |
| 3.08 to 3.46 | 1.1 |
| 3.46 to 3.84 | 0.7 |
| 3.84 to 4.23 | 0.7 |
| 4.23 to 4.61 | 0.7 |
| 4.61 to 5.00 | 0.2 |
| 5.00 to 5.38 | 0.8 |
| 5.38 to 5.77 | 0.0 |
| 5.77 to 6.15 | 0.0 |
| 6.15 to 6.54 | 0.0 |
| 6.54 to 6.92 | 0.0 |
| 6.92 to 7.30 | 0.0 |
| 7.30 to 7.69 | 0.0 |

| Mean free path up to (nm) | Share of the particle conductivity |
| --- | --- |
| 0.12 | 0.8% |
| 0.24 | 3.0% |
| 0.48 | 8.0% |
| 0.96 | 12.4% |
| 1.9 | 17.9% |
| 3.9 | 27.3% |
| 7.7 | 43.9% |
| 15 | 61.5% |
| 31 | 83.4% |

Walls a distance L apart add a rate of about v/L to each mode. This is the mean conductivity with them, taking the terms between branches as unchanged, beside that of an isotopically pure crystal.

| T (K) | Large crystal | L = 10 nm | L = 30 nm | L = 100 nm | L = 1,000 nm | No isotopes |
| --- | --- | --- | --- | --- | --- | --- |
| 100 | 0.996 | 0.522 | 0.654 | 0.808 | 0.966 | 0.997 |
| 300 | 0.565 | 0.465 | 0.508 | 0.541 | 0.562 | 0.565 |
| 600 | 0.437 | 0.401 | 0.419 | 0.430 | 0.436 | 0.437 |

#### Convergence

At 300 K, as means over directions in W/(m K):

| Run | Wave vectors | Range of the constants (Å) | As particles | Between branches | Total |
| --- | --- | --- | --- | --- | --- |
| Main | 64 | 5.29 | 0.216 | 0.349 | 0.565 |
| Coarser mesh | 27 | 5.29 | 0.193 | 0.340 | 0.534 |
| Coarser mesh and shorter range | 27 | 4.33 | 0.204 | 0.341 | 0.545 |

The runs' differences give an error bar on the mean at 300 K. Where the finer mesh gives more, what a mesh misses is taken to go as its spacing.

| Source | Arithmetic | Change (W/(m K)) |
| --- | --- | --- |
| Mesh, carried on to an endless one | (0.565 − 0.534)/(∛(64/27) − 1) | 0.093 |
| Range of the constants | 0.545 − 0.534 | 0.011 |

The root of the sum of their squares is 0.094 W/(m K).

A finite mesh misses the longest sound waves, and relaxation times treat collisions that keep the crystal momentum as if they resisted the flow. Both tend to make the value too low, and leaving out four-phonon scattering and defects makes it too high.

### The polymorph's values

| T (K) | Mean over directions (W/(m K)) | Share from coherence between branches | Spread among orderings |
| --- | --- | --- | --- |
| 100 | 1.18 | 28% | 0.067 |
| 200 | 0.766 | 48% | 0.033 |
| 300 | 0.624 | 58% | 0.021 |
| 600 | 0.461 | 72% | 0.0089 |
| 900 | 0.394 | 78% | 0.0053 |

At 300 K the mean is 0.62 ± 0.12 W/(m K). That bar is the mean's alone, and covers the mesh and the range of the third-order constants, but those constants weren't tested against DFT for ordering F2-166, ordering F2-1 or ordering F2-435. It doesn't cover the harmonic supercell's size, four-phonon scattering, the shift of frequencies with temperature or defects, which may matter more.

At 300 K ordering F2-166 conducts 0.635, 0.635 and 0.592 W/(m K) along its conventional axes a, b and c. Half of its particle part comes from mean free paths under 8.4 nm, and grains of 30 nm would bring the average over the orderings down to 0.557 W/(m K).

The error bar is the weighted mean of the orderings' own, which are 0.130 for ordering F2-166, 0.106 for ordering F2-1 and 0.094 for ordering F2-435. This is the lattice's part alone. If it is a metal, as in the DFT that relaxed it, the electrons carry heat too and scatter the phonons, and both are left out. In ordering F2-166 46% of the rms force at 600 K isn't harmonic, so its values at that temperature and above are rough. In ordering F2-1 47% of the rms force at 600 K isn't harmonic, so its values at that temperature and above are rough. In ordering F2-435 47% of the rms force at 600 K isn't harmonic, so its values at that temperature and above are rough. No separate long-range electric term is added to the phonons, so the splitting of longitudinal from transverse optical modes is missing at Γ and rough near it. The values are for a perfect crystal, and assume that the phase survives at each temperature.



## Powder patterns and thermal motion of polymorph F2

DFT here is VASP in r²SCAN+rVV10.

The phonons here are calculated in the learned interatomic potential that was used for the structure search.

A powder pattern is how a laboratory would recognise the phase. The lines' places follow from the cell by Bragg's law, λ = 2d sin θ, and their strengths from the structure factor F = Σ f·exp(−2π² g·U·g)·exp(2πi g·r), summed over the atoms. Here g is the reciprocal vector of length 1/d, r an atom's place, U its tensor of mean square displacements, and f its scattering strength. For X-rays f starts at the atomic number and falls with sin θ/λ, and for neutrons it's a fixed length, which doesn't grow with the atomic number. Both come from standard tables for neutral, natural atoms. The wavelength is set to λ = 1.5406 Å (copper Kα₁) throughout.

Polymorph F2 is an ensemble of orderings. Patterns were simulated for ordering F2-166 (P1, 60 atoms), ordering F2-1 (P1, 60 atoms) and ordering F2-435 (P1, 60 atoms), which stand for 56%, 37% and 7% of its weight at 300 K, each for itself and for any uncalculated orderings that are assigned to it. The drawn pattern is their sum with those weights. Each is a periodic ordering, so disorder within a crystal isn't included.

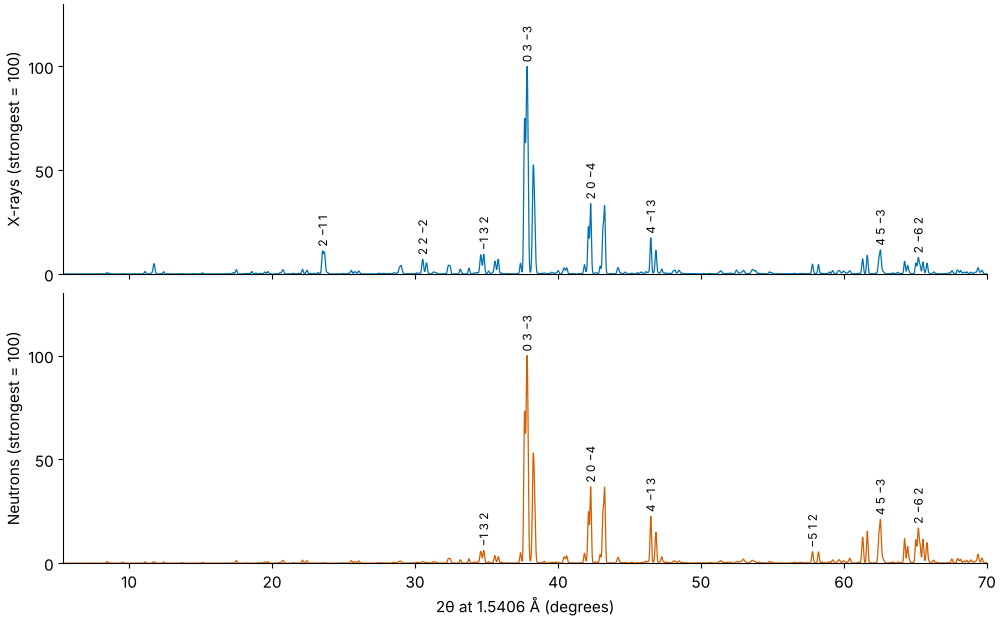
The calculated powder pattern of ordering F2-166, ordering F2-1 and ordering F2-435, added by their weights as separate crystallites, for X-rays (top) and neutrons (bottom). Lines are given a full width of 0.12°, and some strong peaks are labelled, in the conventional cell of ordering F2-166, by the reflection that adds the most at their top.

### Ordering F2-166

DFT's static cell, in P1, has a = 9.707, b = 10.564 and c = 10.577 Å, with α = 84.3°, β = 79.5° and γ = 74.8°. The thermal strain comes from the learned potential's phonons in twelve strained cells. To first order it is the elastic compliance times Σ E·γ/V, where E is a mode's energy with its zero-point part, γ its Grüneisen tensor and V the volume. At 300 K that gives 0.51%, 0.69% and 0.54% along a, b and c. The cell then has a = 9.757, b = 10.637 and c = 10.635 Å, with α = 84.3°, β = 79.7° and γ = 74.6°, which is 1.7% larger in volume. The fractional coordinates are left as DFT's.

#### Thermal motion

An atom of mass m has U = Σ E·e·e*/(m·ω²), averaged over the mesh's wave vectors and summed over the branches, where E is a mode's energy with its zero-point part and e the atom's part of its eigenvector. These come from the learned potential's harmonic phonons, on a mesh of 6×6×6. A finite mesh misses a little of the longest waves' motion. At 300 K the distinct sites have the following, in Å², with B = 8π²U for the mean.

| Element and Wyckoff letter | x | y | z | Least U | Middle | Greatest | Mean U | B |
| --- | --- | --- | --- | --- | --- | --- | --- | --- |
| Au a | 0.9584 | 0.6413 | 0.3499 | 0.0085 | 0.0115 | 0.0146 | 0.0115 | 0.91 |
| Au a | 0.7186 | 0.0136 | 0.9877 | 0.0082 | 0.0103 | 0.0135 | 0.0107 | 0.84 |
| Au a | 0.8344 | 0.8443 | 0.5290 | 0.0099 | 0.0104 | 0.0108 | 0.0104 | 0.82 |
| Au a | 0.8371 | 0.8073 | 0.8089 | 0.0090 | 0.0095 | 0.0105 | 0.0096 | 0.76 |
| Au a | 0.1439 | 0.6995 | 0.7019 | 0.0095 | 0.0099 | 0.0103 | 0.0099 | 0.78 |
| Au a | 0.5199 | 0.9540 | 0.6411 | 0.0094 | 0.0101 | 0.0107 | 0.0101 | 0.80 |
| Zn a | 0.7184 | 0.0464 | 0.7227 | 0.0095 | 0.0104 | 0.0115 | 0.0105 | 0.83 |
| Zn a | 0.9485 | 0.6035 | 0.6209 | 0.0100 | 0.0107 | 0.0118 | 0.0108 | 0.86 |
| Na a | 0.0504 | 0.8981 | 0.9090 | 0.0107 | 0.0113 | 0.0120 | 0.0113 | 0.90 |
| Tl a | 0.6140 | 0.7584 | 0.4281 | 0.0100 | 0.0103 | 0.0120 | 0.0108 | 0.85 |
| Au a | 0.7876 | 0.4741 | 0.5201 | 0.0086 | 0.0112 | 0.0142 | 0.0114 | 0.90 |
| Au a | 0.5473 | 0.8477 | 0.1495 | 0.0088 | 0.0113 | 0.0137 | 0.0113 | 0.89 |
| Au a | 0.6628 | 0.6798 | 0.6985 | 0.0094 | 0.0095 | 0.0104 | 0.0097 | 0.77 |
| Au a | 0.6714 | 0.6382 | 0.9781 | 0.0096 | 0.0101 | 0.0107 | 0.0101 | 0.80 |
| Au a | 0.9760 | 0.5321 | 0.8671 | 0.0098 | 0.0105 | 0.0106 | 0.0103 | 0.81 |
| Au a | 0.3560 | 0.7867 | 0.8058 | 0.0095 | 0.0097 | 0.0100 | 0.0097 | 0.77 |
| Zn a | 0.5527 | 0.8819 | 0.8881 | 0.0100 | 0.0104 | 0.0120 | 0.0108 | 0.85 |
| Zn a | 0.7819 | 0.4361 | 0.7848 | 0.0101 | 0.0104 | 0.0116 | 0.0107 | 0.84 |
| Hg a | 0.8875 | 0.7302 | 0.0754 | 0.0104 | 0.0113 | 0.0122 | 0.0113 | 0.89 |
| Na a | 0.4444 | 0.5916 | 0.5982 | 0.0109 | 0.0113 | 0.0127 | 0.0116 | 0.92 |
| Au a | 0.6171 | 0.3056 | 0.6849 | 0.0089 | 0.0110 | 0.0140 | 0.0113 | 0.89 |
| Au a | 0.3787 | 0.6774 | 0.3155 | 0.0086 | 0.0114 | 0.0140 | 0.0113 | 0.90 |
| Au a | 0.4977 | 0.5136 | 0.8593 | 0.0097 | 0.0101 | 0.0105 | 0.0101 | 0.80 |
| Au a | 0.5083 | 0.4692 | 0.1380 | 0.0091 | 0.0094 | 0.0106 | 0.0097 | 0.77 |
| Au a | 0.8114 | 0.3621 | 0.0325 | 0.0089 | 0.0097 | 0.0098 | 0.0095 | 0.75 |
| Au a | 0.1930 | 0.6205 | 0.9689 | 0.0098 | 0.0103 | 0.0105 | 0.0102 | 0.81 |
| Zn a | 0.3861 | 0.7154 | 0.0534 | 0.0102 | 0.0106 | 0.0116 | 0.0108 | 0.85 |
| Zn a | 0.6145 | 0.2707 | 0.9480 | 0.0099 | 0.0107 | 0.0120 | 0.0109 | 0.86 |
| Na a | 0.7235 | 0.5605 | 0.2389 | 0.0111 | 0.0112 | 0.0129 | 0.0117 | 0.93 |
| Hg a | 0.2817 | 0.4192 | 0.7606 | 0.0104 | 0.0107 | 0.0118 | 0.0109 | 0.86 |
| Au a | 0.4461 | 0.1418 | 0.8500 | 0.0081 | 0.0109 | 0.0143 | 0.0111 | 0.88 |
| Au a | 0.2147 | 0.5055 | 0.4878 | 0.0087 | 0.0115 | 0.0143 | 0.0115 | 0.91 |
| Au a | 0.3298 | 0.3454 | 0.0287 | 0.0089 | 0.0097 | 0.0105 | 0.0097 | 0.77 |
| Au a | 0.3347 | 0.3037 | 0.3051 | 0.0096 | 0.0102 | 0.0104 | 0.0101 | 0.79 |
| Au a | 0.7804 | 0.9230 | 0.2565 | 0.0108 | 0.0117 | 0.0132 | 0.0119 | 0.94 |
| Au a | 0.0237 | 0.4530 | 0.1348 | 0.0097 | 0.0100 | 0.0101 | 0.0099 | 0.78 |
| Zn a | 0.2216 | 0.5466 | 0.2150 | 0.0099 | 0.0107 | 0.0118 | 0.0108 | 0.85 |
| Zn a | 0.4423 | 0.1064 | 0.1139 | 0.0095 | 0.0104 | 0.0114 | 0.0104 | 0.82 |
| Tl a | 0.5530 | 0.3934 | 0.4076 | 0.0095 | 0.0103 | 0.0121 | 0.0106 | 0.84 |
| Na a | 0.1118 | 0.2559 | 0.9314 | 0.0107 | 0.0114 | 0.0118 | 0.0113 | 0.89 |
| Au a | 0.2774 | 0.9776 | 0.0167 | 0.0080 | 0.0103 | 0.0131 | 0.0105 | 0.83 |
| Au a | 0.0515 | 0.3395 | 0.6550 | 0.0090 | 0.0112 | 0.0133 | 0.0112 | 0.88 |
| Au a | 0.1568 | 0.1796 | 0.1918 | 0.0089 | 0.0096 | 0.0101 | 0.0096 | 0.75 |
| Au a | 0.1689 | 0.1395 | 0.4706 | 0.0095 | 0.0100 | 0.0105 | 0.0100 | 0.79 |
| Au a | 0.4745 | 0.0368 | 0.3614 | 0.0099 | 0.0100 | 0.0105 | 0.0102 | 0.80 |
| Au a | 0.8581 | 0.2844 | 0.2999 | 0.0095 | 0.0097 | 0.0108 | 0.0100 | 0.79 |
| Zn a | 0.0491 | 0.3821 | 0.3823 | 0.0098 | 0.0108 | 0.0111 | 0.0106 | 0.84 |
| Zn a | 0.2758 | 0.9396 | 0.2835 | 0.0102 | 0.0107 | 0.0119 | 0.0109 | 0.86 |
| Ag a | 0.3833 | 0.2274 | 0.5743 | 0.0107 | 0.0114 | 0.0127 | 0.0116 | 0.92 |
| Ag a | 0.9448 | 0.0886 | 0.0973 | 0.0099 | 0.0101 | 0.0116 | 0.0106 | 0.83 |
| Au a | 0.1131 | 0.8129 | 0.1792 | 0.0088 | 0.0108 | 0.0132 | 0.0110 | 0.86 |
| Au a | 0.8865 | 0.1742 | 0.8235 | 0.0080 | 0.0103 | 0.0133 | 0.0105 | 0.83 |
| Au a | 0.9902 | 0.0112 | 0.3600 | 0.0092 | 0.0099 | 0.0104 | 0.0098 | 0.78 |
| Au a | 0.0028 | 0.9727 | 0.6429 | 0.0092 | 0.0099 | 0.0103 | 0.0098 | 0.77 |
| Au a | 0.3069 | 0.8666 | 0.5325 | 0.0099 | 0.0100 | 0.0106 | 0.0102 | 0.80 |
| Au a | 0.6862 | 0.1136 | 0.4739 | 0.0100 | 0.0106 | 0.0107 | 0.0104 | 0.82 |
| Zn a | 0.8847 | 0.2122 | 0.5506 | 0.0103 | 0.0109 | 0.0123 | 0.0111 | 0.88 |
| Zn a | 0.1180 | 0.7679 | 0.4543 | 0.0097 | 0.0109 | 0.0114 | 0.0107 | 0.84 |
| Hg a | 0.2162 | 0.0643 | 0.7424 | 0.0098 | 0.0103 | 0.0114 | 0.0105 | 0.83 |
| Ag a | 0.6483 | 0.1942 | 0.1981 | 0.0092 | 0.0096 | 0.0110 | 0.0099 | 0.78 |

| T (K) | Mean U of Au | Mean U of Zn | Mean U of Na | Mean U of Tl | Mean U of Hg | Mean U of Ag |
| --- | --- | --- | --- | --- | --- | --- |
| 0 | 0.0013 | 0.0021 | 0.0035 | 0.0013 | 0.0013 | 0.0017 |
| 100 | 0.0036 | 0.0041 | 0.0051 | 0.0037 | 0.0038 | 0.0039 |
| 200 | 0.0070 | 0.0073 | 0.0081 | 0.0072 | 0.0073 | 0.0072 |
| 300 | 0.0104 | 0.0107 | 0.0115 | 0.0107 | 0.0109 | 0.0107 |
| 400 | 0.0138 | 0.0142 | 0.0150 | 0.0142 | 0.0145 | 0.0142 |
| 600 | 0.0207 | 0.0212 | 0.0222 | 0.0213 | 0.0217 | 0.0212 |
| 900 | 0.0310 | 0.0317 | 0.0330 | 0.0319 | 0.0325 | 0.0318 |

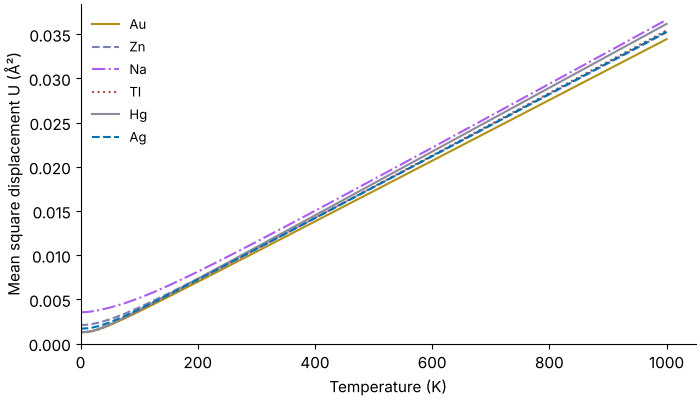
The harmonic mean square displacement along one direction in ordering F2-166, averaged over directions and over each element's atoms. What remains at 0 K is zero-point motion.

#### The strongest X-ray line, worked through

For 0 3 −3, d = 2.3745 Å, so 2θ = 37.86° and sin θ/λ = 0.2106 per Å. Each element's sum is over its atoms in the calculated cell of 60, and holds their phases and thermal factors.

| Element | f (electrons) | Sum, real part | Imaginary part |
| --- | --- | --- | --- |
| Au | 66.39 | 31.772 | −5.470 |
| Zn | 23.89 | 11.332 | −1.950 |
| Na | 8.19 | 3.776 | −0.685 |
| Tl | 67.92 | 1.891 | −0.308 |
| Hg | 67.18 | 2.830 | −0.566 |
| Ag | 37.52 | 2.842 | −0.471 |

Adding f times each sum gives |F| = 2878.5 electrons. The line's strength is |F|² times the number of equivalent reflections, 2, times the Lorentz and polarisation factor (1 + cos²2θ)/(sin²θ·cos θ) = 16.3. Neutrons have the same form without the factor 1 + cos²2θ.

#### Lines

From 2θ = 3.1° to 70°, 92 distinct reflections reach 1% of the strongest for X-rays or for neutrons. Reflections that overlap are listed apart.

| h k l | d (Å) | 2θ (°) | Equivalents | X-ray F (electrons) | X-ray strength (strongest = 100) | Neutron F (fm) | Neutron strength (strongest = 100) |
| --- | --- | --- | --- | --- | --- | --- | --- |
| 1 1 0 | 7.9557 | 11.11 | 2 | 117.6 | 2.2 | 13.4 | 1.2 |
| 1 0 1 | 7.5649 | 11.69 | 2 | 107.8 | 1.6 | 11.5 | 0.8 |
| 0 1 1 | 7.5177 | 11.76 | 2 | 216.3 | 6.5 | 8.3 | 0.4 |
| 0 1 −1 | 7.1234 | 12.42 | 2 | 141.0 | 2.5 | 15.6 | 1.3 |
| 1 2 0 | 5.0586 | 17.52 | 2 | 187.6 | 2.2 | 23.9 | 1.6 |
| 1 1 2 | 4.7750 | 18.57 | 2 | 152.7 | 1.3 | 7.3 | 0.1 |
| 1 0 −2 | 4.2712 | 20.78 | 2 | 287.9 | 3.6 | 34.3 | 2.3 |
| 2 0 −1 | 4.0119 | 22.14 | 2 | 266.7 | 2.7 | 32.4 | 1.8 |
| 2 2 1 | 3.9599 | 22.43 | 2 | 248.6 | 2.3 | 30.4 | 1.6 |
| 2 0 2 | 3.7825 | 23.50 | 2 | 542.5 | 9.9 | 7.6 | 0.1 |
| 2 −1 1 | 3.7740 | 23.55 | 2 | 575.4 | 11.1 | 9.9 | 0.2 |
| 0 2 2 | 3.7589 | 23.65 | 2 | 516.4 | 8.8 | 1.6 | 0.0 |
| −1 2 1 | 3.7563 | 23.67 | 2 | 225.5 | 1.7 | 12.3 | 0.2 |
| 0 0 3 | 3.4826 | 25.56 | 2 | 277.0 | 2.2 | 34.8 | 1.6 |
| 1 3 1 | 3.4443 | 25.85 | 2 | 233.0 | 1.5 | 30.5 | 1.2 |
| 0 3 0 | 3.4128 | 26.09 | 2 | 272.7 | 2.0 | 34.3 | 1.5 |
| 1 −1 3 | 3.1298 | 28.50 | 2 | 219.8 | 1.1 | 28.0 | 0.8 |
| 3 0 0 | 3.0950 | 28.82 | 2 | 217.5 | 1.0 | 29.0 | 0.9 |
| 2 1 3 | 3.0865 | 28.90 | 2 | 444.8 | 4.3 | 25.6 | 0.7 |
| 1 2 3 | 3.0769 | 29.00 | 2 | 256.3 | 1.4 | 21.4 | 0.5 |
| 2 −2 0 | 3.0727 | 29.04 | 2 | 383.6 | 3.2 | 19.0 | 0.4 |
| 2 2 −2 | 2.9234 | 30.56 | 2 | 736.4 | 10.4 | 31.5 | 0.9 |
| 2 3 −1 | 2.8992 | 30.82 | 2 | 637.2 | 7.7 | 19.2 | 0.3 |
| 1 −3 1 | 2.8587 | 31.26 | 2 | 270.7 | 1.3 | 34.2 | 1.1 |
| 3 2 2 | 2.8465 | 31.40 | 2 | 271.1 | 1.3 | 34.3 | 1.1 |
| 1 3 −2 | 2.7661 | 32.34 | 2 | 562.1 | 5.4 | 59.4 | 3.0 |
| 3 2 −1 | 2.7571 | 32.45 | 2 | 530.9 | 4.8 | 55.1 | 2.6 |
| 1 2 −3 | 2.6975 | 33.18 | 2 | 451.0 | 3.3 | 52.7 | 2.3 |
| 3 3 0 | 2.6519 | 33.77 | 2 | 489.9 | 3.7 | 58.9 | 2.7 |
| 3 −1 2 | 2.5916 | 34.58 | 2 | 1062.4 | 16.6 | 114.6 | 9.9 |
| 2 1 −3 | 2.5782 | 34.77 | 2 | 276.1 | 1.1 | 8.8 | 0.1 |
| −1 3 2 | 2.5764 | 34.79 | 2 | 904.2 | 11.9 | 107.2 | 8.6 |
| 3 0 3 | 2.5216 | 35.57 | 2 | 836.4 | 9.7 | 102.2 | 7.5 |
| 0 3 3 | 2.5059 | 35.80 | 2 | 882.9 | 10.6 | 59.9 | 2.5 |
| 2 2 4 | 2.3875 | 37.64 | 2 | 2852.3 | 99.4 | 387.0 | 96.6 |
| −2 3 1 | 2.3769 | 37.82 | 2 | 2779.4 | 93.5 | 382.1 | 93.4 |
| 0 3 −3 | 2.3745 | 37.86 | 2 | 2878.5 | 100.0 | 395.7 | 100.0 |
| 4 2 0 | 2.3503 | 38.26 | 2 | 2866.2 | 96.8 | 395.0 | 97.8 |
| 3 4 1 | 2.3049 | 39.05 | 2 | 253.4 | 0.7 | 46.4 | 1.3 |
| 4 1 −1 | 2.2526 | 39.99 | 2 | 310.2 | 1.0 | 23.2 | 0.3 |
| 0 4 −2 | 2.2511 | 40.02 | 2 | 329.6 | 1.2 | 22.9 | 0.3 |
| 4 3 1 | 2.2340 | 40.34 | 2 | 333.5 | 1.2 | 24.3 | 0.3 |
| 3 1 4 | 2.2303 | 40.41 | 2 | 578.4 | 3.5 | 87.0 | 4.3 |
| 1 3 4 | 2.2206 | 40.59 | 2 | 635.8 | 4.2 | 94.9 | 5.1 |
| 3 0 −3 | 2.1496 | 42.00 | 2 | 322.2 | 1.0 | 43.4 | 1.0 |
| 2 0 −4 | 2.1356 | 42.29 | 2 | 2861.0 | 77.2 | 399.9 | 83.8 |
| 1 5 0 | 2.1157 | 42.70 | 2 | 363.1 | 1.2 | 49.5 | 1.3 |
| 2 5 1 | 2.0895 | 43.27 | 2 | 2833.1 | 72.0 | 398.5 | 79.9 |
| 3 −3 0 | 2.0485 | 44.18 | 2 | 799.3 | 5.5 | 101.0 | 4.9 |
| 4 4 2 | 1.9799 | 45.79 | 2 | 391.2 | 1.2 | 4.3 | 0.0 |
| 1 −3 4 | 1.9650 | 46.16 | 2 | 575.2 | 2.6 | 70.2 | 2.2 |
| 4 −1 3 | 1.9517 | 46.49 | 2 | 2270.6 | 39.3 | 339.7 | 51.3 |
| 5 2 1 | 1.9409 | 46.77 | 2 | 528.1 | 2.1 | 64.4 | 1.8 |
| 5 1 0 | 1.9145 | 47.45 | 2 | 381.5 | 1.1 | 53.5 | 1.2 |
| 4 0 4 | 1.8912 | 48.07 | 2 | 602.0 | 2.6 | 61.1 | 1.6 |
| 4 −2 2 | 1.8870 | 48.19 | 2 | 619.2 | 2.7 | 61.5 | 1.6 |
| 5 0 −1 | 1.7801 | 51.28 | 2 | 493.1 | 1.5 | 54.2 | 1.1 |
| 1 −5 2 | 1.7763 | 51.40 | 2 | 479.9 | 1.4 | 51.0 | 1.0 |
| 0 0 6 | 1.7413 | 52.51 | 2 | 701.0 | 2.8 | 51.6 | 1.0 |
| 4 −3 1 | 1.7289 | 52.92 | 2 | 125.3 | 0.1 | 69.2 | 1.7 |
| 1 4 5 | 1.7269 | 52.98 | 2 | 415.8 | 1.0 | 78.0 | 2.2 |
| −4 1 3 | 1.7268 | 52.98 | 2 | 645.8 | 2.4 | 41.9 | 0.6 |
| 1 −1 6 | 1.7085 | 53.60 | 2 | 670.3 | 2.5 | 78.7 | 2.2 |
| 0 6 0 | 1.7064 | 53.67 | 2 | 572.3 | 1.8 | 31.5 | 0.3 |
| 4 5 3 | 1.7020 | 53.82 | 2 | 609.1 | 2.0 | 39.5 | 0.5 |
| 5 4 3 | 1.6739 | 54.80 | 2 | 631.7 | 2.1 | 72.9 | 1.8 |
| −5 1 2 | 1.5937 | 57.81 | 2 | 1156.1 | 6.2 | 153.1 | 7.3 |
| 1 −6 1 | 1.5832 | 58.23 | 2 | 1167.7 | 6.2 | 155.7 | 7.4 |
| 2 −2 6 | 1.5649 | 58.98 | 2 | 666.7 | 2.0 | 64.3 | 1.2 |
| 5 −1 4 | 1.5597 | 59.19 | 2 | 716.7 | 2.3 | 93.4 | 2.6 |
| 2 −5 3 | 1.5502 | 59.59 | 2 | 536.7 | 1.3 | 49.6 | 0.7 |
| −1 5 4 | 1.5497 | 59.61 | 2 | 441.1 | 0.8 | 62.9 | 1.2 |
| 6 0 0 | 1.5475 | 59.70 | 2 | 584.5 | 1.5 | 53.7 | 0.9 |
| 5 −2 3 | 1.5417 | 59.95 | 2 | 432.4 | 0.8 | 67.3 | 1.3 |
| 6 3 3 | 1.5402 | 60.02 | 2 | 654.4 | 1.8 | 65.5 | 1.3 |
| 1 0 7 | 1.5119 | 61.26 | 2 | 843.5 | 2.9 | 135.7 | 5.2 |
| 0 5 5 | 1.5035 | 61.64 | 2 | 2250.8 | 20.4 | 350.8 | 34.7 |
| 4 5 −3 | 1.4837 | 62.55 | 2 | 2428.8 | 23.0 | 390.0 | 42.0 |
| 5 5 4 | 1.4814 | 62.66 | 2 | 854.1 | 2.8 | 139.2 | 5.3 |
| 5 −3 2 | 1.4653 | 63.43 | 2 | 513.6 | 1.0 | 64.4 | 1.1 |
| 2 −1 7 | 1.4486 | 64.25 | 2 | 1930.6 | 13.7 | 318.2 | 26.9 |
| −6 1 1 | 1.4329 | 65.04 | 2 | 1815.9 | 11.8 | 309.4 | 25.0 |
| 2 −6 2 | 1.4293 | 65.22 | 2 | 1811.5 | 11.7 | 309.1 | 24.8 |
| 6 4 4 | 1.4233 | 65.53 | 2 | 1905.8 | 12.8 | 316.2 | 25.8 |
| 5 1 6 | 1.4171 | 65.86 | 2 | 807.7 | 2.3 | 102.6 | 2.7 |
| 1 5 6 | 1.4096 | 66.25 | 2 | 508.5 | 0.9 | 89.1 | 2.0 |
| 3 −4 5 | 1.3855 | 67.56 | 2 | 1016.5 | 3.4 | 134.3 | 4.5 |
| 3 −3 6 | 1.3774 | 68.01 | 2 | 728.3 | 1.7 | 111.0 | 3.0 |
| 7 1 2 | 1.3747 | 68.16 | 2 | 989.8 | 3.2 | 129.7 | 4.1 |
| 7 2 3 | 1.3619 | 68.89 | 2 | 720.7 | 1.6 | 111.6 | 3.0 |
| 4 3 7 | 1.3569 | 69.18 | 2 | 686.6 | 1.5 | 70.4 | 1.2 |
| 5 −4 1 | 1.3531 | 69.40 | 2 | 1245.6 | 4.8 | 173.8 | 7.2 |

### Ordering F2-1

DFT's static cell, in P1, has a = 9.664, b = 10.576 and c = 10.596 Å, with α = 84.0°, β = 74.6° and γ = 80.0°. The thermal strain comes from the learned potential's phonons in twelve strained cells. To first order it is the elastic compliance times Σ E·γ/V, where E is a mode's energy with its zero-point part, γ its Grüneisen tensor and V the volume. At 300 K that gives 0.51%, 0.55% and 0.67% along a, b and c. The cell then has a = 9.714, b = 10.635 and c = 10.666 Å, with α = 84.1°, β = 74.5° and γ = 80.2°, which is 1.7% larger in volume. The fractional coordinates are left as DFT's.

#### Thermal motion

An atom of mass m has U = Σ E·e·e*/(m·ω²), averaged over the mesh's wave vectors and summed over the branches, where E is a mode's energy with its zero-point part and e the atom's part of its eigenvector. These come from the learned potential's harmonic phonons, on a mesh of 6×6×6. A finite mesh misses a little of the longest waves' motion. At 300 K the distinct sites have the following, in Å², with B = 8π²U for the mean.

| Element and Wyckoff letter | x | y | z | Least U | Middle | Greatest | Mean U | B |
| --- | --- | --- | --- | --- | --- | --- | --- | --- |
| Na a | 0.3840 | 0.5729 | 0.2386 | 0.0109 | 0.0113 | 0.0121 | 0.0114 | 0.90 |
| Na a | 0.1164 | 0.9222 | 0.2693 | 0.0105 | 0.0115 | 0.0124 | 0.0115 | 0.90 |
| Na a | 0.7194 | 0.2376 | 0.5771 | 0.0111 | 0.0114 | 0.0119 | 0.0115 | 0.91 |
| Na a | 0.0566 | 0.8994 | 0.9096 | 0.0109 | 0.0115 | 0.0123 | 0.0116 | 0.91 |
| Zn a | 0.2809 | 0.2774 | 0.9524 | 0.0100 | 0.0106 | 0.0124 | 0.0110 | 0.87 |
| Zn a | 0.0514 | 0.3846 | 0.3978 | 0.0097 | 0.0105 | 0.0117 | 0.0106 | 0.84 |
| Zn a | 0.4489 | 0.1147 | 0.1192 | 0.0097 | 0.0105 | 0.0110 | 0.0104 | 0.82 |
| Zn a | 0.2202 | 0.2172 | 0.5610 | 0.0098 | 0.0106 | 0.0120 | 0.0108 | 0.85 |
| Zn a | 0.6162 | 0.9459 | 0.2844 | 0.0105 | 0.0107 | 0.0124 | 0.0112 | 0.88 |
| Zn a | 0.3855 | 0.0535 | 0.7298 | 0.0099 | 0.0105 | 0.0120 | 0.0108 | 0.85 |
| Zn a | 0.7848 | 0.7832 | 0.4515 | 0.0098 | 0.0106 | 0.0109 | 0.0104 | 0.82 |
| Zn a | 0.5571 | 0.8814 | 0.8950 | 0.0097 | 0.0109 | 0.0122 | 0.0109 | 0.86 |
| Zn a | 0.9472 | 0.6157 | 0.6167 | 0.0099 | 0.0110 | 0.0121 | 0.0110 | 0.87 |
| Zn a | 0.7203 | 0.7163 | 0.0638 | 0.0099 | 0.0102 | 0.0115 | 0.0105 | 0.83 |
| Zn a | 0.1156 | 0.4486 | 0.7872 | 0.0095 | 0.0106 | 0.0110 | 0.0104 | 0.82 |
| Zn a | 0.8882 | 0.5473 | 0.2282 | 0.0096 | 0.0105 | 0.0121 | 0.0108 | 0.85 |
| Ag a | 0.4476 | 0.5886 | 0.6078 | 0.0104 | 0.0105 | 0.0122 | 0.0110 | 0.87 |
| Ag a | 0.7769 | 0.2607 | 0.9371 | 0.0104 | 0.0107 | 0.0124 | 0.0112 | 0.88 |
| Ag a | 0.3567 | 0.7972 | 0.8015 | 0.0096 | 0.0100 | 0.0101 | 0.0099 | 0.78 |
| Au a | 0.0501 | 0.6480 | 0.3544 | 0.0090 | 0.0106 | 0.0143 | 0.0113 | 0.89 |
| Au a | 0.2892 | 0.0070 | 0.9884 | 0.0089 | 0.0106 | 0.0136 | 0.0110 | 0.87 |
| Au a | 0.1730 | 0.4706 | 0.1500 | 0.0091 | 0.0097 | 0.0101 | 0.0096 | 0.76 |
| Au a | 0.1659 | 0.1912 | 0.1946 | 0.0099 | 0.0100 | 0.0104 | 0.0101 | 0.80 |
| Au a | 0.8575 | 0.3033 | 0.3034 | 0.0095 | 0.0100 | 0.0105 | 0.0100 | 0.79 |
| Au a | 0.4788 | 0.3635 | 0.0481 | 0.0094 | 0.0096 | 0.0099 | 0.0096 | 0.76 |
| Au a | 0.2158 | 0.4812 | 0.5267 | 0.0081 | 0.0109 | 0.0142 | 0.0111 | 0.87 |
| Au a | 0.4467 | 0.8459 | 0.1561 | 0.0082 | 0.0109 | 0.0137 | 0.0109 | 0.86 |
| Au a | 0.3361 | 0.3095 | 0.3194 | 0.0091 | 0.0100 | 0.0102 | 0.0097 | 0.77 |
| Au a | 0.3317 | 0.0273 | 0.3595 | 0.0091 | 0.0098 | 0.0100 | 0.0096 | 0.76 |
| Au a | 0.0244 | 0.1351 | 0.4659 | 0.0096 | 0.0098 | 0.0104 | 0.0099 | 0.79 |
| Au a | 0.6422 | 0.1987 | 0.2144 | 0.0103 | 0.0104 | 0.0106 | 0.0104 | 0.82 |
| Au a | 0.3856 | 0.3166 | 0.6916 | 0.0085 | 0.0108 | 0.0135 | 0.0109 | 0.86 |
| Au a | 0.6218 | 0.6810 | 0.3238 | 0.0088 | 0.0112 | 0.0138 | 0.0113 | 0.89 |
| Au a | 0.5046 | 0.1384 | 0.4864 | 0.0094 | 0.0098 | 0.0105 | 0.0099 | 0.78 |
| Au a | 0.4980 | 0.8573 | 0.5320 | 0.0099 | 0.0102 | 0.0104 | 0.0102 | 0.80 |
| Au a | 0.1917 | 0.9696 | 0.6364 | 0.0092 | 0.0101 | 0.0104 | 0.0099 | 0.78 |
| Au a | 0.8080 | 0.0307 | 0.3847 | 0.0099 | 0.0101 | 0.0105 | 0.0101 | 0.80 |
| Au a | 0.5527 | 0.1508 | 0.8589 | 0.0081 | 0.0109 | 0.0134 | 0.0108 | 0.85 |
| Au a | 0.7807 | 0.5129 | 0.4916 | 0.0083 | 0.0110 | 0.0134 | 0.0109 | 0.86 |
| Au a | 0.6684 | 0.9730 | 0.6572 | 0.0090 | 0.0104 | 0.0108 | 0.0101 | 0.80 |
| Au a | 0.6602 | 0.6917 | 0.6936 | 0.0092 | 0.0093 | 0.0097 | 0.0094 | 0.74 |
| Au a | 0.2194 | 0.7378 | 0.0751 | 0.0096 | 0.0097 | 0.0116 | 0.0103 | 0.82 |
| Au a | 0.9737 | 0.8677 | 0.5500 | 0.0103 | 0.0104 | 0.0110 | 0.0105 | 0.83 |
| Au a | 0.7160 | 0.9801 | 0.0233 | 0.0088 | 0.0111 | 0.0133 | 0.0111 | 0.87 |
| Au a | 0.9497 | 0.3475 | 0.6591 | 0.0087 | 0.0112 | 0.0144 | 0.0114 | 0.90 |
| Au a | 0.8405 | 0.7991 | 0.8205 | 0.0097 | 0.0098 | 0.0102 | 0.0099 | 0.78 |
| Au a | 0.8296 | 0.5255 | 0.8620 | 0.0096 | 0.0100 | 0.0104 | 0.0100 | 0.79 |
| Au a | 0.5207 | 0.6389 | 0.9703 | 0.0090 | 0.0098 | 0.0098 | 0.0096 | 0.75 |
| Au a | 0.1446 | 0.6950 | 0.7158 | 0.0095 | 0.0098 | 0.0100 | 0.0098 | 0.77 |
| Au a | 0.8880 | 0.8135 | 0.1894 | 0.0085 | 0.0108 | 0.0141 | 0.0111 | 0.88 |
| Au a | 0.1174 | 0.1799 | 0.8214 | 0.0082 | 0.0114 | 0.0142 | 0.0112 | 0.89 |
| Au a | 0.0083 | 0.6377 | 0.9876 | 0.0092 | 0.0094 | 0.0101 | 0.0096 | 0.75 |
| Au a | 0.9940 | 0.3577 | 0.0250 | 0.0093 | 0.0095 | 0.0099 | 0.0096 | 0.75 |
| Au a | 0.6901 | 0.4697 | 0.1334 | 0.0096 | 0.0099 | 0.0101 | 0.0099 | 0.78 |
| Au a | 0.3144 | 0.5279 | 0.8792 | 0.0094 | 0.0098 | 0.0101 | 0.0098 | 0.77 |
| Hg a | 0.5501 | 0.4096 | 0.4115 | 0.0099 | 0.0109 | 0.0112 | 0.0107 | 0.84 |
| Hg a | 0.8852 | 0.0741 | 0.7483 | 0.0104 | 0.0105 | 0.0114 | 0.0108 | 0.85 |
| Hg a | 0.6165 | 0.4249 | 0.7711 | 0.0095 | 0.0101 | 0.0111 | 0.0102 | 0.81 |
| Tl a | 0.9467 | 0.0896 | 0.1041 | 0.0098 | 0.0101 | 0.0121 | 0.0107 | 0.84 |
| Tl a | 0.2816 | 0.7571 | 0.4402 | 0.0099 | 0.0103 | 0.0120 | 0.0107 | 0.84 |

| T (K) | Mean U of Na | Mean U of Zn | Mean U of Ag | Mean U of Au | Mean U of Hg | Mean U of Tl |
| --- | --- | --- | --- | --- | --- | --- |
| 0 | 0.0035 | 0.0021 | 0.0017 | 0.0013 | 0.0013 | 0.0013 |
| 100 | 0.0051 | 0.0041 | 0.0039 | 0.0036 | 0.0037 | 0.0037 |
| 200 | 0.0081 | 0.0073 | 0.0072 | 0.0069 | 0.0071 | 0.0072 |
| 300 | 0.0115 | 0.0107 | 0.0107 | 0.0103 | 0.0106 | 0.0107 |
| 400 | 0.0150 | 0.0142 | 0.0142 | 0.0137 | 0.0140 | 0.0142 |
| 600 | 0.0221 | 0.0212 | 0.0212 | 0.0205 | 0.0210 | 0.0213 |
| 900 | 0.0329 | 0.0317 | 0.0318 | 0.0307 | 0.0315 | 0.0319 |

#### The strongest X-ray line, worked through

For 0 3 −3, d = 2.3715 Å, so 2θ = 37.91° and sin θ/λ = 0.2108 per Å. Each element's sum is over its atoms in the calculated cell of 60, and holds their phases and thermal factors.

| Element | f (electrons) | Sum, real part | Imaginary part |
| --- | --- | --- | --- |
| Na | 8.19 | 3.785 | −0.524 |
| Zn | 23.88 | 11.380 | −1.826 |
| Ag | 37.50 | 2.808 | −0.592 |
| Au | 66.37 | 31.813 | −5.614 |
| Hg | 67.16 | 2.852 | −0.402 |
| Tl | 67.90 | 1.846 | −0.555 |

Adding f times each sum gives |F| = 2881.3 electrons. The line's strength is |F|² times the number of equivalent reflections, 2, times the Lorentz and polarisation factor (1 + cos²2θ)/(sin²θ·cos θ) = 16.3. Neutrons have the same form without the factor 1 + cos²2θ.

#### Lines

From 2θ = 3.1° to 70°, 98 distinct reflections reach 1% of the strongest for X-rays or for neutrons. Reflections that overlap are listed apart.

| h k l | d (Å) | 2θ (°) | Equivalents | X-ray F (electrons) | X-ray strength (strongest = 100) | Neutron F (fm) | Neutron strength (strongest = 100) |
| --- | --- | --- | --- | --- | --- | --- | --- |
| 0 1 0 | 10.4594 | 8.45 | 2 | 68.3 | 1.3 | 11.4 | 1.5 |
| 1 0 0 | 9.2532 | 9.55 | 2 | 51.1 | 0.6 | 11.7 | 1.3 |
| 0 1 1 | 7.5523 | 11.71 | 2 | 222.3 | 6.9 | 6.1 | 0.2 |
| 1 1 0 | 7.5111 | 11.77 | 2 | 104.2 | 1.5 | 11.5 | 0.8 |
| 1 −1 1 | 5.8575 | 15.11 | 2 | 129.7 | 1.4 | 13.7 | 0.7 |
| 1 0 2 | 5.0686 | 17.48 | 2 | 257.8 | 4.1 | 27.7 | 2.1 |
| 1 2 1 | 4.7701 | 18.59 | 2 | 181.4 | 1.8 | 5.0 | 0.1 |
| 0 2 −1 | 4.5505 | 19.49 | 2 | 205.3 | 2.1 | 21.4 | 1.0 |
| 0 1 −2 | 4.5001 | 19.71 | 2 | 232.0 | 2.6 | 24.2 | 1.3 |
| 1 −2 0 | 4.2862 | 20.71 | 2 | 287.4 | 3.6 | 34.3 | 2.4 |
| 2 −1 0 | 4.0146 | 22.12 | 2 | 282.3 | 3.0 | 32.8 | 1.9 |
| 2 1 2 | 3.9553 | 22.46 | 2 | 264.2 | 2.6 | 31.2 | 1.7 |
| 0 2 2 | 3.7761 | 23.54 | 2 | 518.2 | 9.0 | 2.3 | 0.0 |
| −1 1 2 | 3.7669 | 23.60 | 2 | 235.2 | 1.8 | 11.9 | 0.2 |
| 2 2 0 | 3.7555 | 23.67 | 2 | 544.6 | 9.8 | 7.5 | 0.1 |
| 2 1 −1 | 3.7515 | 23.70 | 2 | 575.4 | 10.9 | 9.8 | 0.1 |
| 0 3 0 | 3.4865 | 25.53 | 2 | 311.7 | 2.7 | 37.0 | 1.8 |
| 1 1 3 | 3.4551 | 25.76 | 2 | 309.0 | 2.6 | 35.5 | 1.7 |
| 0 0 3 | 3.4192 | 26.04 | 2 | 291.4 | 2.3 | 35.1 | 1.6 |
| 1 3 −1 | 3.1176 | 28.61 | 2 | 248.0 | 1.4 | 28.0 | 0.8 |
| 3 0 0 | 3.0844 | 28.92 | 2 | 274.4 | 1.6 | 31.6 | 1.1 |
| 1 3 2 | 3.0826 | 28.94 | 2 | 254.9 | 1.4 | 20.8 | 0.5 |
| 2 3 1 | 3.0742 | 29.02 | 2 | 465.5 | 4.7 | 26.7 | 0.7 |
| 2 0 −2 | 3.0676 | 29.09 | 2 | 390.0 | 3.3 | 18.1 | 0.3 |
| −2 2 1 | 2.9655 | 30.11 | 2 | 255.5 | 1.3 | 29.8 | 0.9 |
| 2 −2 2 | 2.9287 | 30.50 | 2 | 734.3 | 10.4 | 30.3 | 0.9 |
| 2 2 3 | 2.9179 | 30.61 | 2 | 249.6 | 1.2 | 28.5 | 0.8 |
| 2 −1 3 | 2.9036 | 30.77 | 2 | 639.2 | 7.8 | 20.1 | 0.4 |
| 1 1 −3 | 2.8542 | 31.31 | 2 | 273.1 | 1.4 | 34.5 | 1.1 |
| 3 2 2 | 2.8356 | 31.53 | 2 | 272.9 | 1.3 | 34.7 | 1.1 |
| 1 −2 3 | 2.7683 | 32.31 | 2 | 561.3 | 5.4 | 59.0 | 3.0 |
| 3 −1 2 | 2.7580 | 32.44 | 2 | 530.3 | 4.8 | 55.5 | 2.6 |
| 1 −3 2 | 2.7002 | 33.15 | 2 | 460.3 | 3.4 | 54.3 | 2.4 |
| 3 0 3 | 2.6520 | 33.77 | 2 | 478.5 | 3.6 | 56.6 | 2.5 |
| 1 4 0 | 2.6211 | 34.18 | 2 | 274.0 | 1.1 | 33.2 | 0.8 |
| −1 2 3 | 2.5867 | 34.65 | 2 | 896.6 | 11.8 | 106.2 | 8.5 |
| 2 −3 1 | 2.5852 | 34.67 | 2 | 311.6 | 1.4 | 11.7 | 0.1 |
| 3 2 −1 | 2.5735 | 34.83 | 2 | 1058.9 | 16.3 | 114.4 | 9.7 |
| 0 3 3 | 2.5174 | 35.64 | 2 | 876.5 | 10.6 | 58.1 | 2.4 |
| 3 3 0 | 2.5037 | 35.84 | 2 | 838.0 | 9.6 | 102.3 | 7.4 |
| 2 4 2 | 2.3851 | 37.69 | 2 | 2855.2 | 99.5 | 387.7 | 96.8 |
| −2 1 3 | 2.3799 | 37.77 | 2 | 2786.9 | 94.3 | 383.0 | 94.1 |
| 0 3 −3 | 2.3715 | 37.91 | 2 | 2881.3 | 100.0 | 396.1 | 100.0 |
| 1 −4 1 | 2.3644 | 38.03 | 2 | 232.8 | 0.6 | 41.9 | 1.1 |
| 4 0 2 | 2.3453 | 38.35 | 2 | 2872.3 | 96.9 | 396.1 | 97.9 |
| 3 1 4 | 2.3065 | 39.02 | 2 | 251.5 | 0.7 | 44.4 | 1.2 |
| 0 2 −4 | 2.2500 | 40.04 | 2 | 348.1 | 1.3 | 25.1 | 0.4 |
| 4 1 3 | 2.2293 | 40.43 | 2 | 336.1 | 1.2 | 24.5 | 0.3 |
| 1 4 3 | 2.2272 | 40.47 | 2 | 637.6 | 4.2 | 94.8 | 5.1 |
| 3 4 1 | 2.2188 | 40.63 | 2 | 579.6 | 3.5 | 87.3 | 4.3 |
| 3 −3 0 | 2.1555 | 41.88 | 2 | 320.7 | 1.0 | 44.2 | 1.0 |
| 2 −4 0 | 2.1431 | 42.13 | 2 | 2863.7 | 78.1 | 399.9 | 84.4 |
| 1 0 5 | 2.1207 | 42.60 | 2 | 358.5 | 1.2 | 48.9 | 1.2 |
| 2 1 5 | 2.0949 | 43.15 | 2 | 2841.5 | 72.9 | 399.5 | 80.7 |
| 3 0 −3 | 2.0450 | 44.25 | 2 | 798.6 | 5.4 | 101.4 | 5.0 |
| 4 2 4 | 1.9777 | 45.85 | 2 | 392.8 | 1.2 | 4.4 | 0.0 |
| 1 4 −3 | 1.9589 | 46.31 | 2 | 576.5 | 2.6 | 70.5 | 2.2 |
| 4 3 −1 | 1.9375 | 46.85 | 2 | 2275.7 | 38.8 | 341.2 | 51.0 |
| 5 1 2 | 1.9331 | 46.97 | 2 | 530.5 | 2.1 | 65.1 | 1.9 |
| 5 0 1 | 1.9084 | 47.61 | 2 | 373.5 | 1.0 | 51.4 | 1.1 |
| 4 4 0 | 1.8778 | 48.44 | 2 | 586.9 | 2.4 | 58.4 | 1.4 |
| 4 2 −2 | 1.8758 | 48.49 | 2 | 620.3 | 2.7 | 61.3 | 1.6 |
| 5 −1 0 | 1.7772 | 51.37 | 2 | 488.2 | 1.4 | 52.3 | 1.0 |
| 1 2 −5 | 1.7742 | 51.47 | 2 | 491.7 | 1.5 | 52.8 | 1.0 |
| 0 6 0 | 1.7432 | 52.45 | 2 | 695.1 | 2.8 | 49.2 | 0.9 |
| 1 5 4 | 1.7329 | 52.78 | 2 | 428.1 | 1.0 | 79.4 | 2.3 |
| −4 3 1 | 1.7304 | 52.87 | 2 | 643.5 | 2.4 | 39.9 | 0.6 |
| 4 1 −3 | 1.7223 | 53.13 | 2 | 112.3 | 0.1 | 67.4 | 1.6 |
| 0 0 6 | 1.7096 | 53.56 | 2 | 570.2 | 1.8 | 30.9 | 0.3 |
| 1 6 −1 | 1.7056 | 53.70 | 2 | 665.0 | 2.4 | 76.7 | 2.1 |
| 4 3 5 | 1.7020 | 53.82 | 2 | 609.6 | 2.0 | 39.1 | 0.5 |
| 5 3 4 | 1.6693 | 54.96 | 2 | 632.2 | 2.1 | 73.1 | 1.8 |
| −5 2 1 | 1.5937 | 57.81 | 2 | 1152.0 | 6.2 | 152.9 | 7.3 |
| 1 1 −6 | 1.5834 | 58.22 | 2 | 1166.2 | 6.2 | 155.2 | 7.4 |
| 2 6 −2 | 1.5588 | 59.23 | 2 | 690.7 | 2.1 | 68.6 | 1.4 |
| −1 4 5 | 1.5568 | 59.31 | 2 | 441.5 | 0.9 | 64.2 | 1.2 |
| 5 4 −1 | 1.5482 | 59.68 | 2 | 727.4 | 2.3 | 95.5 | 2.7 |
| 2 3 −5 | 1.5457 | 59.78 | 2 | 523.7 | 1.2 | 46.1 | 0.6 |
| 6 0 0 | 1.5422 | 59.93 | 2 | 582.5 | 1.5 | 54.0 | 0.9 |
| 6 3 3 | 1.5328 | 60.34 | 2 | 653.4 | 1.8 | 64.3 | 1.2 |
| 5 3 −2 | 1.5315 | 60.39 | 2 | 435.8 | 0.8 | 67.9 | 1.3 |
| 1 7 0 | 1.5111 | 61.29 | 2 | 851.5 | 3.0 | 136.9 | 5.3 |
| 0 5 5 | 1.5105 | 61.33 | 2 | 2257.6 | 20.8 | 351.6 | 35.1 |
| 4 −3 5 | 1.4860 | 62.45 | 2 | 2436.9 | 23.2 | 390.9 | 42.3 |
| 5 4 5 | 1.4791 | 62.77 | 2 | 852.0 | 2.8 | 138.1 | 5.2 |
| 5 2 −3 | 1.4578 | 63.80 | 2 | 525.1 | 1.0 | 65.7 | 1.2 |
| 2 7 −1 | 1.4443 | 64.46 | 2 | 1932.4 | 13.6 | 318.9 | 26.9 |
| −6 1 1 | 1.4302 | 65.17 | 2 | 1828.1 | 11.9 | 311.5 | 25.3 |
| 2 2 −6 | 1.4271 | 65.33 | 2 | 1822.0 | 11.8 | 310.9 | 25.1 |
| 6 4 4 | 1.4178 | 65.82 | 2 | 1917.0 | 12.8 | 318.8 | 26.1 |
| 1 6 5 | 1.4149 | 65.97 | 2 | 497.2 | 0.9 | 86.7 | 1.9 |
| 5 6 1 | 1.4084 | 66.31 | 2 | 804.4 | 2.2 | 101.4 | 2.6 |
| 3 5 −4 | 1.3786 | 67.94 | 2 | 1017.7 | 3.4 | 134.0 | 4.4 |
| 3 6 −3 | 1.3704 | 68.40 | 2 | 741.7 | 1.8 | 113.4 | 3.1 |
| 7 2 1 | 1.3670 | 68.59 | 2 | 995.3 | 3.2 | 131.3 | 4.2 |
| 7 3 2 | 1.3539 | 69.35 | 2 | 725.7 | 1.6 | 111.8 | 3.0 |
| 4 7 3 | 1.3537 | 69.36 | 2 | 704.7 | 1.6 | 73.0 | 1.3 |
| 5 1 −4 | 1.3486 | 69.67 | 2 | 1247.5 | 4.8 | 174.5 | 7.2 |

### Ordering F2-435

DFT's static cell, in P1, has a = 9.631, b = 10.623 and c = 10.637 Å, with α = 83.0°, β = 80.2° and γ = 74.3°. The thermal strain comes from the learned potential's phonons in twelve strained cells. To first order it is the elastic compliance times Σ E·γ/V, where E is a mode's energy with its zero-point part, γ its Grüneisen tensor and V the volume. At 300 K that gives 0.50%, 0.69% and 0.53% along a, b and c. The cell then has a = 9.680, b = 10.696 and c = 10.694 Å, with α = 83.0°, β = 80.4° and γ = 74.2°, which is 1.7% larger in volume. The fractional coordinates are left as DFT's.

#### Thermal motion

An atom of mass m has U = Σ E·e·e*/(m·ω²), averaged over the mesh's wave vectors and summed over the branches, where E is a mode's energy with its zero-point part and e the atom's part of its eigenvector. These come from the learned potential's harmonic phonons, on a mesh of 6×6×6. A finite mesh misses a little of the longest waves' motion. At 300 K the distinct sites have the following, in Å², with B = 8π²U for the mean.

| Element and Wyckoff letter | x | y | z | Least U | Middle | Greatest | Mean U | B |
| --- | --- | --- | --- | --- | --- | --- | --- | --- |
| Au a | 0.8894 | 0.6657 | 0.3123 | 0.0091 | 0.0107 | 0.0147 | 0.0115 | 0.91 |
| Au a | 0.7733 | 0.9840 | 0.0170 | 0.0094 | 0.0121 | 0.0149 | 0.0121 | 0.96 |
| Au a | 0.8093 | 0.8691 | 0.5464 | 0.0091 | 0.0098 | 0.0115 | 0.0101 | 0.80 |
| Au a | 0.8567 | 0.7833 | 0.8077 | 0.0098 | 0.0104 | 0.0113 | 0.0105 | 0.83 |
| Au a | 0.1641 | 0.6790 | 0.6889 | 0.0093 | 0.0099 | 0.0109 | 0.0101 | 0.79 |
| Au a | 0.5019 | 0.9725 | 0.6369 | 0.0091 | 0.0096 | 0.0096 | 0.0094 | 0.75 |
| Na a | 0.7224 | 0.0592 | 0.7362 | 0.0110 | 0.0124 | 0.0132 | 0.0122 | 0.96 |
| Tl a | 0.9472 | 0.5815 | 0.5865 | 0.0099 | 0.0104 | 0.0121 | 0.0108 | 0.85 |
| Zn a | 0.0456 | 0.8836 | 0.8898 | 0.0098 | 0.0103 | 0.0130 | 0.0110 | 0.87 |
| Zn a | 0.6239 | 0.7753 | 0.4448 | 0.0099 | 0.0113 | 0.0124 | 0.0112 | 0.89 |
| Au a | 0.7141 | 0.5094 | 0.4826 | 0.0091 | 0.0105 | 0.0142 | 0.0113 | 0.89 |
| Au a | 0.6132 | 0.8122 | 0.1769 | 0.0080 | 0.0109 | 0.0144 | 0.0111 | 0.88 |
| Au a | 0.6393 | 0.6997 | 0.7000 | 0.0096 | 0.0108 | 0.0117 | 0.0107 | 0.85 |
| Au a | 0.6921 | 0.6138 | 0.9723 | 0.0087 | 0.0098 | 0.0109 | 0.0098 | 0.77 |
| Au a | 0.9941 | 0.5074 | 0.8607 | 0.0092 | 0.0100 | 0.0103 | 0.0099 | 0.78 |
| Au a | 0.3324 | 0.8080 | 0.8058 | 0.0096 | 0.0098 | 0.0108 | 0.0101 | 0.79 |
| Hg a | 0.5482 | 0.8990 | 0.9091 | 0.0099 | 0.0105 | 0.0119 | 0.0108 | 0.85 |
| Ag a | 0.7754 | 0.4262 | 0.7649 | 0.0102 | 0.0110 | 0.0141 | 0.0118 | 0.93 |
| Zn a | 0.8849 | 0.7167 | 0.0525 | 0.0098 | 0.0103 | 0.0167 | 0.0123 | 0.97 |
| Zn a | 0.4479 | 0.6041 | 0.6146 | 0.0101 | 0.0111 | 0.0118 | 0.0110 | 0.87 |
| Au a | 0.5534 | 0.3424 | 0.6509 | 0.0081 | 0.0100 | 0.0130 | 0.0104 | 0.82 |
| Au a | 0.4458 | 0.6471 | 0.3480 | 0.0086 | 0.0104 | 0.0145 | 0.0112 | 0.88 |
| Au a | 0.4751 | 0.5368 | 0.8659 | 0.0094 | 0.0097 | 0.0108 | 0.0100 | 0.79 |
| Au a | 0.5322 | 0.4436 | 0.1401 | 0.0090 | 0.0102 | 0.0118 | 0.0104 | 0.82 |
| Au a | 0.8306 | 0.3337 | 0.0295 | 0.0097 | 0.0102 | 0.0133 | 0.0110 | 0.87 |
| Au a | 0.1710 | 0.6336 | 0.9659 | 0.0091 | 0.0097 | 0.0110 | 0.0099 | 0.78 |
| Na a | 0.3886 | 0.7225 | 0.0708 | 0.0102 | 0.0111 | 0.0123 | 0.0112 | 0.88 |
| Tl a | 0.6132 | 0.2541 | 0.9218 | 0.0090 | 0.0111 | 0.0114 | 0.0105 | 0.83 |
| Zn a | 0.7136 | 0.5540 | 0.2190 | 0.0095 | 0.0103 | 0.0127 | 0.0108 | 0.85 |
| Zn a | 0.2821 | 0.4362 | 0.7846 | 0.0097 | 0.0104 | 0.0113 | 0.0105 | 0.83 |
| Au a | 0.3803 | 0.1733 | 0.8192 | 0.0086 | 0.0104 | 0.0137 | 0.0109 | 0.86 |
| Au a | 0.2823 | 0.4769 | 0.5144 | 0.0088 | 0.0107 | 0.0140 | 0.0111 | 0.88 |
| Au a | 0.3105 | 0.3640 | 0.0346 | 0.0099 | 0.0103 | 0.0104 | 0.0102 | 0.80 |
| Au a | 0.3638 | 0.2839 | 0.3044 | 0.0090 | 0.0100 | 0.0113 | 0.0101 | 0.80 |
| Au a | 0.7930 | 0.9425 | 0.2856 | 0.0085 | 0.0091 | 0.0119 | 0.0098 | 0.77 |
| Au a | 0.0011 | 0.4675 | 0.1370 | 0.0091 | 0.0101 | 0.0109 | 0.0100 | 0.79 |
| Hg a | 0.2202 | 0.5605 | 0.2414 | 0.0096 | 0.0105 | 0.0108 | 0.0103 | 0.81 |
| Ag a | 0.4481 | 0.0901 | 0.0955 | 0.0097 | 0.0118 | 0.0135 | 0.0116 | 0.92 |
| Zn a | 0.5504 | 0.3867 | 0.3918 | 0.0098 | 0.0105 | 0.0112 | 0.0105 | 0.83 |
| Zn a | 0.1163 | 0.2682 | 0.9548 | 0.0097 | 0.0104 | 0.0113 | 0.0105 | 0.83 |
| Au a | 0.2162 | 0.0084 | 0.9888 | 0.0088 | 0.0099 | 0.0132 | 0.0106 | 0.84 |
| Au a | 0.1135 | 0.3099 | 0.6838 | 0.0083 | 0.0106 | 0.0149 | 0.0113 | 0.89 |
| Au a | 0.1460 | 0.1973 | 0.2021 | 0.0094 | 0.0100 | 0.0106 | 0.0100 | 0.79 |
| Au a | 0.1920 | 0.1283 | 0.4788 | 0.0087 | 0.0093 | 0.0098 | 0.0093 | 0.73 |
| Au a | 0.4880 | 0.0132 | 0.3573 | 0.0083 | 0.0098 | 0.0103 | 0.0095 | 0.75 |
| Au a | 0.8302 | 0.3048 | 0.3015 | 0.0085 | 0.0100 | 0.0132 | 0.0106 | 0.84 |
| Ag a | 0.0542 | 0.3897 | 0.3975 | 0.0106 | 0.0118 | 0.0142 | 0.0122 | 0.96 |
| Hg a | 0.2790 | 0.9197 | 0.2560 | 0.0093 | 0.0096 | 0.0117 | 0.0102 | 0.81 |
| Zn a | 0.3855 | 0.2185 | 0.5590 | 0.0096 | 0.0098 | 0.0121 | 0.0105 | 0.83 |
| Zn a | 0.9489 | 0.0927 | 0.1299 | 0.0099 | 0.0115 | 0.0125 | 0.0113 | 0.89 |
| Au a | 0.0664 | 0.8284 | 0.1449 | 0.0088 | 0.0105 | 0.0127 | 0.0106 | 0.84 |
| Au a | 0.9520 | 0.1432 | 0.8490 | 0.0084 | 0.0102 | 0.0151 | 0.0112 | 0.89 |
| Au a | 0.9816 | 0.0463 | 0.3868 | 0.0082 | 0.0098 | 0.0127 | 0.0102 | 0.81 |
| Au a | 0.0267 | 0.9511 | 0.6425 | 0.0092 | 0.0096 | 0.0098 | 0.0095 | 0.75 |
| Au a | 0.3300 | 0.8463 | 0.5236 | 0.0090 | 0.0091 | 0.0104 | 0.0095 | 0.75 |
| Au a | 0.6649 | 0.1411 | 0.4723 | 0.0082 | 0.0090 | 0.0111 | 0.0094 | 0.75 |
| Na a | 0.8818 | 0.2377 | 0.5766 | 0.0116 | 0.0123 | 0.0133 | 0.0124 | 0.98 |
| Na a | 0.1067 | 0.7639 | 0.4238 | 0.0103 | 0.0110 | 0.0135 | 0.0116 | 0.92 |
| Zn a | 0.2160 | 0.0497 | 0.7218 | 0.0096 | 0.0099 | 0.0119 | 0.0105 | 0.83 |
| Zn a | 0.6483 | 0.1814 | 0.2084 | 0.0107 | 0.0127 | 0.0142 | 0.0125 | 0.99 |

| T (K) | Mean U of Au | Mean U of Na | Mean U of Tl | Mean U of Zn | Mean U of Hg | Mean U of Ag |
| --- | --- | --- | --- | --- | --- | --- |
| 0 | 0.0013 | 0.0036 | 0.0013 | 0.0022 | 0.0013 | 0.0018 |
| 100 | 0.0036 | 0.0053 | 0.0037 | 0.0042 | 0.0036 | 0.0043 |
| 200 | 0.0070 | 0.0084 | 0.0072 | 0.0075 | 0.0070 | 0.0080 |
| 300 | 0.0104 | 0.0118 | 0.0107 | 0.0111 | 0.0104 | 0.0119 |
| 400 | 0.0138 | 0.0155 | 0.0142 | 0.0146 | 0.0139 | 0.0158 |
| 600 | 0.0206 | 0.0228 | 0.0212 | 0.0218 | 0.0207 | 0.0235 |
| 900 | 0.0309 | 0.0340 | 0.0318 | 0.0326 | 0.0311 | 0.0353 |

#### The strongest X-ray line, worked through

For 0 3 −3, d = 2.3544 Å, so 2θ = 38.19° and sin θ/λ = 0.2124 per Å. Each element's sum is over its atoms in the calculated cell of 60, and holds their phases and thermal factors.

| Element | f (electrons) | Sum, real part | Imaginary part |
| --- | --- | --- | --- |
| Au | 66.24 | 32.004 | −5.680 |
| Na | 8.17 | 3.760 | −0.426 |
| Tl | 67.77 | 1.923 | −0.110 |
| Zn | 23.82 | 11.063 | −2.407 |
| Hg | 67.03 | 2.841 | −0.492 |
| Ag | 37.41 | 2.864 | −0.333 |

Adding f times each sum gives |F| = 2884.1 electrons. The line's strength is |F|² times the number of equivalent reflections, 2, times the Lorentz and polarisation factor (1 + cos²2θ)/(sin²θ·cos θ) = 16.0. Neutrons have the same form without the factor 1 + cos²2θ.

#### Lines

From 2θ = 3.1° to 70°, 93 distinct reflections reach 1% of the strongest for X-rays or for neutrons. Reflections that overlap are listed apart.

| h k l | d (Å) | 2θ (°) | Equivalents | X-ray F (electrons) | X-ray strength (strongest = 100) | Neutron F (fm) | Neutron strength (strongest = 100) |
| --- | --- | --- | --- | --- | --- | --- | --- |
| 0 0 1 | 10.5107 | 8.41 | 2 | 49.7 | 0.7 | 10.9 | 1.4 |
| 1 0 0 | 9.2203 | 9.58 | 2 | 48.9 | 0.5 | 12.6 | 1.5 |
| 1 1 0 | 7.9542 | 11.11 | 2 | 133.2 | 2.8 | 9.9 | 0.7 |
| 0 1 1 | 7.6534 | 11.55 | 2 | 227.8 | 7.6 | 6.6 | 0.3 |
| 1 0 1 | 7.4686 | 11.84 | 2 | 125.1 | 2.2 | 11.9 | 0.9 |
| 1 −1 0 | 6.1161 | 14.47 | 2 | 109.5 | 1.1 | 6.1 | 0.2 |
| 0 2 0 | 5.1281 | 17.28 | 2 | 182.6 | 2.1 | 18.0 | 0.9 |
| 1 2 0 | 5.0727 | 17.47 | 2 | 124.7 | 1.0 | 20.0 | 1.1 |
| 1 1 2 | 4.8075 | 18.44 | 2 | 175.2 | 1.7 | 5.2 | 0.1 |
| 2 1 1 | 4.5921 | 19.31 | 2 | 142.0 | 1.0 | 12.7 | 0.4 |
| 0 1 −2 | 4.5321 | 19.57 | 2 | 184.8 | 1.7 | 16.1 | 0.6 |
| 0 2 −1 | 4.4699 | 19.85 | 2 | 207.9 | 2.1 | 19.3 | 0.8 |
| 1 0 −2 | 4.3135 | 20.57 | 2 | 221.6 | 2.2 | 29.6 | 1.8 |
| 2 0 −1 | 4.0201 | 22.09 | 2 | 233.9 | 2.1 | 28.3 | 1.4 |
| 2 2 1 | 3.9675 | 22.39 | 2 | 212.6 | 1.7 | 26.3 | 1.2 |
| 0 2 2 | 3.8267 | 23.23 | 2 | 567.1 | 11.2 | 7.6 | 0.1 |
| 2 0 2 | 3.7343 | 23.81 | 2 | 549.3 | 10.0 | 8.9 | 0.1 |
| 2 −1 1 | 3.7204 | 23.90 | 2 | 570.4 | 10.7 | 10.5 | 0.2 |
| −2 1 1 | 3.5174 | 25.30 | 2 | 220.9 | 1.4 | 21.8 | 0.7 |
| 0 0 3 | 3.5036 | 25.40 | 2 | 248.2 | 1.8 | 33.0 | 1.5 |
| 0 3 0 | 3.4188 | 26.04 | 2 | 245.0 | 1.6 | 31.3 | 1.3 |
| 1 2 3 | 3.1196 | 28.59 | 2 | 233.2 | 1.2 | 20.0 | 0.4 |
| 2 1 3 | 3.0814 | 28.95 | 2 | 398.5 | 3.5 | 21.4 | 0.5 |
| 2 −2 0 | 3.0581 | 29.18 | 2 | 329.8 | 2.3 | 14.4 | 0.2 |
| −2 1 2 | 2.9845 | 29.91 | 2 | 274.2 | 1.5 | 31.8 | 1.0 |
| 2 3 2 | 2.9416 | 30.36 | 2 | 240.7 | 1.1 | 28.7 | 0.8 |
| 2 2 −2 | 2.9245 | 30.54 | 2 | 699.4 | 9.6 | 26.8 | 0.7 |
| 2 3 −1 | 2.8975 | 30.83 | 2 | 643.0 | 7.9 | 21.6 | 0.4 |
| 3 2 2 | 2.8392 | 31.48 | 2 | 235.5 | 1.0 | 31.0 | 0.9 |
| 3 2 −1 | 2.7546 | 32.48 | 2 | 495.9 | 4.2 | 52.4 | 2.4 |
| 1 3 −2 | 2.7542 | 32.48 | 2 | 533.1 | 4.9 | 58.1 | 2.9 |
| 1 2 −3 | 2.6928 | 33.24 | 2 | 331.6 | 1.8 | 46.1 | 1.7 |
| 3 3 0 | 2.6514 | 33.78 | 2 | 442.0 | 3.1 | 60.2 | 2.9 |
| −1 3 2 | 2.6102 | 34.33 | 2 | 819.2 | 10.2 | 96.4 | 7.2 |
| 2 1 −3 | 2.5917 | 34.58 | 2 | 295.3 | 1.3 | 13.2 | 0.1 |
| 3 −1 2 | 2.5514 | 35.15 | 2 | 1022.1 | 15.1 | 111.3 | 9.2 |
| 0 3 3 | 2.5511 | 35.15 | 2 | 801.9 | 9.3 | 47.9 | 1.7 |
| 3 0 3 | 2.4895 | 36.05 | 2 | 774.8 | 8.2 | 103.3 | 7.5 |
| 2 2 4 | 2.4038 | 37.38 | 2 | 2793.2 | 98.4 | 379.9 | 95.5 |
| −2 3 1 | 2.3853 | 37.68 | 2 | 2803.2 | 97.3 | 385.4 | 96.9 |
| 1 1 −4 | 2.3694 | 37.94 | 2 | 363.5 | 1.6 | 47.9 | 1.5 |
| 0 3 −3 | 2.3544 | 38.19 | 2 | 2884.1 | 100.0 | 396.4 | 100.0 |
| 4 2 0 | 2.3407 | 38.43 | 2 | 2858.8 | 96.9 | 394.2 | 97.8 |
| 3 4 1 | 2.3134 | 38.90 | 2 | 470.2 | 2.6 | 62.4 | 2.4 |
| 1 3 4 | 2.2566 | 39.92 | 2 | 690.3 | 5.2 | 103.5 | 6.3 |
| 4 3 1 | 2.2292 | 40.43 | 2 | 345.1 | 1.3 | 25.0 | 0.4 |
| 3 1 4 | 2.2183 | 40.64 | 2 | 739.2 | 5.7 | 98.4 | 5.5 |
| 3 0 −3 | 2.1652 | 41.68 | 2 | 324.9 | 1.0 | 41.6 | 0.9 |
| 2 0 −4 | 2.1568 | 41.85 | 2 | 2855.5 | 80.0 | 398.9 | 86.0 |
| 1 5 0 | 2.1219 | 42.57 | 2 | 356.0 | 1.2 | 47.2 | 1.2 |
| 2 5 1 | 2.1039 | 42.95 | 2 | 2792.3 | 72.1 | 393.4 | 79.9 |
| 3 −3 0 | 2.0387 | 44.40 | 2 | 809.1 | 5.6 | 100.5 | 4.9 |
| 0 1 −5 | 2.0276 | 44.66 | 2 | 374.7 | 1.2 | 6.1 | 0.0 |
| 4 4 2 | 1.9838 | 45.70 | 2 | 417.6 | 1.4 | 1.3 | 0.0 |
| 0 5 −1 | 1.9836 | 45.70 | 2 | 381.6 | 1.2 | 7.2 | 0.0 |
| 1 −3 4 | 1.9432 | 46.71 | 2 | 588.6 | 2.7 | 70.1 | 2.2 |
| 5 2 1 | 1.9277 | 47.11 | 2 | 530.3 | 2.1 | 62.1 | 1.7 |
| 4 −1 3 | 1.9215 | 47.27 | 2 | 2270.7 | 38.4 | 340.2 | 50.6 |
| 5 1 0 | 1.9026 | 47.77 | 2 | 498.5 | 1.8 | 63.1 | 1.7 |
| 1 −4 3 | 1.9022 | 47.78 | 2 | 384.3 | 1.1 | 47.5 | 1.0 |
| 4 0 4 | 1.8671 | 48.73 | 2 | 562.0 | 2.2 | 57.3 | 1.4 |
| 4 −2 2 | 1.8602 | 48.93 | 2 | 489.5 | 1.7 | 43.7 | 0.8 |
| 1 4 5 | 1.7564 | 52.03 | 2 | 633.7 | 2.4 | 95.8 | 3.4 |
| 0 0 6 | 1.7518 | 52.17 | 2 | 616.0 | 2.3 | 37.2 | 0.5 |
| −4 1 3 | 1.7376 | 52.63 | 2 | 581.1 | 2.0 | 30.1 | 0.3 |
| 4 5 3 | 1.7122 | 53.47 | 2 | 561.3 | 1.8 | 31.9 | 0.4 |
| 0 6 0 | 1.7094 | 53.57 | 2 | 555.9 | 1.7 | 28.6 | 0.3 |
| 1 −1 6 | 1.7045 | 53.73 | 2 | 642.1 | 2.3 | 76.7 | 2.1 |
| 5 4 3 | 1.6731 | 54.83 | 2 | 610.2 | 2.0 | 70.9 | 1.7 |
| −5 1 2 | 1.5952 | 57.75 | 2 | 1091.0 | 5.6 | 142.9 | 6.4 |
| 1 −6 1 | 1.5775 | 58.46 | 2 | 1114.8 | 5.7 | 148.2 | 6.8 |
| −1 5 4 | 1.5745 | 58.58 | 2 | 444.4 | 0.9 | 64.0 | 1.3 |
| 2 −2 6 | 1.5505 | 59.58 | 2 | 561.3 | 1.4 | 52.2 | 0.8 |
| 6 0 0 | 1.5367 | 60.17 | 2 | 502.3 | 1.1 | 45.8 | 0.6 |
| 5 −1 4 | 1.5359 | 60.20 | 2 | 750.3 | 2.4 | 95.9 | 2.7 |
| 6 3 3 | 1.5307 | 60.43 | 2 | 554.9 | 1.3 | 54.4 | 0.9 |
| 0 5 5 | 1.5307 | 60.43 | 2 | 2175.9 | 20.2 | 341.7 | 34.3 |
| 5 −2 3 | 1.5183 | 60.98 | 2 | 560.6 | 1.3 | 81.0 | 1.9 |
| 1 0 7 | 1.5160 | 61.08 | 2 | 866.8 | 3.1 | 141.6 | 5.8 |
| 5 5 4 | 1.4866 | 62.42 | 2 | 917.9 | 3.3 | 151.1 | 6.4 |
| 4 5 −3 | 1.4825 | 62.61 | 2 | 2420.1 | 23.1 | 387.8 | 42.0 |
| 5 −3 2 | 1.4466 | 64.35 | 2 | 446.2 | 0.7 | 67.1 | 1.2 |
| 2 −1 7 | 1.4419 | 64.58 | 2 | 1879.7 | 13.0 | 310.7 | 25.8 |
| 1 5 6 | 1.4343 | 64.97 | 2 | 394.7 | 0.6 | 69.0 | 1.3 |
| −6 1 1 | 1.4276 | 65.31 | 2 | 1863.4 | 12.5 | 316.9 | 26.4 |
| 6 4 4 | 1.4196 | 65.72 | 2 | 1808.1 | 11.6 | 302.5 | 23.8 |
| 2 −6 2 | 1.4180 | 65.81 | 2 | 1850.8 | 12.1 | 315.1 | 25.8 |
| 5 1 6 | 1.4050 | 66.50 | 2 | 792.5 | 2.2 | 101.6 | 2.6 |
| 3 −4 5 | 1.3656 | 68.68 | 2 | 1025.3 | 3.4 | 137.6 | 4.6 |
| 4 3 7 | 1.3612 | 68.93 | 2 | 591.5 | 1.1 | 61.7 | 0.9 |
| 7 1 2 | 1.3603 | 68.98 | 2 | 986.0 | 3.1 | 130.2 | 4.1 |
| 3 −3 6 | 1.3593 | 69.04 | 2 | 714.7 | 1.6 | 117.5 | 3.4 |
| 7 2 3 | 1.3486 | 69.67 | 2 | 743.0 | 1.7 | 123.7 | 3.7 |

### Limits

As a test, six supercells were drawn from the harmonic phonons' own distribution of displacements, with zero-point motion. This is the rms force that the harmonic constants miss in them, as a share of the whole, at the first of 100, 300 and 600 K where it passes 40%. The test's supercell is smaller than the phonons', and has harmonic constants of its own. A large share need not shift an element's mean frequency much.

| T (K) | All atoms of ordering F2-166 | Au | Zn | Na | Tl | Hg | Ag |
| --- | --- | --- | --- | --- | --- | --- | --- |
| 600 | 46% | 47% | 45% | 30% | 40% | 47% | 44% |

| T (K) | All atoms of ordering F2-1 | Na | Zn | Ag | Au | Hg | Tl |
| --- | --- | --- | --- | --- | --- | --- | --- |
| 600 | 47% | 28% | 46% | 44% | 48% | 46% | 47% |

| T (K) | All atoms of ordering F2-435 | Au | Na | Tl | Zn | Hg | Ag |
| --- | --- | --- | --- | --- | --- | --- | --- |
| 600 | 47% | 47% | 28% | 52% | 49% | 42% | 49% |

Texture, absorption, anomalous scattering and diffuse scattering are left out. Each ordering is periodic, so lines that come only from its order would be weaker, broader or absent in a disordered sample. Neutrons are strongly absorbed by natural Hg, and that absorption is left out. In ordering F2-166 46% of the rms force at 600 K isn't harmonic, so its values at that temperature and above are rough. In ordering F2-1 47% of the rms force at 600 K isn't harmonic, so its values at that temperature and above are rough. In ordering F2-435 47% of the rms force at 600 K isn't harmonic, so its values at that temperature and above are rough. No separate long-range electric term is added to the phonons, so the splitting of longitudinal from transverse optical modes is missing at Γ and rough near it.

## Local structure and the atoms' vibrations of polymorph F2

The phonons here are calculated in the learned interatomic potential that was used for the structure search.

Total scattering and X-ray absorption fine structure see distances between atoms, blurred by vibration. Neighbours tend to move together, so the blur is less than their separate motions would give. For two atoms joined by the unit vector d, the mean square relative displacement is σ² = d·U₁·d + d·U₂·d − 2⟨(d·u₁)(d·u₂)⟩, where U is an atom's own mean square displacement and the last term is summed over all the phonons with their phases.

Polymorph F2 is an ensemble of orderings. This covers ordering F2-166 (P1, 60 atoms), ordering F2-1 (P1, 60 atoms) and ordering F2-435 (P1, 60 atoms), which stand for 56%, 37% and 7% of its weight at 300 K, each for itself and for any uncalculated orderings that are assigned to it.

### Ordering F2-166

The phonons are the learned potential's, from a supercell of 2700 atoms and a mesh of 6×6×6 wave vectors. Distances are those of its static structure, with no thermal expansion.

#### Near contacts

Each row is a set of contacts that symmetry makes equal, in the first shell of its two elements. Two elements are listed if their shortest distance is within 1.25 times the larger of their nearest-neighbour distances. A shell ends at the widest gap in their distances that begins within 1.35 times the shortest. σ² is in Å². The last column is the share of the two atoms' separate motion at 300 K that their moving together removes.

| Pair | Length (Å) | In the primitive cell | σ² at 20 K | σ² at 100 K | σ² at 200 K | σ² at 300 K | σ² at 450 K | σ² at 600 K | Correlation |
| --- | --- | --- | --- | --- | --- | --- | --- | --- | --- |
| Na–Ag | 2.803 | 1 | 0.0043 | 0.0052 | 0.0078 | 0.0109 | 0.0158 | 0.0208 | 51% |
| Na–Ag | 2.914 | 1 | 0.0045 | 0.0059 | 0.0092 | 0.0130 | 0.0189 | 0.0250 | 40% |
| Na–Au | 2.832 | 1 | 0.0039 | 0.0049 | 0.0073 | 0.0102 | 0.0148 | 0.0194 | 51% |
| Na–Au | 2.850 | 1 | 0.0040 | 0.0051 | 0.0077 | 0.0108 | 0.0156 | 0.0206 | 50% |
| Na–Au | 2.854 | 1 | 0.0040 | 0.0051 | 0.0078 | 0.0109 | 0.0158 | 0.0208 | 49% |
| Na–Au | 2.858 | 1 | 0.0040 | 0.0050 | 0.0076 | 0.0106 | 0.0154 | 0.0203 | 48% |
| Na–Au | 2.874 | 1 | 0.0041 | 0.0053 | 0.0081 | 0.0114 | 0.0166 | 0.0219 | 48% |
| Na–Au | 2.875 | 1 | 0.0041 | 0.0053 | 0.0081 | 0.0114 | 0.0165 | 0.0218 | 47% |
| Na–Au | 2.882 | 1 | 0.0041 | 0.0053 | 0.0082 | 0.0115 | 0.0167 | 0.0220 | 46% |
| Na–Au | 2.883 | 1 | 0.0040 | 0.0053 | 0.0081 | 0.0114 | 0.0165 | 0.0218 | 46% |
| Na–Au | 2.883 | 1 | 0.0041 | 0.0053 | 0.0082 | 0.0115 | 0.0167 | 0.0220 | 45% |
| Na–Au | 2.884 | 1 | 0.0041 | 0.0054 | 0.0084 | 0.0118 | 0.0171 | 0.0226 | 48% |
| Na–Au | 2.891 | 1 | 0.0042 | 0.0054 | 0.0084 | 0.0119 | 0.0173 | 0.0228 | 47% |
| Na–Au | 2.892 | 1 | 0.0040 | 0.0053 | 0.0081 | 0.0114 | 0.0166 | 0.0219 | 44% |
| Na–Au | 2.903 | 1 | 0.0041 | 0.0054 | 0.0084 | 0.0118 | 0.0171 | 0.0226 | 44% |
| Na–Au | 2.908 | 1 | 0.0042 | 0.0055 | 0.0085 | 0.0120 | 0.0174 | 0.0230 | 44% |
| Na–Au | 2.910 | 1 | 0.0041 | 0.0055 | 0.0085 | 0.0120 | 0.0175 | 0.0230 | 45% |
| Na–Au | 2.930 | 1 | 0.0042 | 0.0056 | 0.0088 | 0.0125 | 0.0182 | 0.0240 | 43% |
| Na–Au | 2.964 | 1 | 0.0041 | 0.0059 | 0.0094 | 0.0133 | 0.0194 | 0.0256 | 36% |
| Na–Au | 2.966 | 1 | 0.0042 | 0.0059 | 0.0093 | 0.0132 | 0.0193 | 0.0254 | 40% |
| Na–Au | 2.971 | 1 | 0.0042 | 0.0059 | 0.0095 | 0.0134 | 0.0196 | 0.0259 | 35% |
| Na–Au | 2.975 | 1 | 0.0043 | 0.0060 | 0.0096 | 0.0136 | 0.0199 | 0.0263 | 40% |
| Na–Au | 2.978 | 1 | 0.0043 | 0.0060 | 0.0096 | 0.0136 | 0.0199 | 0.0262 | 40% |
| Na–Au | 2.979 | 1 | 0.0042 | 0.0060 | 0.0095 | 0.0135 | 0.0198 | 0.0261 | 34% |
| Na–Au | 3.006 | 1 | 0.0044 | 0.0064 | 0.0103 | 0.0146 | 0.0214 | 0.0283 | 33% |
| Na–Au | 3.017 | 1 | 0.0044 | 0.0064 | 0.0103 | 0.0147 | 0.0215 | 0.0284 | 36% |
| Na–Au | 3.026 | 1 | 0.0045 | 0.0064 | 0.0103 | 0.0147 | 0.0215 | 0.0285 | 37% |
| Na–Au | 3.031 | 1 | 0.0045 | 0.0066 | 0.0107 | 0.0153 | 0.0224 | 0.0297 | 35% |
| Na–Au | 3.039 | 1 | 0.0045 | 0.0065 | 0.0105 | 0.0150 | 0.0220 | 0.0291 | 35% |
| Na–Au | 3.045 | 1 | 0.0045 | 0.0066 | 0.0107 | 0.0152 | 0.0223 | 0.0295 | 34% |
| Na–Au | 3.050 | 1 | 0.0046 | 0.0068 | 0.0111 | 0.0158 | 0.0232 | 0.0307 | 33% |
| Na–Au | 3.066 | 1 | 0.0046 | 0.0070 | 0.0115 | 0.0164 | 0.0241 | 0.0319 | 32% |
| Na–Au | 3.068 | 1 | 0.0046 | 0.0069 | 0.0113 | 0.0162 | 0.0238 | 0.0314 | 32% |
| Na–Au | 3.090 | 1 | 0.0046 | 0.0070 | 0.0115 | 0.0164 | 0.0241 | 0.0318 | 29% |
| Na–Au | 3.121 | 1 | 0.0047 | 0.0073 | 0.0121 | 0.0173 | 0.0254 | 0.0337 | 28% |
| Na–Au | 3.145 | 1 | 0.0048 | 0.0074 | 0.0124 | 0.0178 | 0.0261 | 0.0346 | 26% |
| Na–Au | 3.152 | 1 | 0.0048 | 0.0076 | 0.0126 | 0.0182 | 0.0268 | 0.0354 | 25% |
| Na–Au | 3.156 | 1 | 0.0049 | 0.0077 | 0.0129 | 0.0185 | 0.0273 | 0.0361 | 25% |
| Na–Hg | 2.828 | 1 | 0.0037 | 0.0046 | 0.0068 | 0.0094 | 0.0135 | 0.0178 | 56% |
| Na–Hg | 2.913 | 1 | 0.0040 | 0.0052 | 0.0080 | 0.0113 | 0.0164 | 0.0217 | 47% |
| Na–Hg | 2.915 | 1 | 0.0040 | 0.0053 | 0.0081 | 0.0114 | 0.0166 | 0.0218 | 48% |
| Na–Hg | 2.925 | 1 | 0.0040 | 0.0053 | 0.0083 | 0.0116 | 0.0169 | 0.0223 | 47% |
| Na–Hg | 2.926 | 1 | 0.0040 | 0.0052 | 0.0081 | 0.0114 | 0.0165 | 0.0217 | 46% |
| Na–Hg | 2.945 | 1 | 0.0041 | 0.0055 | 0.0086 | 0.0121 | 0.0176 | 0.0233 | 45% |
| Na–Tl | 2.862 | 1 | 0.0037 | 0.0045 | 0.0066 | 0.0092 | 0.0133 | 0.0174 | 58% |
| Na–Tl | 2.872 | 1 | 0.0037 | 0.0045 | 0.0067 | 0.0093 | 0.0134 | 0.0176 | 56% |
| Na–Tl | 2.964 | 1 | 0.0039 | 0.0052 | 0.0079 | 0.0111 | 0.0162 | 0.0213 | 48% |
| Na–Tl | 2.965 | 1 | 0.0039 | 0.0051 | 0.0079 | 0.0111 | 0.0161 | 0.0212 | 48% |
| Zn–Zn | 2.906 | 1 | 0.0039 | 0.0061 | 0.0105 | 0.0152 | 0.0225 | 0.0298 | 27% |
| Zn–Zn | 2.913 | 1 | 0.0038 | 0.0060 | 0.0103 | 0.0149 | 0.0220 | 0.0292 | 29% |
| Zn–Zn | 2.918 | 1 | 0.0039 | 0.0061 | 0.0105 | 0.0153 | 0.0226 | 0.0300 | 27% |
| Zn–Zn | 2.924 | 1 | 0.0039 | 0.0061 | 0.0105 | 0.0152 | 0.0225 | 0.0298 | 27% |
| Zn–Zn | 2.925 | 1 | 0.0039 | 0.0061 | 0.0106 | 0.0153 | 0.0227 | 0.0301 | 26% |
| Zn–Zn | 2.928 | 1 | 0.0039 | 0.0061 | 0.0106 | 0.0154 | 0.0228 | 0.0302 | 27% |
| Zn–Zn | 2.933 | 1 | 0.0039 | 0.0063 | 0.0109 | 0.0158 | 0.0234 | 0.0310 | 25% |
| Zn–Zn | 2.935 | 1 | 0.0039 | 0.0063 | 0.0108 | 0.0157 | 0.0233 | 0.0309 | 26% |
| Zn–Zn | 2.938 | 1 | 0.0039 | 0.0063 | 0.0110 | 0.0159 | 0.0236 | 0.0313 | 26% |
| Zn–Zn | 2.939 | 1 | 0.0039 | 0.0064 | 0.0110 | 0.0160 | 0.0237 | 0.0315 | 24% |
| Zn–Zn | 2.941 | 1 | 0.0039 | 0.0063 | 0.0109 | 0.0159 | 0.0235 | 0.0312 | 25% |
| Zn–Zn | 2.946 | 1 | 0.0039 | 0.0063 | 0.0109 | 0.0158 | 0.0234 | 0.0310 | 26% |
| Zn–Zn | 3.253 | 1 | 0.0044 | 0.0078 | 0.0138 | 0.0202 | 0.0300 | 0.0399 | 13% |
| Zn–Zn | 3.267 | 1 | 0.0044 | 0.0078 | 0.0138 | 0.0203 | 0.0300 | 0.0399 | 12% |
| Zn–Zn | 3.287 | 1 | 0.0044 | 0.0079 | 0.0140 | 0.0205 | 0.0305 | 0.0405 | 12% |
| Zn–Zn | 3.306 | 1 | 0.0045 | 0.0080 | 0.0143 | 0.0210 | 0.0311 | 0.0414 | 12% |
| Zn–Zn | 3.326 | 1 | 0.0044 | 0.0078 | 0.0140 | 0.0204 | 0.0303 | 0.0402 | 11% |
| Zn–Zn | 3.327 | 1 | 0.0044 | 0.0079 | 0.0141 | 0.0206 | 0.0305 | 0.0406 | 11% |
| Zn–Ag | 2.726 | 1 | 0.0030 | 0.0043 | 0.0073 | 0.0106 | 0.0156 | 0.0207 | 49% |
| Zn–Ag | 2.762 | 1 | 0.0031 | 0.0047 | 0.0080 | 0.0116 | 0.0171 | 0.0226 | 43% |
| Zn–Au | 2.630 | 1 | 0.0023 | 0.0032 | 0.0053 | 0.0076 | 0.0111 | 0.0147 | 61% |
| Zn–Au | 2.639 | 1 | 0.0023 | 0.0033 | 0.0054 | 0.0078 | 0.0115 | 0.0152 | 60% |
| Zn–Au | 2.646 | 1 | 0.0024 | 0.0034 | 0.0056 | 0.0081 | 0.0119 | 0.0158 | 59% |
| Zn–Au | 2.668 | 1 | 0.0024 | 0.0036 | 0.0060 | 0.0087 | 0.0128 | 0.0170 | 56% |
| Zn–Au | 2.673 | 1 | 0.0024 | 0.0036 | 0.0062 | 0.0089 | 0.0131 | 0.0174 | 56% |
| Zn–Au | 2.674 | 1 | 0.0025 | 0.0037 | 0.0063 | 0.0092 | 0.0135 | 0.0179 | 55% |
| Zn–Au | 2.675 | 1 | 0.0025 | 0.0037 | 0.0063 | 0.0092 | 0.0135 | 0.0180 | 56% |
| Zn–Au | 2.676 | 1 | 0.0025 | 0.0037 | 0.0062 | 0.0090 | 0.0132 | 0.0175 | 57% |
| Zn–Au | 2.678 | 1 | 0.0025 | 0.0038 | 0.0064 | 0.0093 | 0.0137 | 0.0182 | 57% |
| Zn–Au | 2.682 | 1 | 0.0025 | 0.0037 | 0.0063 | 0.0092 | 0.0135 | 0.0179 | 53% |
| Zn–Au | 2.682 | 1 | 0.0025 | 0.0038 | 0.0065 | 0.0094 | 0.0139 | 0.0184 | 56% |
| Zn–Au | 2.682 | 1 | 0.0025 | 0.0038 | 0.0065 | 0.0094 | 0.0139 | 0.0185 | 56% |
| Zn–Au | 2.682 | 1 | 0.0025 | 0.0037 | 0.0063 | 0.0090 | 0.0133 | 0.0177 | 53% |
| Zn–Au | 2.683 | 1 | 0.0025 | 0.0038 | 0.0064 | 0.0093 | 0.0137 | 0.0181 | 55% |
| Zn–Au | 2.683 | 1 | 0.0025 | 0.0037 | 0.0064 | 0.0092 | 0.0136 | 0.0180 | 54% |
| Zn–Au | 2.683 | 1 | 0.0025 | 0.0038 | 0.0065 | 0.0094 | 0.0139 | 0.0184 | 55% |
| Zn–Au | 2.684 | 1 | 0.0025 | 0.0038 | 0.0064 | 0.0093 | 0.0137 | 0.0182 | 55% |
| Zn–Au | 2.684 | 1 | 0.0025 | 0.0038 | 0.0064 | 0.0093 | 0.0137 | 0.0182 | 55% |
| Zn–Au | 2.685 | 1 | 0.0025 | 0.0039 | 0.0066 | 0.0096 | 0.0142 | 0.0188 | 55% |
| Zn–Au | 2.685 | 1 | 0.0026 | 0.0038 | 0.0066 | 0.0095 | 0.0140 | 0.0186 | 56% |
| Zn–Au | 2.685 | 1 | 0.0025 | 0.0038 | 0.0064 | 0.0093 | 0.0137 | 0.0182 | 55% |
| Zn–Au | 2.685 | 1 | 0.0025 | 0.0038 | 0.0065 | 0.0095 | 0.0140 | 0.0185 | 55% |
| Zn–Au | 2.686 | 1 | 0.0025 | 0.0037 | 0.0063 | 0.0092 | 0.0135 | 0.0179 | 54% |
| Zn–Au | 2.686 | 1 | 0.0025 | 0.0038 | 0.0065 | 0.0095 | 0.0140 | 0.0185 | 54% |
| Zn–Au | 2.687 | 1 | 0.0026 | 0.0039 | 0.0067 | 0.0097 | 0.0143 | 0.0190 | 58% |
| Zn–Au | 2.687 | 1 | 0.0026 | 0.0039 | 0.0066 | 0.0095 | 0.0141 | 0.0186 | 54% |
| Zn–Au | 2.689 | 1 | 0.0025 | 0.0038 | 0.0065 | 0.0095 | 0.0140 | 0.0185 | 55% |
| Zn–Au | 2.689 | 1 | 0.0025 | 0.0038 | 0.0065 | 0.0095 | 0.0140 | 0.0185 | 53% |
| Zn–Au | 2.689 | 1 | 0.0025 | 0.0037 | 0.0063 | 0.0091 | 0.0135 | 0.0179 | 53% |
| Zn–Au | 2.689 | 1 | 0.0025 | 0.0039 | 0.0066 | 0.0096 | 0.0141 | 0.0187 | 53% |
| Zn–Au | 2.690 | 1 | 0.0025 | 0.0039 | 0.0066 | 0.0096 | 0.0141 | 0.0187 | 55% |
| Zn–Au | 2.690 | 1 | 0.0025 | 0.0038 | 0.0065 | 0.0095 | 0.0140 | 0.0185 | 54% |
| Zn–Au | 2.692 | 1 | 0.0026 | 0.0040 | 0.0068 | 0.0098 | 0.0145 | 0.0193 | 56% |
| Zn–Au | 2.692 | 1 | 0.0025 | 0.0038 | 0.0065 | 0.0094 | 0.0139 | 0.0184 | 53% |
| Zn–Au | 2.693 | 1 | 0.0026 | 0.0039 | 0.0066 | 0.0096 | 0.0141 | 0.0187 | 53% |
| Zn–Au | 2.693 | 1 | 0.0025 | 0.0038 | 0.0065 | 0.0095 | 0.0140 | 0.0186 | 52% |
| Zn–Au | 2.695 | 1 | 0.0025 | 0.0039 | 0.0066 | 0.0096 | 0.0142 | 0.0188 | 54% |
| Zn–Au | 2.696 | 1 | 0.0026 | 0.0039 | 0.0067 | 0.0097 | 0.0143 | 0.0190 | 53% |
| Zn–Au | 2.696 | 1 | 0.0026 | 0.0040 | 0.0068 | 0.0099 | 0.0146 | 0.0194 | 53% |
| Zn–Au | 2.697 | 1 | 0.0026 | 0.0039 | 0.0067 | 0.0097 | 0.0144 | 0.0191 | 54% |
| Zn–Au | 2.697 | 1 | 0.0026 | 0.0038 | 0.0066 | 0.0095 | 0.0140 | 0.0186 | 54% |
| Zn–Au | 2.699 | 1 | 0.0026 | 0.0039 | 0.0068 | 0.0098 | 0.0145 | 0.0192 | 53% |
| Zn–Au | 2.700 | 1 | 0.0026 | 0.0040 | 0.0068 | 0.0099 | 0.0146 | 0.0194 | 52% |
| Zn–Au | 2.700 | 1 | 0.0026 | 0.0041 | 0.0070 | 0.0102 | 0.0151 | 0.0200 | 51% |
| Zn–Au | 2.701 | 1 | 0.0026 | 0.0040 | 0.0069 | 0.0100 | 0.0148 | 0.0196 | 52% |
| Zn–Au | 2.702 | 1 | 0.0026 | 0.0040 | 0.0068 | 0.0098 | 0.0145 | 0.0193 | 52% |
| Zn–Au | 2.704 | 1 | 0.0026 | 0.0040 | 0.0069 | 0.0100 | 0.0148 | 0.0196 | 53% |
| Zn–Au | 2.705 | 1 | 0.0026 | 0.0041 | 0.0070 | 0.0101 | 0.0150 | 0.0199 | 55% |
| Zn–Au | 2.707 | 1 | 0.0026 | 0.0041 | 0.0070 | 0.0102 | 0.0151 | 0.0200 | 53% |
| Zn–Au | 2.708 | 1 | 0.0027 | 0.0042 | 0.0072 | 0.0104 | 0.0154 | 0.0204 | 51% |
| Zn–Au | 2.709 | 1 | 0.0026 | 0.0041 | 0.0070 | 0.0102 | 0.0151 | 0.0200 | 54% |
| Zn–Au | 2.709 | 1 | 0.0026 | 0.0041 | 0.0071 | 0.0104 | 0.0153 | 0.0203 | 52% |
| Zn–Au | 2.710 | 1 | 0.0027 | 0.0041 | 0.0071 | 0.0104 | 0.0153 | 0.0203 | 49% |
| Zn–Au | 2.710 | 1 | 0.0026 | 0.0041 | 0.0071 | 0.0103 | 0.0152 | 0.0202 | 54% |
| Zn–Au | 2.712 | 1 | 0.0026 | 0.0041 | 0.0072 | 0.0104 | 0.0154 | 0.0204 | 52% |
| Zn–Au | 2.713 | 1 | 0.0027 | 0.0043 | 0.0074 | 0.0107 | 0.0159 | 0.0210 | 54% |
| Zn–Au | 2.714 | 1 | 0.0027 | 0.0042 | 0.0072 | 0.0105 | 0.0155 | 0.0206 | 52% |
| Zn–Au | 2.715 | 1 | 0.0027 | 0.0042 | 0.0072 | 0.0105 | 0.0155 | 0.0205 | 51% |
| Zn–Au | 2.716 | 1 | 0.0027 | 0.0042 | 0.0073 | 0.0107 | 0.0158 | 0.0209 | 53% |
| Zn–Au | 2.716 | 1 | 0.0027 | 0.0042 | 0.0072 | 0.0105 | 0.0155 | 0.0205 | 51% |
| Zn–Au | 2.717 | 1 | 0.0027 | 0.0042 | 0.0073 | 0.0105 | 0.0156 | 0.0207 | 50% |
| Zn–Au | 2.719 | 1 | 0.0027 | 0.0042 | 0.0072 | 0.0105 | 0.0155 | 0.0206 | 51% |
| Zn–Au | 2.720 | 1 | 0.0027 | 0.0042 | 0.0073 | 0.0106 | 0.0157 | 0.0208 | 49% |
| Zn–Au | 2.720 | 1 | 0.0027 | 0.0042 | 0.0073 | 0.0105 | 0.0156 | 0.0207 | 51% |
| Zn–Au | 2.723 | 1 | 0.0027 | 0.0043 | 0.0075 | 0.0110 | 0.0162 | 0.0215 | 50% |
| Zn–Au | 2.724 | 1 | 0.0027 | 0.0043 | 0.0074 | 0.0108 | 0.0160 | 0.0213 | 51% |
| Zn–Au | 2.724 | 1 | 0.0027 | 0.0042 | 0.0073 | 0.0106 | 0.0157 | 0.0209 | 50% |
| Zn–Au | 2.725 | 1 | 0.0027 | 0.0043 | 0.0075 | 0.0109 | 0.0162 | 0.0215 | 51% |
| Zn–Au | 2.725 | 1 | 0.0027 | 0.0042 | 0.0074 | 0.0107 | 0.0158 | 0.0210 | 49% |
| Zn–Au | 2.726 | 1 | 0.0027 | 0.0042 | 0.0073 | 0.0106 | 0.0157 | 0.0209 | 49% |
| Zn–Au | 2.728 | 1 | 0.0027 | 0.0044 | 0.0076 | 0.0110 | 0.0163 | 0.0217 | 48% |
| Zn–Au | 2.728 | 1 | 0.0027 | 0.0043 | 0.0075 | 0.0109 | 0.0162 | 0.0215 | 51% |
| Zn–Au | 2.729 | 1 | 0.0027 | 0.0044 | 0.0076 | 0.0111 | 0.0164 | 0.0217 | 51% |
| Zn–Au | 2.729 | 1 | 0.0027 | 0.0044 | 0.0076 | 0.0111 | 0.0165 | 0.0219 | 47% |
| Zn–Au | 2.731 | 1 | 0.0028 | 0.0044 | 0.0077 | 0.0112 | 0.0166 | 0.0221 | 49% |
| Zn–Au | 2.731 | 1 | 0.0028 | 0.0043 | 0.0075 | 0.0109 | 0.0161 | 0.0213 | 48% |
| Zn–Au | 2.736 | 1 | 0.0028 | 0.0046 | 0.0080 | 0.0117 | 0.0174 | 0.0230 | 48% |
| Zn–Au | 2.736 | 1 | 0.0027 | 0.0044 | 0.0077 | 0.0113 | 0.0167 | 0.0222 | 47% |
| Zn–Au | 2.740 | 1 | 0.0028 | 0.0045 | 0.0078 | 0.0114 | 0.0169 | 0.0224 | 45% |
| Zn–Au | 2.743 | 1 | 0.0028 | 0.0045 | 0.0079 | 0.0116 | 0.0171 | 0.0227 | 47% |
| Zn–Au | 2.743 | 1 | 0.0028 | 0.0045 | 0.0078 | 0.0114 | 0.0169 | 0.0224 | 46% |
| Zn–Au | 2.743 | 1 | 0.0028 | 0.0045 | 0.0079 | 0.0115 | 0.0170 | 0.0225 | 47% |
| Zn–Au | 2.744 | 1 | 0.0028 | 0.0044 | 0.0077 | 0.0113 | 0.0167 | 0.0221 | 47% |
| Zn–Au | 2.745 | 1 | 0.0028 | 0.0046 | 0.0080 | 0.0117 | 0.0174 | 0.0231 | 47% |
| Zn–Au | 2.753 | 1 | 0.0028 | 0.0046 | 0.0081 | 0.0118 | 0.0174 | 0.0231 | 46% |
| Zn–Au | 2.754 | 1 | 0.0029 | 0.0048 | 0.0084 | 0.0123 | 0.0182 | 0.0241 | 46% |
| Zn–Au | 2.758 | 1 | 0.0029 | 0.0049 | 0.0087 | 0.0127 | 0.0188 | 0.0249 | 44% |
| Zn–Au | 2.758 | 1 | 0.0029 | 0.0048 | 0.0084 | 0.0123 | 0.0182 | 0.0242 | 46% |
| Zn–Au | 2.765 | 1 | 0.0029 | 0.0049 | 0.0086 | 0.0125 | 0.0186 | 0.0247 | 45% |
| Zn–Au | 2.770 | 1 | 0.0029 | 0.0049 | 0.0086 | 0.0125 | 0.0186 | 0.0246 | 43% |
| Zn–Au | 2.780 | 1 | 0.0030 | 0.0050 | 0.0088 | 0.0129 | 0.0192 | 0.0255 | 42% |
| Zn–Au | 2.783 | 1 | 0.0030 | 0.0051 | 0.0090 | 0.0131 | 0.0195 | 0.0259 | 40% |
| Zn–Au | 2.790 | 1 | 0.0030 | 0.0050 | 0.0089 | 0.0131 | 0.0194 | 0.0257 | 40% |
| Zn–Au | 2.799 | 1 | 0.0030 | 0.0052 | 0.0092 | 0.0135 | 0.0201 | 0.0266 | 37% |
| Zn–Au | 2.848 | 1 | 0.0032 | 0.0059 | 0.0107 | 0.0157 | 0.0234 | 0.0311 | 27% |
| Zn–Au | 2.856 | 1 | 0.0032 | 0.0059 | 0.0107 | 0.0158 | 0.0234 | 0.0311 | 25% |
| Zn–Au | 2.860 | 1 | 0.0033 | 0.0062 | 0.0112 | 0.0165 | 0.0246 | 0.0327 | 25% |
| Zn–Au | 2.860 | 1 | 0.0031 | 0.0058 | 0.0105 | 0.0154 | 0.0228 | 0.0303 | 25% |
| Zn–Au | 2.863 | 1 | 0.0032 | 0.0059 | 0.0106 | 0.0156 | 0.0232 | 0.0308 | 25% |
| Zn–Au | 2.864 | 1 | 0.0032 | 0.0059 | 0.0106 | 0.0156 | 0.0232 | 0.0308 | 25% |
| Zn–Au | 2.864 | 1 | 0.0031 | 0.0058 | 0.0104 | 0.0153 | 0.0227 | 0.0301 | 24% |
| Zn–Au | 2.870 | 1 | 0.0033 | 0.0062 | 0.0112 | 0.0165 | 0.0246 | 0.0327 | 23% |
| Zn–Au | 2.871 | 1 | 0.0032 | 0.0061 | 0.0110 | 0.0162 | 0.0241 | 0.0320 | 24% |
| Zn–Au | 2.882 | 1 | 0.0032 | 0.0061 | 0.0111 | 0.0163 | 0.0242 | 0.0321 | 23% |
| Zn–Au | 2.893 | 1 | 0.0033 | 0.0062 | 0.0113 | 0.0166 | 0.0247 | 0.0328 | 22% |
| Zn–Au | 2.895 | 1 | 0.0033 | 0.0063 | 0.0114 | 0.0168 | 0.0249 | 0.0331 | 22% |
| Ag–Ag | 2.825 | 1 | 0.0025 | 0.0038 | 0.0065 | 0.0095 | 0.0140 | 0.0186 | 55% |
| Ag–Au | 2.832 | 1 | 0.0021 | 0.0034 | 0.0059 | 0.0086 | 0.0128 | 0.0170 | 56% |
| Ag–Au | 2.848 | 1 | 0.0022 | 0.0036 | 0.0063 | 0.0092 | 0.0137 | 0.0182 | 53% |
| Ag–Au | 2.860 | 1 | 0.0023 | 0.0039 | 0.0070 | 0.0103 | 0.0152 | 0.0202 | 56% |
| Ag–Au | 2.865 | 1 | 0.0023 | 0.0038 | 0.0069 | 0.0101 | 0.0149 | 0.0199 | 54% |
| Ag–Au | 2.877 | 1 | 0.0023 | 0.0040 | 0.0071 | 0.0104 | 0.0154 | 0.0205 | 51% |
| Ag–Au | 2.884 | 1 | 0.0024 | 0.0041 | 0.0074 | 0.0109 | 0.0162 | 0.0215 | 52% |
| Ag–Au | 2.887 | 1 | 0.0023 | 0.0041 | 0.0074 | 0.0109 | 0.0162 | 0.0215 | 49% |
| Ag–Au | 2.887 | 1 | 0.0023 | 0.0041 | 0.0074 | 0.0108 | 0.0160 | 0.0213 | 49% |
| Ag–Au | 2.887 | 1 | 0.0023 | 0.0040 | 0.0072 | 0.0106 | 0.0157 | 0.0208 | 47% |
| Ag–Au | 2.888 | 1 | 0.0022 | 0.0037 | 0.0067 | 0.0098 | 0.0145 | 0.0193 | 44% |
| Ag–Au | 2.893 | 1 | 0.0023 | 0.0039 | 0.0071 | 0.0104 | 0.0154 | 0.0204 | 47% |
| Ag–Au | 2.910 | 1 | 0.0025 | 0.0045 | 0.0082 | 0.0120 | 0.0178 | 0.0237 | 46% |
| Ag–Au | 2.912 | 1 | 0.0023 | 0.0042 | 0.0076 | 0.0112 | 0.0166 | 0.0221 | 41% |
| Ag–Au | 2.913 | 1 | 0.0024 | 0.0043 | 0.0077 | 0.0113 | 0.0169 | 0.0224 | 45% |
| Ag–Au | 2.925 | 1 | 0.0024 | 0.0043 | 0.0078 | 0.0115 | 0.0170 | 0.0227 | 46% |
| Ag–Au | 2.944 | 1 | 0.0024 | 0.0044 | 0.0081 | 0.0119 | 0.0177 | 0.0235 | 41% |
| Ag–Au | 2.956 | 1 | 0.0026 | 0.0048 | 0.0087 | 0.0129 | 0.0191 | 0.0254 | 36% |
| Ag–Au | 2.960 | 1 | 0.0026 | 0.0050 | 0.0092 | 0.0136 | 0.0202 | 0.0268 | 37% |
| Ag–Au | 2.984 | 1 | 0.0027 | 0.0055 | 0.0101 | 0.0150 | 0.0223 | 0.0297 | 37% |
| Ag–Au | 2.995 | 1 | 0.0027 | 0.0054 | 0.0100 | 0.0147 | 0.0219 | 0.0292 | 32% |
| Ag–Au | 2.995 | 1 | 0.0028 | 0.0056 | 0.0103 | 0.0152 | 0.0226 | 0.0301 | 30% |
| Ag–Au | 3.019 | 1 | 0.0029 | 0.0060 | 0.0112 | 0.0166 | 0.0247 | 0.0329 | 32% |
| Ag–Au | 3.043 | 1 | 0.0030 | 0.0062 | 0.0116 | 0.0172 | 0.0257 | 0.0342 | 26% |
| Ag–Au | 3.052 | 1 | 0.0030 | 0.0064 | 0.0119 | 0.0177 | 0.0264 | 0.0351 | 26% |
| Ag–Au | 3.053 | 1 | 0.0030 | 0.0064 | 0.0119 | 0.0176 | 0.0262 | 0.0349 | 22% |
| Ag–Au | 3.062 | 1 | 0.0031 | 0.0067 | 0.0126 | 0.0187 | 0.0278 | 0.0370 | 27% |
| Ag–Hg | 2.808 | 1 | 0.0020 | 0.0031 | 0.0055 | 0.0080 | 0.0118 | 0.0156 | 65% |
| Ag–Hg | 2.915 | 1 | 0.0024 | 0.0042 | 0.0075 | 0.0111 | 0.0165 | 0.0219 | 47% |
| Tl–Ag | 2.938 | 1 | 0.0023 | 0.0041 | 0.0073 | 0.0108 | 0.0160 | 0.0213 | 48% |
| Tl–Ag | 3.003 | 1 | 0.0024 | 0.0045 | 0.0082 | 0.0121 | 0.0180 | 0.0239 | 38% |
| Au–Au | 2.834 | 1 | 0.0017 | 0.0030 | 0.0053 | 0.0078 | 0.0116 | 0.0154 | 61% |
| Au–Au | 2.840 | 1 | 0.0017 | 0.0030 | 0.0054 | 0.0079 | 0.0118 | 0.0156 | 54% |
| Au–Au | 2.840 | 1 | 0.0017 | 0.0030 | 0.0055 | 0.0080 | 0.0119 | 0.0158 | 58% |
| Au–Au | 2.846 | 1 | 0.0018 | 0.0031 | 0.0056 | 0.0082 | 0.0123 | 0.0163 | 56% |
| Au–Au | 2.850 | 1 | 0.0017 | 0.0031 | 0.0056 | 0.0082 | 0.0122 | 0.0162 | 59% |
| Au–Au | 2.851 | 1 | 0.0017 | 0.0031 | 0.0057 | 0.0083 | 0.0124 | 0.0165 | 59% |
| Au–Au | 2.852 | 1 | 0.0018 | 0.0034 | 0.0063 | 0.0093 | 0.0138 | 0.0183 | 57% |
| Au–Au | 2.855 | 1 | 0.0018 | 0.0032 | 0.0058 | 0.0085 | 0.0127 | 0.0169 | 58% |
| Au–Au | 2.857 | 1 | 0.0018 | 0.0031 | 0.0057 | 0.0083 | 0.0124 | 0.0165 | 51% |
| Au–Au | 2.863 | 1 | 0.0018 | 0.0033 | 0.0059 | 0.0087 | 0.0130 | 0.0172 | 57% |
| Au–Au | 2.863 | 1 | 0.0018 | 0.0032 | 0.0059 | 0.0086 | 0.0128 | 0.0171 | 50% |
| Au–Au | 2.866 | 1 | 0.0018 | 0.0033 | 0.0060 | 0.0088 | 0.0131 | 0.0174 | 53% |
| Au–Au | 2.866 | 1 | 0.0018 | 0.0034 | 0.0062 | 0.0091 | 0.0136 | 0.0180 | 57% |
| Au–Au | 2.868 | 1 | 0.0018 | 0.0034 | 0.0061 | 0.0090 | 0.0134 | 0.0178 | 51% |
| Au–Au | 2.869 | 1 | 0.0018 | 0.0032 | 0.0058 | 0.0085 | 0.0126 | 0.0168 | 56% |
| Au–Au | 2.869 | 1 | 0.0018 | 0.0032 | 0.0058 | 0.0085 | 0.0127 | 0.0169 | 56% |
| Au–Au | 2.869 | 1 | 0.0018 | 0.0034 | 0.0061 | 0.0090 | 0.0134 | 0.0179 | 52% |
| Au–Au | 2.870 | 1 | 0.0018 | 0.0032 | 0.0058 | 0.0085 | 0.0127 | 0.0169 | 55% |
| Au–Au | 2.870 | 1 | 0.0018 | 0.0033 | 0.0061 | 0.0090 | 0.0134 | 0.0178 | 54% |
| Au–Au | 2.873 | 1 | 0.0019 | 0.0034 | 0.0063 | 0.0092 | 0.0137 | 0.0183 | 51% |
| Au–Au | 2.873 | 1 | 0.0018 | 0.0033 | 0.0061 | 0.0089 | 0.0133 | 0.0176 | 52% |
| Au–Au | 2.874 | 1 | 0.0018 | 0.0033 | 0.0060 | 0.0088 | 0.0131 | 0.0173 | 55% |
| Au–Au | 2.875 | 1 | 0.0018 | 0.0032 | 0.0059 | 0.0086 | 0.0128 | 0.0170 | 54% |
| Au–Au | 2.876 | 1 | 0.0019 | 0.0034 | 0.0062 | 0.0092 | 0.0136 | 0.0181 | 50% |
| Au–Au | 2.876 | 1 | 0.0019 | 0.0036 | 0.0065 | 0.0097 | 0.0144 | 0.0191 | 53% |
| Au–Au | 2.878 | 1 | 0.0019 | 0.0037 | 0.0067 | 0.0099 | 0.0148 | 0.0196 | 50% |
| Au–Au | 2.878 | 1 | 0.0019 | 0.0035 | 0.0065 | 0.0095 | 0.0142 | 0.0189 | 53% |
| Au–Au | 2.879 | 1 | 0.0019 | 0.0035 | 0.0065 | 0.0096 | 0.0143 | 0.0190 | 52% |
| Au–Au | 2.880 | 1 | 0.0019 | 0.0034 | 0.0062 | 0.0092 | 0.0137 | 0.0182 | 50% |
| Au–Au | 2.880 | 1 | 0.0018 | 0.0033 | 0.0060 | 0.0088 | 0.0130 | 0.0173 | 54% |
| Au–Au | 2.880 | 1 | 0.0019 | 0.0034 | 0.0063 | 0.0093 | 0.0138 | 0.0184 | 54% |
| Au–Au | 2.882 | 1 | 0.0019 | 0.0035 | 0.0065 | 0.0096 | 0.0142 | 0.0189 | 54% |
| Au–Au | 2.883 | 1 | 0.0019 | 0.0037 | 0.0068 | 0.0101 | 0.0150 | 0.0200 | 51% |
| Au–Au | 2.884 | 1 | 0.0019 | 0.0034 | 0.0062 | 0.0092 | 0.0137 | 0.0182 | 47% |
| Au–Au | 2.884 | 1 | 0.0019 | 0.0036 | 0.0065 | 0.0096 | 0.0143 | 0.0191 | 53% |
| Au–Au | 2.885 | 1 | 0.0019 | 0.0037 | 0.0068 | 0.0100 | 0.0149 | 0.0198 | 50% |
| Au–Au | 2.885 | 1 | 0.0019 | 0.0037 | 0.0068 | 0.0100 | 0.0148 | 0.0197 | 50% |
| Au–Au | 2.889 | 1 | 0.0019 | 0.0035 | 0.0065 | 0.0096 | 0.0142 | 0.0189 | 50% |
| Au–Au | 2.889 | 1 | 0.0019 | 0.0037 | 0.0068 | 0.0100 | 0.0148 | 0.0197 | 51% |
| Au–Au | 2.889 | 1 | 0.0019 | 0.0036 | 0.0065 | 0.0096 | 0.0143 | 0.0190 | 48% |
| Au–Au | 2.889 | 1 | 0.0019 | 0.0037 | 0.0068 | 0.0100 | 0.0149 | 0.0199 | 51% |
| Au–Au | 2.891 | 1 | 0.0019 | 0.0036 | 0.0066 | 0.0097 | 0.0144 | 0.0192 | 53% |
| Au–Au | 2.893 | 1 | 0.0019 | 0.0036 | 0.0066 | 0.0098 | 0.0145 | 0.0193 | 49% |
| Au–Au | 2.894 | 1 | 0.0020 | 0.0039 | 0.0072 | 0.0107 | 0.0159 | 0.0211 | 45% |
| Au–Au | 2.896 | 1 | 0.0019 | 0.0036 | 0.0067 | 0.0098 | 0.0146 | 0.0195 | 49% |
| Au–Au | 2.897 | 1 | 0.0019 | 0.0039 | 0.0072 | 0.0106 | 0.0157 | 0.0209 | 47% |
| Au–Au | 2.898 | 1 | 0.0020 | 0.0039 | 0.0072 | 0.0107 | 0.0159 | 0.0211 | 46% |
| Au–Au | 2.899 | 1 | 0.0020 | 0.0041 | 0.0076 | 0.0112 | 0.0167 | 0.0222 | 50% |
| Au–Au | 2.899 | 1 | 0.0019 | 0.0037 | 0.0069 | 0.0102 | 0.0151 | 0.0201 | 49% |
| Au–Au | 2.899 | 1 | 0.0020 | 0.0039 | 0.0072 | 0.0106 | 0.0158 | 0.0211 | 47% |
| Au–Au | 2.901 | 1 | 0.0020 | 0.0040 | 0.0074 | 0.0109 | 0.0163 | 0.0217 | 47% |
| Au–Au | 2.901 | 1 | 0.0019 | 0.0037 | 0.0068 | 0.0100 | 0.0149 | 0.0198 | 50% |
| Au–Au | 2.901 | 1 | 0.0019 | 0.0035 | 0.0065 | 0.0095 | 0.0142 | 0.0188 | 50% |
| Au–Au | 2.903 | 1 | 0.0020 | 0.0040 | 0.0074 | 0.0110 | 0.0163 | 0.0217 | 45% |
| Au–Au | 2.905 | 1 | 0.0020 | 0.0039 | 0.0072 | 0.0106 | 0.0157 | 0.0209 | 52% |
| Au–Au | 2.907 | 1 | 0.0020 | 0.0040 | 0.0075 | 0.0111 | 0.0165 | 0.0220 | 45% |
| Au–Au | 2.908 | 1 | 0.0020 | 0.0040 | 0.0074 | 0.0110 | 0.0163 | 0.0217 | 52% |
| Au–Au | 2.909 | 1 | 0.0020 | 0.0040 | 0.0073 | 0.0108 | 0.0162 | 0.0215 | 52% |
| Au–Au | 2.909 | 1 | 0.0021 | 0.0041 | 0.0077 | 0.0113 | 0.0168 | 0.0224 | 47% |
| Au–Au | 2.911 | 1 | 0.0020 | 0.0041 | 0.0076 | 0.0112 | 0.0167 | 0.0222 | 43% |
| Au–Au | 2.911 | 1 | 0.0020 | 0.0040 | 0.0074 | 0.0109 | 0.0162 | 0.0216 | 51% |
| Au–Au | 2.912 | 1 | 0.0019 | 0.0038 | 0.0069 | 0.0102 | 0.0153 | 0.0203 | 42% |
| Au–Au | 2.913 | 1 | 0.0019 | 0.0038 | 0.0069 | 0.0102 | 0.0152 | 0.0202 | 48% |
| Au–Au | 2.913 | 1 | 0.0020 | 0.0039 | 0.0072 | 0.0106 | 0.0157 | 0.0209 | 49% |
| Au–Au | 2.913 | 1 | 0.0021 | 0.0041 | 0.0076 | 0.0112 | 0.0167 | 0.0222 | 45% |
| Au–Au | 2.915 | 1 | 0.0020 | 0.0038 | 0.0070 | 0.0103 | 0.0153 | 0.0204 | 48% |
| Au–Au | 2.916 | 1 | 0.0021 | 0.0043 | 0.0079 | 0.0117 | 0.0175 | 0.0233 | 43% |
| Au–Au | 2.918 | 1 | 0.0020 | 0.0039 | 0.0072 | 0.0107 | 0.0159 | 0.0212 | 46% |
| Au–Au | 2.921 | 1 | 0.0021 | 0.0043 | 0.0080 | 0.0118 | 0.0177 | 0.0235 | 42% |
| Au–Au | 2.922 | 1 | 0.0021 | 0.0043 | 0.0080 | 0.0118 | 0.0176 | 0.0234 | 40% |
| Au–Au | 2.922 | 1 | 0.0021 | 0.0045 | 0.0084 | 0.0124 | 0.0184 | 0.0245 | 45% |
| Au–Au | 2.924 | 1 | 0.0020 | 0.0042 | 0.0077 | 0.0114 | 0.0170 | 0.0226 | 41% |
| Au–Au | 2.926 | 1 | 0.0021 | 0.0042 | 0.0078 | 0.0116 | 0.0173 | 0.0230 | 41% |
| Au–Au | 2.928 | 1 | 0.0020 | 0.0040 | 0.0074 | 0.0110 | 0.0164 | 0.0218 | 37% |
| Au–Au | 2.930 | 1 | 0.0021 | 0.0043 | 0.0081 | 0.0120 | 0.0179 | 0.0238 | 40% |
| Au–Au | 2.931 | 1 | 0.0021 | 0.0042 | 0.0078 | 0.0115 | 0.0172 | 0.0228 | 42% |
| Au–Au | 2.933 | 1 | 0.0021 | 0.0043 | 0.0081 | 0.0120 | 0.0178 | 0.0237 | 40% |
| Au–Au | 2.936 | 1 | 0.0021 | 0.0044 | 0.0082 | 0.0121 | 0.0180 | 0.0240 | 42% |
| Au–Au | 2.936 | 1 | 0.0021 | 0.0045 | 0.0083 | 0.0123 | 0.0184 | 0.0244 | 43% |
| Au–Au | 2.937 | 1 | 0.0021 | 0.0044 | 0.0082 | 0.0122 | 0.0181 | 0.0241 | 38% |
| Au–Au | 2.938 | 1 | 0.0021 | 0.0044 | 0.0082 | 0.0121 | 0.0181 | 0.0241 | 38% |
| Au–Au | 2.939 | 1 | 0.0022 | 0.0045 | 0.0084 | 0.0124 | 0.0185 | 0.0245 | 42% |
| Au–Au | 2.944 | 1 | 0.0021 | 0.0042 | 0.0079 | 0.0117 | 0.0174 | 0.0231 | 43% |
| Au–Au | 2.945 | 1 | 0.0021 | 0.0045 | 0.0083 | 0.0124 | 0.0184 | 0.0245 | 38% |
| Au–Au | 2.945 | 1 | 0.0021 | 0.0044 | 0.0083 | 0.0123 | 0.0183 | 0.0244 | 38% |
| Au–Au | 2.949 | 1 | 0.0021 | 0.0045 | 0.0083 | 0.0123 | 0.0184 | 0.0244 | 39% |
| Au–Au | 2.950 | 1 | 0.0021 | 0.0044 | 0.0081 | 0.0120 | 0.0179 | 0.0239 | 37% |
| Au–Au | 2.951 | 1 | 0.0023 | 0.0049 | 0.0093 | 0.0137 | 0.0205 | 0.0273 | 41% |
| Au–Au | 2.951 | 1 | 0.0021 | 0.0046 | 0.0087 | 0.0128 | 0.0191 | 0.0254 | 36% |
| Au–Au | 2.953 | 1 | 0.0023 | 0.0049 | 0.0092 | 0.0137 | 0.0204 | 0.0272 | 40% |
| Au–Au | 2.953 | 1 | 0.0022 | 0.0048 | 0.0090 | 0.0133 | 0.0198 | 0.0264 | 41% |
| Au–Au | 2.953 | 1 | 0.0021 | 0.0045 | 0.0084 | 0.0124 | 0.0185 | 0.0247 | 36% |
| Au–Au | 2.955 | 1 | 0.0021 | 0.0043 | 0.0079 | 0.0117 | 0.0175 | 0.0233 | 33% |
| Au–Au | 2.960 | 1 | 0.0022 | 0.0047 | 0.0089 | 0.0132 | 0.0196 | 0.0261 | 34% |
| Au–Au | 2.961 | 1 | 0.0023 | 0.0049 | 0.0092 | 0.0136 | 0.0203 | 0.0270 | 40% |
| Au–Au | 2.962 | 1 | 0.0022 | 0.0046 | 0.0087 | 0.0129 | 0.0192 | 0.0255 | 33% |
| Au–Au | 2.963 | 1 | 0.0023 | 0.0051 | 0.0096 | 0.0142 | 0.0212 | 0.0283 | 38% |
| Au–Au | 2.964 | 1 | 0.0022 | 0.0047 | 0.0089 | 0.0131 | 0.0196 | 0.0260 | 33% |
| Au–Au | 2.964 | 1 | 0.0022 | 0.0046 | 0.0085 | 0.0126 | 0.0188 | 0.0251 | 32% |
| Au–Au | 2.966 | 1 | 0.0022 | 0.0045 | 0.0085 | 0.0125 | 0.0187 | 0.0248 | 32% |
| Au–Au | 2.966 | 1 | 0.0022 | 0.0048 | 0.0091 | 0.0135 | 0.0201 | 0.0267 | 34% |
| Au–Au | 2.981 | 1 | 0.0022 | 0.0047 | 0.0088 | 0.0130 | 0.0194 | 0.0258 | 29% |
| Au–Au | 2.987 | 1 | 0.0023 | 0.0048 | 0.0091 | 0.0135 | 0.0201 | 0.0267 | 29% |
| Au–Au | 2.996 | 1 | 0.0023 | 0.0052 | 0.0098 | 0.0146 | 0.0218 | 0.0290 | 30% |
| Au–Au | 3.009 | 1 | 0.0024 | 0.0056 | 0.0106 | 0.0158 | 0.0236 | 0.0314 | 26% |
| Au–Au | 3.011 | 1 | 0.0024 | 0.0058 | 0.0110 | 0.0163 | 0.0244 | 0.0325 | 28% |
| Au–Au | 3.016 | 1 | 0.0025 | 0.0060 | 0.0113 | 0.0168 | 0.0252 | 0.0335 | 30% |
| Au–Au | 3.026 | 1 | 0.0026 | 0.0062 | 0.0119 | 0.0176 | 0.0263 | 0.0350 | 28% |
| Au–Au | 3.102 | 1 | 0.0028 | 0.0073 | 0.0140 | 0.0209 | 0.0312 | 0.0416 | 20% |
| Au–Au | 3.156 | 1 | 0.0031 | 0.0083 | 0.0160 | 0.0238 | 0.0355 | 0.0473 | 17% |
| Au–Au | 3.187 | 1 | 0.0031 | 0.0081 | 0.0156 | 0.0233 | 0.0348 | 0.0463 | 15% |
| Au–Au | 3.207 | 1 | 0.0031 | 0.0082 | 0.0157 | 0.0234 | 0.0350 | 0.0466 | 14% |
| Au–Au | 3.223 | 1 | 0.0031 | 0.0081 | 0.0155 | 0.0231 | 0.0345 | 0.0460 | 14% |
| Au–Au | 3.237 | 1 | 0.0031 | 0.0082 | 0.0158 | 0.0235 | 0.0352 | 0.0469 | 13% |
| Au–Au | 3.286 | 1 | 0.0033 | 0.0089 | 0.0171 | 0.0256 | 0.0382 | 0.0509 | 8% |
| Hg–Au | 2.790 | 1 | 0.0016 | 0.0026 | 0.0047 | 0.0069 | 0.0102 | 0.0135 | 71% |
| Hg–Au | 2.879 | 1 | 0.0018 | 0.0035 | 0.0064 | 0.0094 | 0.0139 | 0.0185 | 52% |
| Hg–Au | 2.884 | 1 | 0.0019 | 0.0037 | 0.0067 | 0.0099 | 0.0148 | 0.0197 | 55% |
| Hg–Au | 2.885 | 1 | 0.0019 | 0.0035 | 0.0064 | 0.0094 | 0.0140 | 0.0187 | 56% |
| Hg–Au | 2.886 | 1 | 0.0019 | 0.0036 | 0.0067 | 0.0099 | 0.0147 | 0.0195 | 53% |
| Hg–Au | 2.888 | 1 | 0.0018 | 0.0035 | 0.0064 | 0.0094 | 0.0139 | 0.0185 | 53% |
| Hg–Au | 2.894 | 1 | 0.0019 | 0.0038 | 0.0070 | 0.0103 | 0.0154 | 0.0204 | 51% |
| Hg–Au | 2.905 | 1 | 0.0020 | 0.0039 | 0.0072 | 0.0106 | 0.0158 | 0.0210 | 51% |
| Hg–Au | 2.905 | 1 | 0.0020 | 0.0039 | 0.0071 | 0.0105 | 0.0157 | 0.0209 | 50% |
| Hg–Au | 2.907 | 1 | 0.0020 | 0.0038 | 0.0070 | 0.0103 | 0.0154 | 0.0205 | 51% |
| Hg–Au | 2.908 | 1 | 0.0020 | 0.0039 | 0.0073 | 0.0108 | 0.0160 | 0.0213 | 51% |
| Hg–Au | 2.911 | 1 | 0.0020 | 0.0039 | 0.0073 | 0.0108 | 0.0161 | 0.0214 | 51% |
| Hg–Au | 2.913 | 1 | 0.0020 | 0.0039 | 0.0073 | 0.0107 | 0.0160 | 0.0212 | 50% |
| Hg–Au | 2.978 | 1 | 0.0023 | 0.0049 | 0.0093 | 0.0138 | 0.0206 | 0.0274 | 38% |
| Hg–Au | 2.979 | 1 | 0.0022 | 0.0049 | 0.0093 | 0.0137 | 0.0205 | 0.0273 | 37% |
| Hg–Au | 2.981 | 1 | 0.0022 | 0.0049 | 0.0091 | 0.0136 | 0.0202 | 0.0269 | 38% |
| Hg–Au | 2.987 | 1 | 0.0023 | 0.0051 | 0.0095 | 0.0141 | 0.0211 | 0.0281 | 37% |
| Hg–Au | 2.992 | 1 | 0.0023 | 0.0052 | 0.0098 | 0.0146 | 0.0218 | 0.0290 | 32% |
| Hg–Au | 2.997 | 1 | 0.0022 | 0.0049 | 0.0092 | 0.0136 | 0.0203 | 0.0270 | 36% |
| Hg–Au | 2.997 | 1 | 0.0022 | 0.0046 | 0.0087 | 0.0128 | 0.0191 | 0.0254 | 37% |
| Hg–Au | 3.013 | 1 | 0.0024 | 0.0055 | 0.0104 | 0.0155 | 0.0231 | 0.0308 | 34% |
| Hg–Au | 3.040 | 1 | 0.0025 | 0.0058 | 0.0111 | 0.0164 | 0.0245 | 0.0327 | 33% |
| Hg–Au | 3.052 | 1 | 0.0025 | 0.0058 | 0.0110 | 0.0164 | 0.0244 | 0.0325 | 29% |
| Hg–Au | 3.053 | 1 | 0.0025 | 0.0060 | 0.0114 | 0.0169 | 0.0253 | 0.0337 | 30% |
| Hg–Au | 3.055 | 1 | 0.0026 | 0.0062 | 0.0118 | 0.0175 | 0.0262 | 0.0349 | 22% |
| Hg–Au | 3.074 | 1 | 0.0026 | 0.0062 | 0.0119 | 0.0176 | 0.0263 | 0.0351 | 26% |
| Hg–Au | 3.098 | 1 | 0.0027 | 0.0066 | 0.0126 | 0.0187 | 0.0279 | 0.0372 | 23% |
| Hg–Au | 3.113 | 1 | 0.0027 | 0.0065 | 0.0124 | 0.0185 | 0.0276 | 0.0367 | 24% |
| Tl–Au | 2.886 | 1 | 0.0018 | 0.0034 | 0.0061 | 0.0091 | 0.0135 | 0.0179 | 54% |
| Tl–Au | 2.901 | 1 | 0.0019 | 0.0035 | 0.0065 | 0.0095 | 0.0142 | 0.0189 | 53% |
| Tl–Au | 2.904 | 1 | 0.0018 | 0.0035 | 0.0064 | 0.0094 | 0.0139 | 0.0185 | 55% |
| Tl–Au | 2.906 | 1 | 0.0019 | 0.0035 | 0.0064 | 0.0094 | 0.0141 | 0.0187 | 54% |
| Tl–Au | 2.909 | 1 | 0.0019 | 0.0036 | 0.0066 | 0.0098 | 0.0145 | 0.0193 | 53% |
| Tl–Au | 2.915 | 1 | 0.0019 | 0.0037 | 0.0068 | 0.0100 | 0.0149 | 0.0198 | 53% |
| Tl–Au | 2.919 | 1 | 0.0019 | 0.0036 | 0.0067 | 0.0099 | 0.0147 | 0.0196 | 55% |
| Tl–Au | 2.920 | 1 | 0.0019 | 0.0036 | 0.0066 | 0.0097 | 0.0144 | 0.0192 | 55% |
| Tl–Au | 2.938 | 1 | 0.0020 | 0.0038 | 0.0071 | 0.0105 | 0.0157 | 0.0208 | 50% |
| Tl–Au | 3.012 | 1 | 0.0021 | 0.0045 | 0.0083 | 0.0123 | 0.0184 | 0.0244 | 38% |
| Tl–Au | 3.020 | 1 | 0.0022 | 0.0048 | 0.0091 | 0.0135 | 0.0201 | 0.0268 | 38% |
| Tl–Au | 3.042 | 1 | 0.0023 | 0.0050 | 0.0094 | 0.0139 | 0.0208 | 0.0277 | 37% |
| Tl–Au | 3.043 | 1 | 0.0024 | 0.0054 | 0.0101 | 0.0150 | 0.0224 | 0.0298 | 34% |
| Tl–Au | 3.050 | 1 | 0.0024 | 0.0054 | 0.0102 | 0.0151 | 0.0226 | 0.0301 | 33% |
| Tl–Au | 3.115 | 1 | 0.0025 | 0.0060 | 0.0115 | 0.0171 | 0.0255 | 0.0339 | 27% |
| Tl–Au | 3.134 | 1 | 0.0027 | 0.0065 | 0.0124 | 0.0185 | 0.0276 | 0.0368 | 24% |
| Tl–Au | 3.140 | 1 | 0.0026 | 0.0065 | 0.0124 | 0.0184 | 0.0275 | 0.0366 | 24% |
| Tl–Au | 3.147 | 1 | 0.0026 | 0.0062 | 0.0119 | 0.0177 | 0.0264 | 0.0352 | 25% |

Where a shell is narrow, a measurement sees its thermal σ² and the static variance of its lengths added together. By kind, and split at any gap of over 0.2 Å, these are:

| Pair | Contacts in the primitive cell | Mean length (Å) | Static variance (Å²) | Thermal σ² at 20 K (Å²) | At 300 K | Range of lengths (Å) | Range of σ² at 300 K |
| --- | --- | --- | --- | --- | --- | --- | --- |
| Na–Ag | 2 | 2.859 | 0.0031 | 0.0044 | 0.0120 | 2.803 to 2.914 | 0.0109 to 0.0130 |
| Na–Au | 36 | 2.971 | 0.0088 | 0.0043 | 0.0136 | 2.832 to 3.156 | 0.0102 to 0.0185 |
| Na–Hg | 6 | 2.909 | 0.0014 | 0.0040 | 0.0112 | 2.828 to 2.945 | 0.0094 to 0.0121 |
| Na–Tl | 4 | 2.916 | 0.0024 | 0.0038 | 0.0102 | 2.862 to 2.965 | 0.0092 to 0.0111 |
| Zn–Zn from 2.91 Å | 12 | 2.929 | 0.0001 | 0.0039 | 0.0156 | 2.906 to 2.946 | 0.0149 to 0.0160 |
| Zn–Zn from 3.25 Å | 6 | 3.294 | 0.0008 | 0.0044 | 0.0205 | 3.253 to 3.327 | 0.0202 to 0.0210 |
| Zn–Ag | 2 | 2.744 | 0.0003 | 0.0030 | 0.0111 | 2.726 to 2.762 | 0.0106 to 0.0116 |
| Zn–Au | 106 | 2.727 | 0.0034 | 0.0027 | 0.0109 | 2.630 to 2.895 | 0.0076 to 0.0168 |
| Ag–Ag | 1 | 2.825 | 0.0000 | 0.0025 | 0.0095 | 2.825 to 2.825 | 0.0095 to 0.0095 |
| Ag–Au | 26 | 2.936 | 0.0046 | 0.0025 | 0.0126 | 2.832 to 3.062 | 0.0086 to 0.0187 |
| Ag–Hg | 2 | 2.861 | 0.0029 | 0.0022 | 0.0095 | 2.808 to 2.915 | 0.0080 to 0.0111 |
| Tl–Ag | 2 | 2.971 | 0.0011 | 0.0024 | 0.0114 | 2.938 to 3.003 | 0.0108 to 0.0121 |
| Au–Au | 115 | 2.928 | 0.0066 | 0.0021 | 0.0116 | 2.834 to 3.286 | 0.0078 to 0.0256 |
| Hg–Au | 28 | 2.963 | 0.0062 | 0.0022 | 0.0130 | 2.790 to 3.113 | 0.0069 to 0.0187 |
| Tl–Au | 18 | 2.995 | 0.0084 | 0.0021 | 0.0127 | 2.886 to 3.147 | 0.0091 to 0.0185 |

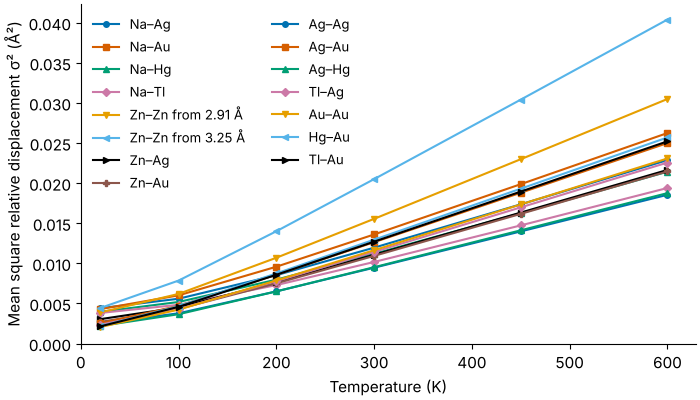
The mean σ² of each kind of near contact in ordering F2-166. A stiff bond has a small value that rises slowly.

#### Pair distribution

Every pair within 13.5 Å adds a Gaussian of variance σ² at its distance. With ρᵢⱼ(r) the pairs of two elements per Å and per atom, each counted from both of its atoms, ρ the atoms per Å³ and w an element's weight, G(r) = Σ wᵢ·wⱼ·ρᵢⱼ(r)/(⟨w⟩²·r) − 4πr·ρ. Here ρ = 1/16.699. For X-rays w is taken as the atomic number, and for neutrons it is the natural element's scattering length in pymatgen's table. At 300 K, in 1/Å²:

| r (Å) | X-rays | neutrons |
| --- | --- | --- |
| 1.20 | −0.90 | −0.90 |
| 1.30 | −0.98 | −0.98 |
| 1.40 | −1.05 | −1.05 |
| 1.50 | −1.13 | −1.13 |
| 1.60 | −1.20 | −1.20 |
| 1.70 | −1.28 | −1.28 |
| 1.80 | −1.35 | −1.35 |
| 1.90 | −1.43 | −1.43 |
| 2.00 | −1.51 | −1.51 |
| 2.10 | −1.58 | −1.58 |
| 2.20 | −1.66 | −1.66 |
| 2.30 | −1.73 | −1.73 |
| 2.40 | −1.77 | −1.76 |
| 2.50 | −1.48 | −1.32 |
| 2.60 | −0.10 | 0.60 |
| 2.70 | 2.52 | 3.54 |
| 2.80 | 6.75 | 6.85 |
| 2.90 | 9.38 | 8.59 |
| 3.00 | 5.93 | 5.42 |
| 3.10 | 1.33 | 1.25 |
| 3.20 | −1.00 | −0.97 |
| 3.30 | −1.93 | −1.90 |
| 3.40 | −2.34 | −2.32 |
| 3.50 | −2.49 | −2.48 |
| 3.60 | −2.41 | −2.43 |
| 3.70 | −2.18 | −2.18 |
| 3.80 | −1.91 | −1.85 |
| 3.90 | −1.40 | −1.32 |
| 4.00 | −0.43 | −0.48 |
| 4.10 | 0.28 | 0.06 |
| 4.20 | −0.18 | −0.44 |
| 4.30 | −1.25 | −1.44 |
| 4.40 | −1.84 | −2.03 |
| 4.50 | −1.93 | −2.14 |
| 4.60 | −1.78 | −1.87 |
| 4.70 | −1.04 | −0.77 |
| 4.80 | 0.86 | 1.56 |
| 4.90 | 3.89 | 4.62 |
| 5.00 | 6.17 | 6.38 |
| 5.10 | 5.40 | 5.08 |
| 5.20 | 2.45 | 1.95 |
| 5.30 | −0.09 | −0.61 |
| 5.40 | −1.40 | −1.81 |
| 5.50 | −1.99 | −2.05 |
| 5.60 | −1.82 | −1.50 |
| 5.70 | −0.73 | −0.32 |
| 5.80 | 0.32 | 0.50 |
| 5.90 | 0.22 | 0.12 |
| 6.00 | −0.65 | −0.82 |
| 6.10 | −1.37 | −1.41 |
| 6.20 | −1.69 | −1.59 |
| 6.30 | −1.23 | −1.09 |
| 6.40 | 0.43 | 0.48 |
| 6.50 | 2.01 | 1.92 |
| 6.60 | 1.52 | 1.41 |
| 6.70 | −0.65 | −0.67 |
| 6.80 | −2.37 | −2.33 |
| 6.90 | −2.64 | −2.60 |
| 7.00 | −2.06 | −2.03 |
| 7.10 | −1.42 | −1.41 |
| 7.20 | −0.86 | −0.85 |
| 7.30 | −0.03 | 0.03 |
| 7.40 | 1.06 | 1.24 |
| 7.50 | 2.44 | 2.81 |
| 7.60 | 4.43 | 4.81 |
| 7.70 | 5.74 | 5.80 |
| 7.80 | 4.19 | 3.91 |
| 7.90 | 0.45 | 0.13 |
| 8.00 | −2.51 | −2.69 |

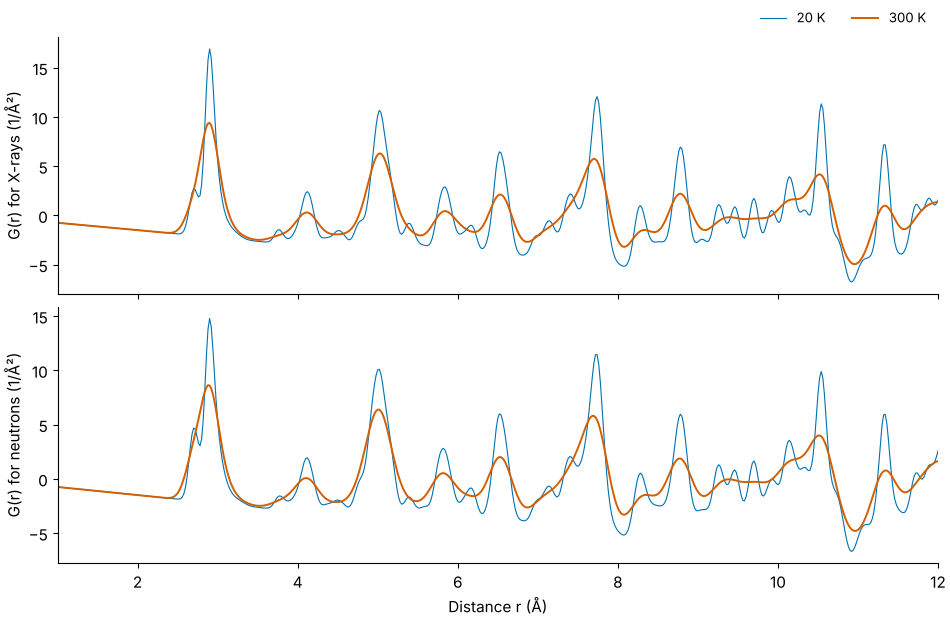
The reduced pair distribution function of ordering F2-166 at 20 and 300 K, weighted for X-rays and for neutrons. The peaks' widths come from harmonic vibration alone, with no instrument's blur.

#### Kinetic energies and isotopes

An atom's kinetic energy K is half of its share of every mode's energy, and its mean force constant is its mass times its mean square angular frequency. K exceeds the classical 3kT/2 by an amount that, when hot, goes as the force constant over the mass, so among one element's sites the stiffest draws the heavy isotopes most. Modes too soft to count elsewhere are given their classical energy here. For a nominal isotope one unit heavier than the element's mean mass m, whether or not it has one, ln β = (K/kT − 3/2)/(m + 1), to first order in the mass. For the first site below at 300 K that is (42.656/25.852 − 1.5)/(22.99 + 1) = 6.25×10⁻³. Between two phases at equilibrium the difference of their 1000 ln β is the vibrational part of the fractionation, per thousand. In the heaviest elements the nucleus's size matters more.

| Element | Atoms | Nearest neighbour (Å) | K at 20 K (meV) | K at 300 K | K at 600 K | Force constant (N/m) | 1000 ln β at 300 K | At 600 K |
| --- | --- | --- | --- | --- | --- | --- | --- | --- |
| Na | 1 | 2.803 | 21.197 | 42.656 | 79.525 | 72 | 6.25 | 1.59 |
| Na | 1 | 2.854 | 21.217 | 42.668 | 79.532 | 72 | 6.27 | 1.59 |
| Na | 1 | 2.850 | 21.228 | 42.675 | 79.535 | 73 | 6.28 | 1.60 |
| Na | 1 | 2.828 | 21.461 | 42.751 | 79.574 | 74 | 6.41 | 1.63 |
| Zn | 1 | 2.639 | 13.497 | 40.435 | 78.391 | 87 | 0.97 | 0.24 |
| Zn | 1 | 2.684 | 13.344 | 40.394 | 78.370 | 85 | 0.94 | 0.24 |
| Zn | 1 | 2.686 | 13.203 | 40.361 | 78.353 | 83 | 0.92 | 0.23 |
| Zn | 1 | 2.675 | 13.411 | 40.409 | 78.378 | 85 | 0.95 | 0.24 |
| Zn | 1 | 2.682 | 13.390 | 40.404 | 78.375 | 85 | 0.95 | 0.24 |
| Zn | 1 | 2.683 | 13.269 | 40.382 | 78.364 | 84 | 0.93 | 0.24 |
| Zn | 1 | 2.684 | 13.332 | 40.392 | 78.369 | 84 | 0.94 | 0.24 |
| Zn | 1 | 2.630 | 13.465 | 40.431 | 78.389 | 87 | 0.96 | 0.24 |
| Zn | 1 | 2.668 | 13.600 | 40.457 | 78.402 | 88 | 0.98 | 0.25 |
| Zn | 1 | 2.673 | 13.199 | 40.359 | 78.352 | 83 | 0.92 | 0.23 |
| Zn | 1 | 2.676 | 13.079 | 40.333 | 78.339 | 81 | 0.91 | 0.23 |
| Zn | 1 | 2.646 | 13.555 | 40.450 | 78.398 | 88 | 0.97 | 0.25 |
| Ag | 1 | 2.808 | 9.890 | 39.687 | 78.012 | 78 | 0.32 | 0.08 |
| Ag | 1 | 2.803 | 10.013 | 39.721 | 78.030 | 81 | 0.33 | 0.08 |
| Ag | 1 | 2.726 | 10.695 | 39.843 | 78.092 | 92 | 0.38 | 0.10 |
| Au | 1 | 2.687 | 7.173 | 39.284 | 77.810 | 79 | 0.10 | 0.02 |
| Au | 1 | 2.692 | 7.413 | 39.311 | 77.824 | 84 | 0.10 | 0.03 |
| Au | 1 | 2.674 | 8.172 | 39.433 | 77.885 | 103 | 0.13 | 0.03 |
| Au | 1 | 2.639 | 8.195 | 39.435 | 77.886 | 103 | 0.13 | 0.03 |
| Au | 1 | 2.683 | 7.791 | 39.368 | 77.852 | 93 | 0.12 | 0.03 |
| Au | 1 | 2.690 | 7.871 | 39.377 | 77.856 | 94 | 0.12 | 0.03 |
| Au | 1 | 2.682 | 7.093 | 39.271 | 77.804 | 77 | 0.10 | 0.02 |
| Au | 1 | 2.686 | 7.221 | 39.288 | 77.812 | 80 | 0.10 | 0.03 |
| Au | 1 | 2.692 | 8.059 | 39.410 | 77.873 | 99 | 0.12 | 0.03 |
| Au | 1 | 2.685 | 8.053 | 39.414 | 77.876 | 100 | 0.12 | 0.03 |
| Au | 1 | 2.684 | 7.733 | 39.359 | 77.848 | 91 | 0.11 | 0.03 |
| Au | 1 | 2.689 | 7.794 | 39.364 | 77.850 | 92 | 0.11 | 0.03 |
| Au | 1 | 2.701 | 7.187 | 39.281 | 77.808 | 79 | 0.10 | 0.02 |
| Au | 1 | 2.678 | 7.097 | 39.273 | 77.804 | 78 | 0.10 | 0.02 |
| Au | 1 | 2.675 | 8.063 | 39.417 | 77.877 | 100 | 0.12 | 0.03 |
| Au | 1 | 2.689 | 8.043 | 39.407 | 77.872 | 99 | 0.12 | 0.03 |
| Au | 1 | 2.687 | 7.878 | 39.380 | 77.858 | 94 | 0.12 | 0.03 |
| Au | 1 | 2.682 | 7.774 | 39.365 | 77.851 | 92 | 0.11 | 0.03 |
| Au | 1 | 2.710 | 7.335 | 39.304 | 77.820 | 83 | 0.10 | 0.03 |
| Au | 1 | 2.707 | 7.073 | 39.265 | 77.800 | 76 | 0.10 | 0.02 |
| Au | 1 | 2.630 | 8.213 | 39.441 | 77.889 | 104 | 0.13 | 0.03 |
| Au | 1 | 2.689 | 8.172 | 39.431 | 77.884 | 103 | 0.13 | 0.03 |
| Au | 1 | 2.790 | 7.456 | 39.316 | 77.826 | 84 | 0.11 | 0.03 |
| Au | 1 | 2.685 | 7.800 | 39.369 | 77.853 | 93 | 0.12 | 0.03 |
| Au | 1 | 2.724 | 7.377 | 39.307 | 77.822 | 83 | 0.10 | 0.03 |
| Au | 1 | 2.712 | 7.157 | 39.273 | 77.804 | 78 | 0.10 | 0.02 |
| Au | 1 | 2.673 | 8.335 | 39.464 | 77.901 | 108 | 0.13 | 0.03 |
| Au | 1 | 2.685 | 8.186 | 39.431 | 77.884 | 103 | 0.13 | 0.03 |
| Au | 1 | 2.700 | 7.886 | 39.379 | 77.857 | 94 | 0.12 | 0.03 |
| Au | 1 | 2.668 | 7.860 | 39.382 | 77.859 | 95 | 0.12 | 0.03 |
| Au | 1 | 2.725 | 7.276 | 39.290 | 77.813 | 80 | 0.10 | 0.03 |
| Au | 1 | 2.697 | 7.337 | 39.302 | 77.819 | 82 | 0.10 | 0.03 |
| Au | 1 | 2.683 | 8.361 | 39.460 | 77.898 | 107 | 0.13 | 0.03 |
| Au | 1 | 2.676 | 8.175 | 39.434 | 77.885 | 103 | 0.13 | 0.03 |
| Au | 1 | 2.646 | 7.740 | 39.363 | 77.850 | 92 | 0.11 | 0.03 |
| Au | 1 | 2.708 | 7.838 | 39.374 | 77.855 | 94 | 0.12 | 0.03 |
| Hg | 1 | 2.790 | 7.514 | 39.329 | 77.833 | 88 | 0.11 | 0.03 |
| Hg | 1 | 2.808 | 7.367 | 39.305 | 77.820 | 84 | 0.10 | 0.03 |
| Hg | 1 | 2.828 | 7.463 | 39.320 | 77.828 | 87 | 0.10 | 0.03 |
| Tl | 1 | 2.862 | 7.450 | 39.322 | 77.829 | 89 | 0.10 | 0.03 |
| Tl | 1 | 2.872 | 7.414 | 39.317 | 77.827 | 88 | 0.10 | 0.03 |

### Ordering F2-1

The phonons are the learned potential's, from a supercell of 2700 atoms and a mesh of 6×6×6 wave vectors. Distances are those of its static structure, with no thermal expansion.

#### Near contacts

Each row is a set of contacts that symmetry makes equal, in the first shell of its two elements. Two elements are listed if their shortest distance is within 1.25 times the larger of their nearest-neighbour distances. A shell ends at the widest gap in their distances that begins within 1.35 times the shortest. σ² is in Å². The last column is the share of the two atoms' separate motion at 300 K that their moving together removes.

| Pair | Length (Å) | In the primitive cell | σ² at 20 K | σ² at 100 K | σ² at 200 K | σ² at 300 K | σ² at 450 K | σ² at 600 K | Correlation |
| --- | --- | --- | --- | --- | --- | --- | --- | --- | --- |
| Na–Ag | 2.857 | 1 | 0.0044 | 0.0056 | 0.0086 | 0.0120 | 0.0175 | 0.0230 | 45% |
| Na–Au | 2.824 | 1 | 0.0039 | 0.0049 | 0.0073 | 0.0101 | 0.0147 | 0.0193 | 55% |
| Na–Au | 2.838 | 1 | 0.0039 | 0.0049 | 0.0074 | 0.0104 | 0.0150 | 0.0198 | 50% |
| Na–Au | 2.847 | 1 | 0.0039 | 0.0050 | 0.0076 | 0.0107 | 0.0155 | 0.0204 | 49% |
| Na–Au | 2.847 | 1 | 0.0040 | 0.0050 | 0.0076 | 0.0106 | 0.0154 | 0.0203 | 50% |
| Na–Au | 2.863 | 1 | 0.0040 | 0.0051 | 0.0078 | 0.0109 | 0.0159 | 0.0209 | 48% |
| Na–Au | 2.880 | 1 | 0.0041 | 0.0053 | 0.0082 | 0.0115 | 0.0167 | 0.0221 | 46% |
| Na–Au | 2.881 | 1 | 0.0040 | 0.0053 | 0.0081 | 0.0114 | 0.0166 | 0.0218 | 47% |
| Na–Au | 2.882 | 1 | 0.0041 | 0.0053 | 0.0082 | 0.0116 | 0.0168 | 0.0221 | 45% |
| Na–Au | 2.885 | 1 | 0.0041 | 0.0053 | 0.0081 | 0.0114 | 0.0166 | 0.0219 | 45% |
| Na–Au | 2.885 | 1 | 0.0041 | 0.0053 | 0.0082 | 0.0115 | 0.0168 | 0.0221 | 47% |
| Na–Au | 2.887 | 1 | 0.0041 | 0.0053 | 0.0082 | 0.0116 | 0.0168 | 0.0222 | 47% |
| Na–Au | 2.892 | 1 | 0.0041 | 0.0054 | 0.0083 | 0.0116 | 0.0169 | 0.0223 | 47% |
| Na–Au | 2.899 | 1 | 0.0040 | 0.0054 | 0.0083 | 0.0117 | 0.0170 | 0.0224 | 43% |
| Na–Au | 2.900 | 1 | 0.0041 | 0.0054 | 0.0084 | 0.0119 | 0.0173 | 0.0228 | 45% |
| Na–Au | 2.904 | 1 | 0.0042 | 0.0055 | 0.0085 | 0.0119 | 0.0174 | 0.0229 | 45% |
| Na–Au | 2.914 | 1 | 0.0041 | 0.0056 | 0.0087 | 0.0123 | 0.0179 | 0.0236 | 44% |
| Na–Au | 2.940 | 1 | 0.0043 | 0.0058 | 0.0091 | 0.0128 | 0.0187 | 0.0247 | 41% |
| Na–Au | 2.948 | 1 | 0.0043 | 0.0059 | 0.0093 | 0.0132 | 0.0193 | 0.0255 | 42% |
| Na–Au | 2.962 | 1 | 0.0042 | 0.0058 | 0.0093 | 0.0132 | 0.0192 | 0.0254 | 36% |
| Na–Au | 2.963 | 1 | 0.0042 | 0.0060 | 0.0096 | 0.0136 | 0.0199 | 0.0263 | 36% |
| Na–Au | 2.968 | 1 | 0.0042 | 0.0059 | 0.0094 | 0.0133 | 0.0194 | 0.0256 | 35% |
| Na–Au | 2.977 | 1 | 0.0043 | 0.0061 | 0.0098 | 0.0139 | 0.0204 | 0.0269 | 40% |
| Na–Au | 2.993 | 1 | 0.0044 | 0.0063 | 0.0101 | 0.0144 | 0.0211 | 0.0278 | 39% |
| Na–Au | 2.994 | 1 | 0.0043 | 0.0062 | 0.0099 | 0.0140 | 0.0205 | 0.0271 | 39% |
| Na–Au | 3.001 | 1 | 0.0044 | 0.0063 | 0.0101 | 0.0144 | 0.0210 | 0.0278 | 39% |
| Na–Au | 3.003 | 1 | 0.0044 | 0.0063 | 0.0101 | 0.0144 | 0.0211 | 0.0279 | 38% |
| Na–Au | 3.013 | 1 | 0.0044 | 0.0064 | 0.0104 | 0.0149 | 0.0218 | 0.0288 | 36% |
| Na–Au | 3.033 | 1 | 0.0045 | 0.0066 | 0.0107 | 0.0152 | 0.0223 | 0.0295 | 31% |
| Na–Au | 3.043 | 1 | 0.0046 | 0.0066 | 0.0108 | 0.0154 | 0.0226 | 0.0299 | 35% |
| Na–Au | 3.051 | 1 | 0.0045 | 0.0068 | 0.0111 | 0.0158 | 0.0232 | 0.0307 | 33% |
| Na–Au | 3.056 | 1 | 0.0045 | 0.0067 | 0.0109 | 0.0156 | 0.0229 | 0.0303 | 33% |
| Na–Au | 3.057 | 1 | 0.0046 | 0.0068 | 0.0111 | 0.0159 | 0.0233 | 0.0308 | 33% |
| Na–Au | 3.066 | 1 | 0.0046 | 0.0068 | 0.0112 | 0.0160 | 0.0234 | 0.0310 | 34% |
| Na–Au | 3.068 | 1 | 0.0045 | 0.0068 | 0.0112 | 0.0161 | 0.0236 | 0.0312 | 31% |
| Na–Au | 3.072 | 1 | 0.0046 | 0.0069 | 0.0113 | 0.0162 | 0.0237 | 0.0314 | 33% |
| Na–Au | 3.074 | 1 | 0.0046 | 0.0069 | 0.0114 | 0.0163 | 0.0240 | 0.0317 | 32% |
| Na–Au | 3.127 | 1 | 0.0048 | 0.0074 | 0.0122 | 0.0176 | 0.0258 | 0.0342 | 26% |
| Na–Au | 3.144 | 1 | 0.0047 | 0.0075 | 0.0125 | 0.0180 | 0.0264 | 0.0349 | 25% |
| Na–Hg | 2.843 | 1 | 0.0038 | 0.0047 | 0.0070 | 0.0098 | 0.0141 | 0.0186 | 55% |
| Na–Hg | 2.940 | 1 | 0.0041 | 0.0055 | 0.0085 | 0.0120 | 0.0175 | 0.0231 | 46% |
| Na–Hg | 2.950 | 1 | 0.0041 | 0.0055 | 0.0087 | 0.0122 | 0.0178 | 0.0235 | 45% |
| Na–Hg | 2.953 | 1 | 0.0041 | 0.0056 | 0.0087 | 0.0123 | 0.0179 | 0.0236 | 44% |
| Na–Hg | 2.957 | 1 | 0.0041 | 0.0056 | 0.0087 | 0.0123 | 0.0179 | 0.0237 | 44% |
| Na–Tl | 2.861 | 1 | 0.0037 | 0.0045 | 0.0066 | 0.0091 | 0.0131 | 0.0173 | 58% |
| Na–Tl | 2.862 | 1 | 0.0037 | 0.0045 | 0.0066 | 0.0092 | 0.0132 | 0.0174 | 58% |
| Na–Tl | 2.938 | 1 | 0.0038 | 0.0049 | 0.0074 | 0.0104 | 0.0151 | 0.0199 | 49% |
| Na–Tl | 2.943 | 1 | 0.0038 | 0.0049 | 0.0075 | 0.0105 | 0.0152 | 0.0201 | 49% |
| Zn–Zn | 2.906 | 1 | 0.0039 | 0.0061 | 0.0106 | 0.0154 | 0.0227 | 0.0301 | 27% |
| Zn–Zn | 2.911 | 1 | 0.0038 | 0.0060 | 0.0104 | 0.0151 | 0.0223 | 0.0296 | 27% |
| Zn–Zn | 2.912 | 1 | 0.0038 | 0.0060 | 0.0103 | 0.0149 | 0.0221 | 0.0293 | 28% |
| Zn–Zn | 2.921 | 1 | 0.0039 | 0.0061 | 0.0105 | 0.0153 | 0.0226 | 0.0300 | 26% |
| Zn–Zn | 2.921 | 1 | 0.0039 | 0.0063 | 0.0109 | 0.0158 | 0.0234 | 0.0311 | 26% |
| Zn–Zn | 2.923 | 1 | 0.0039 | 0.0063 | 0.0109 | 0.0158 | 0.0234 | 0.0311 | 26% |
| Zn–Zn | 2.929 | 1 | 0.0038 | 0.0061 | 0.0105 | 0.0152 | 0.0225 | 0.0298 | 27% |
| Zn–Zn | 2.933 | 1 | 0.0039 | 0.0063 | 0.0109 | 0.0158 | 0.0234 | 0.0310 | 26% |
| Zn–Zn | 2.934 | 1 | 0.0038 | 0.0061 | 0.0104 | 0.0152 | 0.0224 | 0.0297 | 26% |
| Zn–Zn | 2.936 | 1 | 0.0039 | 0.0062 | 0.0108 | 0.0156 | 0.0231 | 0.0307 | 26% |
| Zn–Zn | 2.943 | 1 | 0.0039 | 0.0064 | 0.0110 | 0.0160 | 0.0237 | 0.0315 | 24% |
| Zn–Zn | 2.957 | 1 | 0.0039 | 0.0064 | 0.0111 | 0.0161 | 0.0238 | 0.0316 | 24% |
| Zn–Zn | 3.235 | 1 | 0.0046 | 0.0082 | 0.0147 | 0.0216 | 0.0320 | 0.0426 | 11% |
| Zn–Zn | 3.262 | 1 | 0.0045 | 0.0081 | 0.0145 | 0.0212 | 0.0314 | 0.0417 | 10% |
| Zn–Zn | 3.263 | 1 | 0.0045 | 0.0081 | 0.0146 | 0.0214 | 0.0317 | 0.0422 | 10% |
| Zn–Zn | 3.307 | 1 | 0.0044 | 0.0077 | 0.0137 | 0.0200 | 0.0297 | 0.0394 | 14% |
| Zn–Zn | 3.324 | 1 | 0.0044 | 0.0077 | 0.0138 | 0.0202 | 0.0299 | 0.0397 | 12% |
| Zn–Zn | 3.326 | 1 | 0.0044 | 0.0076 | 0.0136 | 0.0199 | 0.0295 | 0.0392 | 13% |
| Zn–Ag | 2.739 | 1 | 0.0030 | 0.0045 | 0.0076 | 0.0110 | 0.0162 | 0.0214 | 47% |
| Zn–Ag | 2.766 | 1 | 0.0031 | 0.0047 | 0.0081 | 0.0118 | 0.0174 | 0.0230 | 44% |
| Zn–Au | 2.645 | 1 | 0.0023 | 0.0033 | 0.0055 | 0.0080 | 0.0117 | 0.0156 | 61% |
| Zn–Au | 2.659 | 1 | 0.0024 | 0.0035 | 0.0059 | 0.0085 | 0.0125 | 0.0165 | 57% |
| Zn–Au | 2.660 | 1 | 0.0024 | 0.0035 | 0.0059 | 0.0084 | 0.0124 | 0.0165 | 57% |
| Zn–Au | 2.663 | 1 | 0.0024 | 0.0036 | 0.0061 | 0.0088 | 0.0130 | 0.0172 | 57% |
| Zn–Au | 2.666 | 1 | 0.0024 | 0.0036 | 0.0061 | 0.0088 | 0.0130 | 0.0172 | 57% |
| Zn–Au | 2.670 | 1 | 0.0025 | 0.0037 | 0.0062 | 0.0090 | 0.0133 | 0.0177 | 57% |
| Zn–Au | 2.672 | 1 | 0.0025 | 0.0037 | 0.0062 | 0.0089 | 0.0132 | 0.0175 | 57% |
| Zn–Au | 2.672 | 1 | 0.0025 | 0.0036 | 0.0061 | 0.0089 | 0.0131 | 0.0174 | 56% |
| Zn–Au | 2.673 | 1 | 0.0024 | 0.0036 | 0.0061 | 0.0089 | 0.0131 | 0.0173 | 55% |
| Zn–Au | 2.674 | 1 | 0.0025 | 0.0037 | 0.0063 | 0.0090 | 0.0133 | 0.0177 | 56% |
| Zn–Au | 2.674 | 1 | 0.0025 | 0.0036 | 0.0062 | 0.0089 | 0.0132 | 0.0174 | 57% |
| Zn–Au | 2.675 | 1 | 0.0025 | 0.0037 | 0.0063 | 0.0091 | 0.0134 | 0.0178 | 55% |
| Zn–Au | 2.675 | 1 | 0.0025 | 0.0037 | 0.0063 | 0.0091 | 0.0134 | 0.0177 | 55% |
| Zn–Au | 2.678 | 1 | 0.0025 | 0.0037 | 0.0063 | 0.0091 | 0.0134 | 0.0178 | 55% |
| Zn–Au | 2.679 | 1 | 0.0025 | 0.0038 | 0.0064 | 0.0093 | 0.0137 | 0.0182 | 56% |
| Zn–Au | 2.679 | 1 | 0.0025 | 0.0038 | 0.0064 | 0.0093 | 0.0137 | 0.0182 | 57% |
| Zn–Au | 2.679 | 1 | 0.0025 | 0.0038 | 0.0064 | 0.0093 | 0.0137 | 0.0181 | 56% |
| Zn–Au | 2.680 | 1 | 0.0025 | 0.0037 | 0.0063 | 0.0092 | 0.0135 | 0.0179 | 55% |
| Zn–Au | 2.681 | 1 | 0.0025 | 0.0037 | 0.0063 | 0.0091 | 0.0134 | 0.0178 | 55% |
| Zn–Au | 2.682 | 1 | 0.0025 | 0.0037 | 0.0064 | 0.0092 | 0.0136 | 0.0180 | 56% |
| Zn–Au | 2.685 | 1 | 0.0025 | 0.0037 | 0.0063 | 0.0092 | 0.0135 | 0.0180 | 54% |
| Zn–Au | 2.685 | 1 | 0.0025 | 0.0038 | 0.0065 | 0.0094 | 0.0139 | 0.0184 | 54% |
| Zn–Au | 2.685 | 1 | 0.0026 | 0.0039 | 0.0067 | 0.0097 | 0.0143 | 0.0189 | 56% |
| Zn–Au | 2.689 | 1 | 0.0026 | 0.0038 | 0.0066 | 0.0095 | 0.0141 | 0.0186 | 53% |
| Zn–Au | 2.690 | 1 | 0.0025 | 0.0038 | 0.0064 | 0.0093 | 0.0138 | 0.0183 | 54% |
| Zn–Au | 2.690 | 1 | 0.0025 | 0.0038 | 0.0064 | 0.0093 | 0.0138 | 0.0183 | 54% |
| Zn–Au | 2.691 | 1 | 0.0026 | 0.0039 | 0.0068 | 0.0098 | 0.0145 | 0.0192 | 53% |
| Zn–Au | 2.691 | 1 | 0.0025 | 0.0039 | 0.0067 | 0.0096 | 0.0142 | 0.0189 | 53% |
| Zn–Au | 2.692 | 1 | 0.0026 | 0.0039 | 0.0066 | 0.0096 | 0.0141 | 0.0187 | 54% |
| Zn–Au | 2.692 | 1 | 0.0025 | 0.0038 | 0.0064 | 0.0093 | 0.0137 | 0.0182 | 52% |
| Zn–Au | 2.692 | 1 | 0.0026 | 0.0039 | 0.0067 | 0.0097 | 0.0143 | 0.0189 | 53% |
| Zn–Au | 2.693 | 1 | 0.0026 | 0.0039 | 0.0067 | 0.0098 | 0.0145 | 0.0192 | 56% |
| Zn–Au | 2.694 | 1 | 0.0026 | 0.0039 | 0.0066 | 0.0095 | 0.0141 | 0.0187 | 54% |
| Zn–Au | 2.695 | 1 | 0.0025 | 0.0039 | 0.0066 | 0.0096 | 0.0141 | 0.0187 | 52% |
| Zn–Au | 2.697 | 1 | 0.0025 | 0.0039 | 0.0066 | 0.0096 | 0.0142 | 0.0188 | 52% |
| Zn–Au | 2.697 | 1 | 0.0026 | 0.0039 | 0.0067 | 0.0098 | 0.0145 | 0.0192 | 52% |
| Zn–Au | 2.697 | 1 | 0.0026 | 0.0039 | 0.0067 | 0.0097 | 0.0144 | 0.0190 | 52% |
| Zn–Au | 2.698 | 1 | 0.0026 | 0.0039 | 0.0067 | 0.0097 | 0.0143 | 0.0190 | 51% |
| Zn–Au | 2.699 | 1 | 0.0026 | 0.0039 | 0.0067 | 0.0098 | 0.0144 | 0.0191 | 52% |
| Zn–Au | 2.701 | 1 | 0.0026 | 0.0040 | 0.0068 | 0.0099 | 0.0147 | 0.0194 | 54% |
| Zn–Au | 2.704 | 1 | 0.0026 | 0.0040 | 0.0069 | 0.0100 | 0.0148 | 0.0196 | 54% |
| Zn–Au | 2.704 | 1 | 0.0026 | 0.0041 | 0.0070 | 0.0101 | 0.0150 | 0.0199 | 52% |
| Zn–Au | 2.705 | 1 | 0.0026 | 0.0040 | 0.0070 | 0.0101 | 0.0150 | 0.0198 | 53% |
| Zn–Au | 2.705 | 1 | 0.0026 | 0.0040 | 0.0068 | 0.0099 | 0.0147 | 0.0194 | 50% |
| Zn–Au | 2.706 | 1 | 0.0026 | 0.0040 | 0.0069 | 0.0101 | 0.0149 | 0.0197 | 54% |
| Zn–Au | 2.706 | 1 | 0.0026 | 0.0041 | 0.0071 | 0.0103 | 0.0152 | 0.0201 | 52% |
| Zn–Au | 2.707 | 1 | 0.0026 | 0.0041 | 0.0070 | 0.0102 | 0.0150 | 0.0199 | 52% |
| Zn–Au | 2.708 | 1 | 0.0027 | 0.0041 | 0.0072 | 0.0104 | 0.0154 | 0.0204 | 52% |
| Zn–Au | 2.710 | 1 | 0.0027 | 0.0041 | 0.0071 | 0.0103 | 0.0152 | 0.0202 | 55% |
| Zn–Au | 2.710 | 1 | 0.0027 | 0.0041 | 0.0071 | 0.0103 | 0.0153 | 0.0203 | 52% |
| Zn–Au | 2.711 | 1 | 0.0027 | 0.0041 | 0.0071 | 0.0103 | 0.0151 | 0.0201 | 53% |
| Zn–Au | 2.711 | 1 | 0.0027 | 0.0041 | 0.0071 | 0.0103 | 0.0152 | 0.0202 | 53% |
| Zn–Au | 2.711 | 1 | 0.0026 | 0.0041 | 0.0070 | 0.0102 | 0.0151 | 0.0201 | 53% |
| Zn–Au | 2.712 | 1 | 0.0026 | 0.0041 | 0.0071 | 0.0103 | 0.0152 | 0.0202 | 52% |
| Zn–Au | 2.713 | 1 | 0.0026 | 0.0042 | 0.0072 | 0.0105 | 0.0155 | 0.0205 | 51% |
| Zn–Au | 2.716 | 1 | 0.0027 | 0.0042 | 0.0072 | 0.0105 | 0.0156 | 0.0206 | 51% |
| Zn–Au | 2.719 | 1 | 0.0027 | 0.0042 | 0.0072 | 0.0105 | 0.0155 | 0.0206 | 50% |
| Zn–Au | 2.719 | 1 | 0.0027 | 0.0042 | 0.0073 | 0.0106 | 0.0157 | 0.0209 | 50% |
| Zn–Au | 2.719 | 1 | 0.0027 | 0.0042 | 0.0072 | 0.0105 | 0.0155 | 0.0205 | 50% |
| Zn–Au | 2.720 | 1 | 0.0027 | 0.0042 | 0.0073 | 0.0107 | 0.0158 | 0.0209 | 50% |
| Zn–Au | 2.721 | 1 | 0.0027 | 0.0043 | 0.0075 | 0.0109 | 0.0161 | 0.0214 | 53% |
| Zn–Au | 2.721 | 1 | 0.0027 | 0.0043 | 0.0074 | 0.0108 | 0.0160 | 0.0212 | 54% |
| Zn–Au | 2.721 | 1 | 0.0027 | 0.0041 | 0.0071 | 0.0103 | 0.0153 | 0.0203 | 49% |
| Zn–Au | 2.723 | 1 | 0.0027 | 0.0042 | 0.0073 | 0.0106 | 0.0157 | 0.0209 | 49% |
| Zn–Au | 2.723 | 1 | 0.0027 | 0.0042 | 0.0073 | 0.0107 | 0.0158 | 0.0209 | 49% |
| Zn–Au | 2.726 | 1 | 0.0027 | 0.0043 | 0.0074 | 0.0107 | 0.0159 | 0.0210 | 50% |
| Zn–Au | 2.727 | 1 | 0.0027 | 0.0043 | 0.0076 | 0.0110 | 0.0163 | 0.0216 | 50% |
| Zn–Au | 2.728 | 1 | 0.0028 | 0.0043 | 0.0075 | 0.0110 | 0.0163 | 0.0216 | 50% |
| Zn–Au | 2.728 | 1 | 0.0027 | 0.0043 | 0.0075 | 0.0110 | 0.0162 | 0.0215 | 49% |
| Zn–Au | 2.729 | 1 | 0.0027 | 0.0044 | 0.0076 | 0.0111 | 0.0164 | 0.0218 | 48% |
| Zn–Au | 2.732 | 1 | 0.0028 | 0.0044 | 0.0077 | 0.0112 | 0.0166 | 0.0220 | 49% |
| Zn–Au | 2.732 | 1 | 0.0027 | 0.0044 | 0.0077 | 0.0112 | 0.0166 | 0.0220 | 49% |
| Zn–Au | 2.732 | 1 | 0.0027 | 0.0043 | 0.0075 | 0.0110 | 0.0162 | 0.0215 | 50% |
| Zn–Au | 2.733 | 1 | 0.0027 | 0.0044 | 0.0076 | 0.0111 | 0.0164 | 0.0217 | 48% |
| Zn–Au | 2.734 | 1 | 0.0027 | 0.0044 | 0.0077 | 0.0112 | 0.0165 | 0.0219 | 50% |
| Zn–Au | 2.734 | 1 | 0.0028 | 0.0045 | 0.0078 | 0.0114 | 0.0168 | 0.0223 | 50% |
| Zn–Au | 2.737 | 1 | 0.0028 | 0.0045 | 0.0078 | 0.0114 | 0.0168 | 0.0224 | 50% |
| Zn–Au | 2.739 | 1 | 0.0028 | 0.0045 | 0.0079 | 0.0115 | 0.0170 | 0.0225 | 46% |
| Zn–Au | 2.740 | 1 | 0.0028 | 0.0045 | 0.0079 | 0.0116 | 0.0171 | 0.0227 | 47% |
| Zn–Au | 2.740 | 1 | 0.0028 | 0.0045 | 0.0078 | 0.0114 | 0.0169 | 0.0224 | 47% |
| Zn–Au | 2.743 | 1 | 0.0028 | 0.0045 | 0.0079 | 0.0116 | 0.0171 | 0.0227 | 48% |
| Zn–Au | 2.745 | 1 | 0.0028 | 0.0046 | 0.0080 | 0.0117 | 0.0173 | 0.0230 | 46% |
| Zn–Au | 2.745 | 1 | 0.0028 | 0.0046 | 0.0081 | 0.0118 | 0.0174 | 0.0231 | 45% |
| Zn–Au | 2.747 | 1 | 0.0028 | 0.0047 | 0.0082 | 0.0119 | 0.0176 | 0.0234 | 48% |
| Zn–Au | 2.750 | 1 | 0.0028 | 0.0047 | 0.0082 | 0.0120 | 0.0178 | 0.0236 | 45% |
| Zn–Au | 2.752 | 1 | 0.0029 | 0.0047 | 0.0082 | 0.0119 | 0.0177 | 0.0234 | 45% |
| Zn–Au | 2.754 | 1 | 0.0028 | 0.0047 | 0.0083 | 0.0121 | 0.0179 | 0.0237 | 44% |
| Zn–Au | 2.755 | 1 | 0.0028 | 0.0047 | 0.0082 | 0.0120 | 0.0177 | 0.0235 | 44% |
| Zn–Au | 2.756 | 1 | 0.0028 | 0.0047 | 0.0083 | 0.0121 | 0.0179 | 0.0238 | 44% |
| Zn–Au | 2.757 | 1 | 0.0028 | 0.0047 | 0.0082 | 0.0120 | 0.0178 | 0.0236 | 45% |
| Zn–Au | 2.760 | 1 | 0.0029 | 0.0047 | 0.0083 | 0.0121 | 0.0179 | 0.0238 | 46% |
| Zn–Au | 2.770 | 1 | 0.0029 | 0.0049 | 0.0087 | 0.0127 | 0.0188 | 0.0250 | 44% |
| Zn–Au | 2.775 | 1 | 0.0029 | 0.0050 | 0.0088 | 0.0129 | 0.0191 | 0.0253 | 42% |
| Zn–Au | 2.775 | 1 | 0.0029 | 0.0049 | 0.0087 | 0.0128 | 0.0189 | 0.0251 | 41% |
| Zn–Au | 2.853 | 1 | 0.0031 | 0.0057 | 0.0103 | 0.0151 | 0.0224 | 0.0297 | 25% |
| Zn–Au | 2.863 | 1 | 0.0033 | 0.0061 | 0.0111 | 0.0164 | 0.0243 | 0.0323 | 25% |
| Zn–Au | 2.869 | 1 | 0.0032 | 0.0061 | 0.0110 | 0.0161 | 0.0240 | 0.0319 | 24% |
| Zn–Au | 2.870 | 1 | 0.0032 | 0.0060 | 0.0109 | 0.0160 | 0.0238 | 0.0317 | 24% |
| Zn–Au | 2.875 | 1 | 0.0031 | 0.0058 | 0.0104 | 0.0153 | 0.0227 | 0.0301 | 23% |
| Zn–Au | 2.876 | 1 | 0.0032 | 0.0058 | 0.0105 | 0.0155 | 0.0230 | 0.0306 | 22% |
| Zn–Au | 2.881 | 1 | 0.0033 | 0.0064 | 0.0117 | 0.0172 | 0.0255 | 0.0339 | 22% |
| Zn–Au | 2.881 | 1 | 0.0033 | 0.0064 | 0.0116 | 0.0170 | 0.0253 | 0.0337 | 21% |
| Zn–Au | 2.883 | 1 | 0.0032 | 0.0061 | 0.0111 | 0.0163 | 0.0242 | 0.0322 | 24% |
| Zn–Au | 2.885 | 1 | 0.0033 | 0.0064 | 0.0117 | 0.0172 | 0.0255 | 0.0339 | 23% |
| Zn–Au | 2.887 | 1 | 0.0033 | 0.0062 | 0.0112 | 0.0165 | 0.0246 | 0.0326 | 23% |
| Zn–Au | 2.897 | 1 | 0.0034 | 0.0066 | 0.0121 | 0.0179 | 0.0266 | 0.0354 | 19% |
| Ag–Ag | 2.987 | 1 | 0.0030 | 0.0054 | 0.0098 | 0.0144 | 0.0213 | 0.0283 | 31% |
| Ag–Au | 2.854 | 1 | 0.0022 | 0.0036 | 0.0065 | 0.0094 | 0.0140 | 0.0186 | 53% |
| Ag–Au | 2.862 | 1 | 0.0022 | 0.0037 | 0.0067 | 0.0098 | 0.0145 | 0.0193 | 53% |
| Ag–Au | 2.865 | 1 | 0.0022 | 0.0037 | 0.0065 | 0.0095 | 0.0141 | 0.0187 | 53% |
| Ag–Au | 2.865 | 1 | 0.0023 | 0.0039 | 0.0069 | 0.0102 | 0.0151 | 0.0200 | 53% |
| Ag–Au | 2.869 | 1 | 0.0023 | 0.0039 | 0.0069 | 0.0101 | 0.0150 | 0.0199 | 52% |
| Ag–Au | 2.873 | 1 | 0.0022 | 0.0036 | 0.0064 | 0.0094 | 0.0140 | 0.0185 | 51% |
| Ag–Au | 2.874 | 1 | 0.0023 | 0.0038 | 0.0068 | 0.0100 | 0.0148 | 0.0196 | 49% |
| Ag–Au | 2.876 | 1 | 0.0023 | 0.0040 | 0.0071 | 0.0104 | 0.0155 | 0.0206 | 52% |
| Ag–Au | 2.877 | 1 | 0.0023 | 0.0039 | 0.0069 | 0.0101 | 0.0150 | 0.0200 | 50% |
| Ag–Au | 2.878 | 1 | 0.0023 | 0.0038 | 0.0069 | 0.0101 | 0.0149 | 0.0198 | 50% |
| Ag–Au | 2.882 | 1 | 0.0023 | 0.0040 | 0.0072 | 0.0106 | 0.0157 | 0.0208 | 49% |
| Ag–Au | 2.902 | 1 | 0.0024 | 0.0043 | 0.0077 | 0.0113 | 0.0168 | 0.0224 | 47% |
| Ag–Au | 2.906 | 1 | 0.0023 | 0.0042 | 0.0076 | 0.0111 | 0.0165 | 0.0219 | 43% |
| Ag–Au | 2.909 | 1 | 0.0024 | 0.0044 | 0.0080 | 0.0118 | 0.0176 | 0.0234 | 48% |
| Ag–Au | 2.922 | 1 | 0.0024 | 0.0044 | 0.0080 | 0.0117 | 0.0174 | 0.0232 | 40% |
| Ag–Au | 2.940 | 1 | 0.0025 | 0.0045 | 0.0081 | 0.0119 | 0.0178 | 0.0236 | 37% |
| Ag–Au | 2.954 | 1 | 0.0026 | 0.0049 | 0.0090 | 0.0132 | 0.0197 | 0.0261 | 41% |
| Ag–Au | 2.960 | 1 | 0.0026 | 0.0050 | 0.0092 | 0.0135 | 0.0201 | 0.0267 | 40% |
| Ag–Au | 3.006 | 1 | 0.0027 | 0.0054 | 0.0100 | 0.0148 | 0.0221 | 0.0293 | 30% |
| Ag–Au | 3.011 | 1 | 0.0028 | 0.0057 | 0.0106 | 0.0157 | 0.0234 | 0.0311 | 31% |
| Ag–Au | 3.028 | 1 | 0.0028 | 0.0059 | 0.0110 | 0.0163 | 0.0243 | 0.0323 | 29% |
| Ag–Au | 3.033 | 1 | 0.0029 | 0.0060 | 0.0112 | 0.0165 | 0.0246 | 0.0327 | 30% |
| Ag–Au | 3.036 | 1 | 0.0030 | 0.0063 | 0.0117 | 0.0173 | 0.0258 | 0.0344 | 31% |
| Ag–Au | 3.098 | 1 | 0.0031 | 0.0069 | 0.0130 | 0.0192 | 0.0287 | 0.0382 | 21% |
| Ag–Au | 3.106 | 1 | 0.0031 | 0.0069 | 0.0131 | 0.0194 | 0.0289 | 0.0384 | 19% |
| Ag–Hg | 2.800 | 1 | 0.0020 | 0.0030 | 0.0052 | 0.0076 | 0.0113 | 0.0150 | 64% |
| Ag–Hg | 2.806 | 1 | 0.0020 | 0.0031 | 0.0054 | 0.0079 | 0.0117 | 0.0155 | 64% |
| Ag–Hg | 2.896 | 1 | 0.0023 | 0.0039 | 0.0071 | 0.0104 | 0.0154 | 0.0204 | 48% |
| Ag–Hg | 2.902 | 1 | 0.0023 | 0.0040 | 0.0072 | 0.0105 | 0.0156 | 0.0207 | 47% |
| Tl–Ag | 2.936 | 1 | 0.0023 | 0.0040 | 0.0072 | 0.0106 | 0.0158 | 0.0210 | 48% |
| Tl–Ag | 2.948 | 1 | 0.0023 | 0.0041 | 0.0075 | 0.0110 | 0.0163 | 0.0216 | 46% |
| Au–Au | 2.839 | 1 | 0.0017 | 0.0030 | 0.0053 | 0.0078 | 0.0116 | 0.0154 | 61% |
| Au–Au | 2.841 | 1 | 0.0017 | 0.0030 | 0.0054 | 0.0080 | 0.0118 | 0.0157 | 61% |
| Au–Au | 2.841 | 1 | 0.0018 | 0.0033 | 0.0059 | 0.0087 | 0.0129 | 0.0172 | 57% |
| Au–Au | 2.842 | 1 | 0.0017 | 0.0030 | 0.0054 | 0.0080 | 0.0119 | 0.0158 | 55% |
| Au–Au | 2.844 | 1 | 0.0017 | 0.0030 | 0.0054 | 0.0080 | 0.0119 | 0.0158 | 60% |
| Au–Au | 2.844 | 1 | 0.0018 | 0.0032 | 0.0059 | 0.0086 | 0.0128 | 0.0170 | 55% |
| Au–Au | 2.847 | 1 | 0.0018 | 0.0033 | 0.0059 | 0.0087 | 0.0130 | 0.0173 | 55% |
| Au–Au | 2.850 | 1 | 0.0017 | 0.0031 | 0.0055 | 0.0082 | 0.0121 | 0.0161 | 53% |
| Au–Au | 2.853 | 1 | 0.0018 | 0.0031 | 0.0056 | 0.0082 | 0.0123 | 0.0163 | 53% |
| Au–Au | 2.858 | 1 | 0.0018 | 0.0032 | 0.0057 | 0.0084 | 0.0125 | 0.0166 | 51% |
| Au–Au | 2.860 | 1 | 0.0018 | 0.0033 | 0.0059 | 0.0087 | 0.0130 | 0.0173 | 57% |
| Au–Au | 2.863 | 1 | 0.0018 | 0.0032 | 0.0058 | 0.0086 | 0.0128 | 0.0170 | 51% |
| Au–Au | 2.864 | 1 | 0.0018 | 0.0033 | 0.0059 | 0.0088 | 0.0130 | 0.0173 | 53% |
| Au–Au | 2.865 | 1 | 0.0018 | 0.0031 | 0.0057 | 0.0083 | 0.0124 | 0.0164 | 56% |
| Au–Au | 2.867 | 1 | 0.0018 | 0.0034 | 0.0062 | 0.0091 | 0.0135 | 0.0179 | 53% |
| Au–Au | 2.867 | 1 | 0.0019 | 0.0035 | 0.0063 | 0.0093 | 0.0139 | 0.0185 | 56% |
| Au–Au | 2.870 | 1 | 0.0018 | 0.0032 | 0.0059 | 0.0087 | 0.0129 | 0.0171 | 55% |
| Au–Au | 2.871 | 1 | 0.0018 | 0.0033 | 0.0060 | 0.0089 | 0.0132 | 0.0176 | 49% |
| Au–Au | 2.871 | 1 | 0.0019 | 0.0034 | 0.0062 | 0.0092 | 0.0136 | 0.0181 | 53% |
| Au–Au | 2.872 | 1 | 0.0018 | 0.0033 | 0.0060 | 0.0088 | 0.0131 | 0.0174 | 55% |
| Au–Au | 2.877 | 1 | 0.0018 | 0.0034 | 0.0063 | 0.0093 | 0.0138 | 0.0184 | 53% |
| Au–Au | 2.877 | 1 | 0.0018 | 0.0032 | 0.0059 | 0.0087 | 0.0129 | 0.0171 | 54% |
| Au–Au | 2.878 | 1 | 0.0018 | 0.0034 | 0.0063 | 0.0092 | 0.0137 | 0.0182 | 55% |
| Au–Au | 2.879 | 1 | 0.0019 | 0.0035 | 0.0064 | 0.0094 | 0.0139 | 0.0185 | 50% |
| Au–Au | 2.880 | 1 | 0.0019 | 0.0037 | 0.0067 | 0.0099 | 0.0147 | 0.0196 | 54% |
| Au–Au | 2.880 | 1 | 0.0019 | 0.0035 | 0.0064 | 0.0094 | 0.0139 | 0.0185 | 49% |
| Au–Au | 2.880 | 1 | 0.0019 | 0.0035 | 0.0064 | 0.0095 | 0.0141 | 0.0188 | 54% |
| Au–Au | 2.881 | 1 | 0.0018 | 0.0035 | 0.0063 | 0.0093 | 0.0138 | 0.0184 | 54% |
| Au–Au | 2.882 | 1 | 0.0019 | 0.0035 | 0.0064 | 0.0095 | 0.0141 | 0.0187 | 53% |
| Au–Au | 2.882 | 1 | 0.0018 | 0.0033 | 0.0061 | 0.0090 | 0.0133 | 0.0177 | 54% |
| Au–Au | 2.883 | 1 | 0.0019 | 0.0036 | 0.0066 | 0.0097 | 0.0144 | 0.0192 | 51% |
| Au–Au | 2.885 | 1 | 0.0019 | 0.0035 | 0.0064 | 0.0095 | 0.0141 | 0.0187 | 51% |
| Au–Au | 2.885 | 1 | 0.0019 | 0.0035 | 0.0064 | 0.0094 | 0.0140 | 0.0186 | 51% |
| Au–Au | 2.886 | 1 | 0.0019 | 0.0036 | 0.0067 | 0.0099 | 0.0147 | 0.0195 | 51% |
| Au–Au | 2.886 | 1 | 0.0019 | 0.0037 | 0.0068 | 0.0101 | 0.0150 | 0.0199 | 48% |
| Au–Au | 2.887 | 1 | 0.0019 | 0.0036 | 0.0065 | 0.0096 | 0.0143 | 0.0190 | 53% |
| Au–Au | 2.888 | 1 | 0.0019 | 0.0036 | 0.0067 | 0.0099 | 0.0147 | 0.0196 | 47% |
| Au–Au | 2.888 | 1 | 0.0019 | 0.0036 | 0.0065 | 0.0097 | 0.0144 | 0.0191 | 50% |
| Au–Au | 2.888 | 1 | 0.0019 | 0.0036 | 0.0065 | 0.0096 | 0.0143 | 0.0190 | 50% |
| Au–Au | 2.888 | 1 | 0.0019 | 0.0036 | 0.0065 | 0.0096 | 0.0143 | 0.0190 | 52% |
| Au–Au | 2.888 | 1 | 0.0019 | 0.0036 | 0.0067 | 0.0099 | 0.0147 | 0.0196 | 51% |
| Au–Au | 2.888 | 1 | 0.0018 | 0.0035 | 0.0064 | 0.0094 | 0.0140 | 0.0186 | 52% |
| Au–Au | 2.890 | 1 | 0.0019 | 0.0036 | 0.0066 | 0.0097 | 0.0144 | 0.0192 | 50% |
| Au–Au | 2.890 | 1 | 0.0020 | 0.0039 | 0.0073 | 0.0107 | 0.0160 | 0.0212 | 47% |
| Au–Au | 2.892 | 1 | 0.0019 | 0.0037 | 0.0068 | 0.0100 | 0.0149 | 0.0197 | 52% |
| Au–Au | 2.893 | 1 | 0.0019 | 0.0037 | 0.0067 | 0.0099 | 0.0147 | 0.0196 | 49% |
| Au–Au | 2.893 | 1 | 0.0019 | 0.0038 | 0.0069 | 0.0102 | 0.0152 | 0.0203 | 47% |
| Au–Au | 2.894 | 1 | 0.0020 | 0.0038 | 0.0070 | 0.0103 | 0.0153 | 0.0204 | 50% |
| Au–Au | 2.895 | 1 | 0.0019 | 0.0037 | 0.0068 | 0.0100 | 0.0148 | 0.0197 | 51% |
| Au–Au | 2.895 | 1 | 0.0020 | 0.0039 | 0.0072 | 0.0106 | 0.0158 | 0.0210 | 47% |
| Au–Au | 2.895 | 1 | 0.0020 | 0.0038 | 0.0070 | 0.0103 | 0.0154 | 0.0204 | 52% |
| Au–Au | 2.895 | 1 | 0.0019 | 0.0035 | 0.0064 | 0.0094 | 0.0140 | 0.0186 | 51% |
| Au–Au | 2.896 | 1 | 0.0020 | 0.0039 | 0.0072 | 0.0107 | 0.0159 | 0.0211 | 48% |
| Au–Au | 2.896 | 1 | 0.0020 | 0.0039 | 0.0073 | 0.0107 | 0.0160 | 0.0213 | 47% |
| Au–Au | 2.899 | 1 | 0.0020 | 0.0039 | 0.0072 | 0.0106 | 0.0158 | 0.0210 | 46% |
| Au–Au | 2.899 | 1 | 0.0019 | 0.0037 | 0.0067 | 0.0099 | 0.0148 | 0.0197 | 50% |
| Au–Au | 2.900 | 1 | 0.0019 | 0.0035 | 0.0065 | 0.0095 | 0.0142 | 0.0189 | 50% |
| Au–Au | 2.900 | 1 | 0.0019 | 0.0037 | 0.0068 | 0.0100 | 0.0149 | 0.0198 | 42% |
| Au–Au | 2.900 | 1 | 0.0020 | 0.0040 | 0.0073 | 0.0108 | 0.0161 | 0.0214 | 45% |
| Au–Au | 2.901 | 1 | 0.0020 | 0.0039 | 0.0073 | 0.0108 | 0.0160 | 0.0213 | 46% |
| Au–Au | 2.902 | 1 | 0.0020 | 0.0040 | 0.0074 | 0.0109 | 0.0162 | 0.0215 | 45% |
| Au–Au | 2.903 | 1 | 0.0019 | 0.0036 | 0.0066 | 0.0097 | 0.0145 | 0.0193 | 49% |
| Au–Au | 2.903 | 1 | 0.0020 | 0.0039 | 0.0072 | 0.0107 | 0.0159 | 0.0212 | 53% |
| Au–Au | 2.904 | 1 | 0.0020 | 0.0039 | 0.0072 | 0.0107 | 0.0159 | 0.0212 | 52% |
| Au–Au | 2.906 | 1 | 0.0020 | 0.0040 | 0.0074 | 0.0109 | 0.0163 | 0.0216 | 43% |
| Au–Au | 2.908 | 1 | 0.0020 | 0.0040 | 0.0074 | 0.0109 | 0.0163 | 0.0216 | 43% |
| Au–Au | 2.911 | 1 | 0.0020 | 0.0040 | 0.0074 | 0.0110 | 0.0164 | 0.0218 | 50% |
| Au–Au | 2.915 | 1 | 0.0020 | 0.0038 | 0.0071 | 0.0105 | 0.0156 | 0.0207 | 40% |
| Au–Au | 2.916 | 1 | 0.0020 | 0.0041 | 0.0076 | 0.0112 | 0.0167 | 0.0222 | 45% |
| Au–Au | 2.922 | 1 | 0.0020 | 0.0040 | 0.0074 | 0.0109 | 0.0162 | 0.0216 | 43% |
| Au–Au | 2.922 | 1 | 0.0020 | 0.0041 | 0.0075 | 0.0111 | 0.0166 | 0.0221 | 42% |
| Au–Au | 2.924 | 1 | 0.0020 | 0.0042 | 0.0078 | 0.0115 | 0.0172 | 0.0229 | 41% |
| Au–Au | 2.925 | 1 | 0.0020 | 0.0041 | 0.0076 | 0.0112 | 0.0167 | 0.0222 | 42% |
| Au–Au | 2.928 | 1 | 0.0021 | 0.0044 | 0.0082 | 0.0121 | 0.0181 | 0.0241 | 41% |
| Au–Au | 2.929 | 1 | 0.0020 | 0.0039 | 0.0072 | 0.0106 | 0.0159 | 0.0211 | 46% |
| Au–Au | 2.930 | 1 | 0.0020 | 0.0040 | 0.0075 | 0.0111 | 0.0165 | 0.0219 | 38% |
| Au–Au | 2.930 | 1 | 0.0020 | 0.0040 | 0.0075 | 0.0110 | 0.0164 | 0.0218 | 38% |
| Au–Au | 2.935 | 1 | 0.0020 | 0.0040 | 0.0074 | 0.0109 | 0.0163 | 0.0216 | 45% |
| Au–Au | 2.935 | 1 | 0.0021 | 0.0043 | 0.0081 | 0.0119 | 0.0178 | 0.0237 | 39% |
| Au–Au | 2.939 | 1 | 0.0022 | 0.0045 | 0.0084 | 0.0125 | 0.0186 | 0.0248 | 42% |
| Au–Au | 2.939 | 1 | 0.0021 | 0.0045 | 0.0083 | 0.0123 | 0.0184 | 0.0244 | 38% |
| Au–Au | 2.942 | 1 | 0.0021 | 0.0044 | 0.0082 | 0.0122 | 0.0182 | 0.0242 | 41% |
| Au–Au | 2.942 | 1 | 0.0022 | 0.0046 | 0.0087 | 0.0128 | 0.0191 | 0.0255 | 42% |
| Au–Au | 2.945 | 1 | 0.0021 | 0.0044 | 0.0083 | 0.0122 | 0.0182 | 0.0243 | 38% |
| Au–Au | 2.946 | 1 | 0.0020 | 0.0041 | 0.0076 | 0.0112 | 0.0167 | 0.0222 | 36% |
| Au–Au | 2.948 | 1 | 0.0021 | 0.0044 | 0.0083 | 0.0122 | 0.0182 | 0.0242 | 36% |
| Au–Au | 2.949 | 1 | 0.0021 | 0.0045 | 0.0085 | 0.0125 | 0.0187 | 0.0249 | 37% |
| Au–Au | 2.951 | 1 | 0.0021 | 0.0044 | 0.0083 | 0.0122 | 0.0183 | 0.0243 | 35% |
| Au–Au | 2.952 | 1 | 0.0021 | 0.0045 | 0.0084 | 0.0124 | 0.0185 | 0.0247 | 39% |
| Au–Au | 2.955 | 1 | 0.0021 | 0.0046 | 0.0086 | 0.0127 | 0.0189 | 0.0252 | 35% |
| Au–Au | 2.958 | 1 | 0.0022 | 0.0048 | 0.0090 | 0.0134 | 0.0199 | 0.0265 | 38% |
| Au–Au | 2.963 | 1 | 0.0021 | 0.0043 | 0.0079 | 0.0117 | 0.0175 | 0.0232 | 34% |
| Au–Au | 2.963 | 1 | 0.0022 | 0.0048 | 0.0089 | 0.0132 | 0.0198 | 0.0263 | 34% |
| Au–Au | 2.969 | 1 | 0.0022 | 0.0048 | 0.0091 | 0.0135 | 0.0201 | 0.0267 | 33% |
| Au–Au | 2.970 | 1 | 0.0022 | 0.0049 | 0.0092 | 0.0136 | 0.0203 | 0.0271 | 32% |
| Au–Au | 2.971 | 1 | 0.0022 | 0.0047 | 0.0088 | 0.0130 | 0.0195 | 0.0259 | 34% |
| Au–Au | 2.973 | 1 | 0.0023 | 0.0051 | 0.0097 | 0.0144 | 0.0214 | 0.0285 | 35% |
| Au–Au | 2.974 | 1 | 0.0023 | 0.0052 | 0.0097 | 0.0144 | 0.0215 | 0.0286 | 34% |
| Au–Au | 2.977 | 1 | 0.0023 | 0.0051 | 0.0096 | 0.0142 | 0.0212 | 0.0283 | 31% |
| Au–Au | 2.978 | 1 | 0.0022 | 0.0047 | 0.0089 | 0.0132 | 0.0196 | 0.0261 | 32% |
| Au–Au | 2.979 | 1 | 0.0023 | 0.0052 | 0.0098 | 0.0145 | 0.0216 | 0.0287 | 34% |
| Au–Au | 2.980 | 1 | 0.0022 | 0.0050 | 0.0093 | 0.0138 | 0.0207 | 0.0275 | 30% |
| Au–Au | 2.981 | 1 | 0.0022 | 0.0048 | 0.0090 | 0.0133 | 0.0199 | 0.0264 | 30% |
| Au–Au | 2.983 | 1 | 0.0024 | 0.0055 | 0.0105 | 0.0155 | 0.0232 | 0.0308 | 29% |
| Au–Au | 2.999 | 1 | 0.0025 | 0.0057 | 0.0107 | 0.0159 | 0.0238 | 0.0317 | 27% |
| Au–Au | 3.002 | 1 | 0.0024 | 0.0053 | 0.0100 | 0.0148 | 0.0221 | 0.0295 | 26% |
| Au–Au | 3.012 | 1 | 0.0023 | 0.0050 | 0.0095 | 0.0141 | 0.0210 | 0.0279 | 25% |
| Au–Au | 3.064 | 1 | 0.0028 | 0.0070 | 0.0134 | 0.0199 | 0.0298 | 0.0397 | 16% |
| Au–Au | 3.104 | 1 | 0.0029 | 0.0074 | 0.0143 | 0.0213 | 0.0318 | 0.0423 | 13% |
| Au–Au | 3.205 | 1 | 0.0031 | 0.0083 | 0.0160 | 0.0239 | 0.0357 | 0.0476 | 14% |
| Au–Au | 3.216 | 1 | 0.0032 | 0.0088 | 0.0169 | 0.0252 | 0.0377 | 0.0502 | 12% |
| Au–Au | 3.217 | 1 | 0.0031 | 0.0082 | 0.0157 | 0.0234 | 0.0351 | 0.0467 | 13% |
| Au–Au | 3.237 | 1 | 0.0032 | 0.0086 | 0.0166 | 0.0247 | 0.0369 | 0.0492 | 11% |
| Au–Au | 3.238 | 1 | 0.0032 | 0.0084 | 0.0162 | 0.0241 | 0.0360 | 0.0479 | 13% |
| Au–Au | 3.242 | 1 | 0.0032 | 0.0084 | 0.0162 | 0.0241 | 0.0361 | 0.0481 | 11% |
| Hg–Au | 2.855 | 1 | 0.0017 | 0.0031 | 0.0057 | 0.0084 | 0.0125 | 0.0166 | 57% |
| Hg–Au | 2.870 | 1 | 0.0018 | 0.0033 | 0.0061 | 0.0089 | 0.0133 | 0.0177 | 56% |
| Hg–Au | 2.872 | 1 | 0.0018 | 0.0033 | 0.0061 | 0.0090 | 0.0134 | 0.0178 | 56% |
| Hg–Au | 2.880 | 1 | 0.0018 | 0.0034 | 0.0062 | 0.0091 | 0.0136 | 0.0180 | 55% |
| Hg–Au | 2.883 | 1 | 0.0019 | 0.0036 | 0.0065 | 0.0097 | 0.0144 | 0.0191 | 52% |
| Hg–Au | 2.895 | 1 | 0.0019 | 0.0038 | 0.0069 | 0.0103 | 0.0153 | 0.0203 | 51% |
| Hg–Au | 2.901 | 1 | 0.0019 | 0.0037 | 0.0069 | 0.0102 | 0.0152 | 0.0202 | 51% |
| Hg–Au | 2.902 | 1 | 0.0019 | 0.0038 | 0.0069 | 0.0102 | 0.0152 | 0.0203 | 50% |
| Hg–Au | 2.906 | 1 | 0.0020 | 0.0039 | 0.0072 | 0.0106 | 0.0157 | 0.0209 | 49% |
| Hg–Au | 2.907 | 1 | 0.0020 | 0.0039 | 0.0072 | 0.0106 | 0.0159 | 0.0211 | 49% |
| Hg–Au | 2.910 | 1 | 0.0020 | 0.0039 | 0.0072 | 0.0106 | 0.0158 | 0.0210 | 50% |
| Hg–Au | 2.926 | 1 | 0.0020 | 0.0041 | 0.0076 | 0.0112 | 0.0167 | 0.0222 | 47% |
| Hg–Au | 2.974 | 1 | 0.0022 | 0.0047 | 0.0087 | 0.0129 | 0.0193 | 0.0256 | 40% |
| Hg–Au | 2.989 | 1 | 0.0022 | 0.0048 | 0.0090 | 0.0133 | 0.0199 | 0.0265 | 36% |
| Hg–Au | 2.992 | 1 | 0.0023 | 0.0050 | 0.0094 | 0.0140 | 0.0208 | 0.0277 | 35% |
| Hg–Au | 2.996 | 1 | 0.0023 | 0.0051 | 0.0097 | 0.0143 | 0.0214 | 0.0285 | 37% |
| Hg–Au | 2.997 | 1 | 0.0023 | 0.0051 | 0.0096 | 0.0143 | 0.0213 | 0.0284 | 34% |
| Hg–Au | 3.001 | 1 | 0.0023 | 0.0051 | 0.0097 | 0.0143 | 0.0214 | 0.0285 | 34% |
| Hg–Au | 3.003 | 1 | 0.0024 | 0.0054 | 0.0102 | 0.0152 | 0.0226 | 0.0301 | 35% |
| Hg–Au | 3.005 | 1 | 0.0024 | 0.0053 | 0.0099 | 0.0147 | 0.0220 | 0.0292 | 36% |
| Hg–Au | 3.021 | 1 | 0.0022 | 0.0048 | 0.0090 | 0.0133 | 0.0199 | 0.0265 | 32% |
| Hg–Au | 3.055 | 1 | 0.0025 | 0.0059 | 0.0112 | 0.0166 | 0.0248 | 0.0330 | 30% |
| Hg–Au | 3.056 | 1 | 0.0025 | 0.0060 | 0.0113 | 0.0168 | 0.0251 | 0.0334 | 27% |
| Hg–Au | 3.058 | 1 | 0.0025 | 0.0061 | 0.0115 | 0.0171 | 0.0256 | 0.0340 | 25% |
| Hg–Au | 3.060 | 1 | 0.0025 | 0.0060 | 0.0113 | 0.0168 | 0.0251 | 0.0334 | 26% |
| Hg–Au | 3.065 | 1 | 0.0025 | 0.0060 | 0.0113 | 0.0168 | 0.0251 | 0.0335 | 25% |
| Hg–Au | 3.070 | 1 | 0.0025 | 0.0061 | 0.0115 | 0.0171 | 0.0255 | 0.0340 | 27% |
| Tl–Au | 2.883 | 1 | 0.0018 | 0.0032 | 0.0058 | 0.0085 | 0.0127 | 0.0169 | 57% |
| Tl–Au | 2.888 | 1 | 0.0018 | 0.0033 | 0.0061 | 0.0089 | 0.0133 | 0.0176 | 57% |
| Tl–Au | 2.891 | 1 | 0.0018 | 0.0033 | 0.0060 | 0.0089 | 0.0132 | 0.0175 | 58% |
| Tl–Au | 2.909 | 1 | 0.0019 | 0.0036 | 0.0066 | 0.0097 | 0.0144 | 0.0192 | 52% |
| Tl–Au | 2.909 | 1 | 0.0019 | 0.0035 | 0.0065 | 0.0095 | 0.0142 | 0.0188 | 57% |
| Tl–Au | 2.919 | 1 | 0.0019 | 0.0037 | 0.0068 | 0.0101 | 0.0150 | 0.0200 | 50% |
| Tl–Au | 2.923 | 1 | 0.0019 | 0.0037 | 0.0069 | 0.0102 | 0.0151 | 0.0201 | 53% |
| Tl–Au | 2.934 | 1 | 0.0020 | 0.0039 | 0.0072 | 0.0107 | 0.0159 | 0.0211 | 51% |
| Tl–Au | 3.005 | 1 | 0.0022 | 0.0046 | 0.0086 | 0.0128 | 0.0191 | 0.0254 | 41% |
| Tl–Au | 3.010 | 1 | 0.0021 | 0.0044 | 0.0083 | 0.0122 | 0.0182 | 0.0242 | 38% |
| Tl–Au | 3.016 | 1 | 0.0023 | 0.0050 | 0.0094 | 0.0139 | 0.0208 | 0.0277 | 35% |
| Tl–Au | 3.024 | 1 | 0.0021 | 0.0045 | 0.0084 | 0.0125 | 0.0186 | 0.0248 | 37% |
| Tl–Au | 3.028 | 1 | 0.0023 | 0.0049 | 0.0092 | 0.0137 | 0.0205 | 0.0272 | 39% |
| Tl–Au | 3.032 | 1 | 0.0023 | 0.0053 | 0.0100 | 0.0149 | 0.0222 | 0.0295 | 33% |
| Tl–Au | 3.111 | 1 | 0.0025 | 0.0059 | 0.0112 | 0.0167 | 0.0249 | 0.0332 | 29% |
| Tl–Au | 3.115 | 1 | 0.0026 | 0.0062 | 0.0118 | 0.0176 | 0.0263 | 0.0350 | 24% |
| Tl–Au | 3.117 | 1 | 0.0025 | 0.0059 | 0.0113 | 0.0168 | 0.0251 | 0.0333 | 30% |
| Tl–Au | 3.135 | 1 | 0.0027 | 0.0065 | 0.0125 | 0.0186 | 0.0277 | 0.0369 | 22% |

Where a shell is narrow, a measurement sees its thermal σ² and the static variance of its lengths added together. By kind, and split at any gap of over 0.2 Å, these are:

| Pair | Contacts in the primitive cell | Mean length (Å) | Static variance (Å²) | Thermal σ² at 20 K (Å²) | At 300 K | Range of lengths (Å) | Range of σ² at 300 K |
| --- | --- | --- | --- | --- | --- | --- | --- |
| Na–Ag | 1 | 2.857 | 0.0000 | 0.0044 | 0.0120 | 2.857 to 2.857 | 0.0120 to 0.0120 |
| Na–Au | 38 | 2.963 | 0.0074 | 0.0043 | 0.0135 | 2.824 to 3.144 | 0.0101 to 0.0180 |
| Na–Hg | 5 | 2.929 | 0.0019 | 0.0041 | 0.0117 | 2.843 to 2.957 | 0.0098 to 0.0123 |
| Na–Tl | 4 | 2.901 | 0.0016 | 0.0037 | 0.0098 | 2.861 to 2.943 | 0.0091 to 0.0105 |
| Zn–Zn from 2.91 Å | 12 | 2.927 | 0.0002 | 0.0039 | 0.0155 | 2.906 to 2.957 | 0.0149 to 0.0161 |
| Zn–Zn from 3.23 Å | 6 | 3.286 | 0.0012 | 0.0045 | 0.0207 | 3.235 to 3.326 | 0.0199 to 0.0216 |
| Zn–Ag | 2 | 2.752 | 0.0002 | 0.0031 | 0.0114 | 2.739 to 2.766 | 0.0110 to 0.0118 |
| Zn–Au | 106 | 2.728 | 0.0036 | 0.0027 | 0.0110 | 2.645 to 2.897 | 0.0080 to 0.0179 |
| Ag–Ag | 1 | 2.987 | 0.0000 | 0.0030 | 0.0144 | 2.987 to 2.987 | 0.0144 to 0.0144 |
| Ag–Au | 25 | 2.935 | 0.0058 | 0.0025 | 0.0125 | 2.854 to 3.106 | 0.0094 to 0.0194 |
| Ag–Hg | 4 | 2.851 | 0.0023 | 0.0021 | 0.0091 | 2.800 to 2.902 | 0.0076 to 0.0105 |
| Tl–Ag | 2 | 2.942 | 0.0000 | 0.0023 | 0.0108 | 2.936 to 2.948 | 0.0106 to 0.0110 |
| Au–Au | 115 | 2.928 | 0.0070 | 0.0021 | 0.0116 | 2.839 to 3.242 | 0.0078 to 0.0252 |
| Hg–Au | 27 | 2.965 | 0.0050 | 0.0022 | 0.0128 | 2.855 to 3.070 | 0.0084 to 0.0171 |
| Tl–Au | 18 | 2.992 | 0.0072 | 0.0021 | 0.0126 | 2.883 to 3.135 | 0.0085 to 0.0186 |

#### Pair distribution

Every pair within 13.5 Å adds a Gaussian of variance σ² at its distance. With ρᵢⱼ(r) the pairs of two elements per Å and per atom, each counted from both of its atoms, ρ the atoms per Å³ and w an element's weight, G(r) = Σ wᵢ·wⱼ·ρᵢⱼ(r)/(⟨w⟩²·r) − 4πr·ρ. Here ρ = 1/16.691. For X-rays w is taken as the atomic number, and for neutrons it is the natural element's scattering length in pymatgen's table. At 300 K, in 1/Å²:

| r (Å) | X-rays | neutrons |
| --- | --- | --- |
| 1.20 | −0.90 | −0.90 |
| 1.30 | −0.98 | −0.98 |
| 1.40 | −1.05 | −1.05 |
| 1.50 | −1.13 | −1.13 |
| 1.60 | −1.20 | −1.20 |
| 1.70 | −1.28 | −1.28 |
| 1.80 | −1.36 | −1.36 |
| 1.90 | −1.43 | −1.43 |
| 2.00 | −1.51 | −1.51 |
| 2.10 | −1.58 | −1.58 |
| 2.20 | −1.66 | −1.66 |
| 2.30 | −1.73 | −1.73 |
| 2.40 | −1.77 | −1.76 |
| 2.50 | −1.49 | −1.33 |
| 2.60 | −0.12 | 0.57 |
| 2.70 | 2.52 | 3.54 |
| 2.80 | 6.81 | 6.92 |
| 2.90 | 9.41 | 8.64 |
| 3.00 | 5.88 | 5.41 |
| 3.10 | 1.31 | 1.25 |
| 3.20 | −1.02 | −1.00 |
| 3.30 | −1.95 | −1.93 |
| 3.40 | −2.34 | −2.33 |
| 3.50 | −2.48 | −2.48 |
| 3.60 | −2.40 | −2.42 |
| 3.70 | −2.17 | −2.17 |
| 3.80 | −1.90 | −1.84 |
| 3.90 | −1.40 | −1.32 |
| 4.00 | −0.44 | −0.50 |
| 4.10 | 0.26 | 0.05 |
| 4.20 | −0.19 | −0.42 |
| 4.30 | −1.25 | −1.43 |
| 4.40 | −1.84 | −2.03 |
| 4.50 | −1.91 | −2.14 |
| 4.60 | −1.76 | −1.87 |
| 4.70 | −1.04 | −0.78 |
| 4.80 | 0.85 | 1.56 |
| 4.90 | 3.90 | 4.66 |
| 5.00 | 6.20 | 6.41 |
| 5.10 | 5.41 | 5.09 |
| 5.20 | 2.43 | 1.93 |
| 5.30 | −0.12 | −0.65 |
| 5.40 | −1.42 | −1.84 |
| 5.50 | −2.00 | −2.07 |
| 5.60 | −1.81 | −1.49 |
| 5.70 | −0.69 | −0.28 |
| 5.80 | 0.39 | 0.55 |
| 5.90 | 0.29 | 0.16 |
| 6.00 | −0.63 | −0.80 |
| 6.10 | −1.41 | −1.43 |
| 6.20 | −1.77 | −1.66 |
| 6.30 | −1.32 | −1.19 |
| 6.40 | 0.38 | 0.44 |
| 6.50 | 2.05 | 1.98 |
| 6.60 | 1.59 | 1.47 |
| 6.70 | −0.63 | −0.67 |
| 6.80 | −2.38 | −2.35 |
| 6.90 | −2.66 | −2.61 |
| 7.00 | −2.08 | −2.04 |
| 7.10 | −1.44 | −1.41 |
| 7.20 | −0.82 | −0.82 |
| 7.30 | 0.04 | 0.07 |
| 7.40 | 1.09 | 1.26 |
| 7.50 | 2.43 | 2.83 |
| 7.60 | 4.48 | 4.87 |
| 7.70 | 5.84 | 5.87 |
| 7.80 | 4.23 | 3.90 |
| 7.90 | 0.39 | 0.04 |
| 8.00 | −2.59 | −2.77 |

#### Kinetic energies and isotopes

An atom's kinetic energy K is half of its share of every mode's energy, and its mean force constant is its mass times its mean square angular frequency. K exceeds the classical 3kT/2 by an amount that, when hot, goes as the force constant over the mass, so among one element's sites the stiffest draws the heavy isotopes most. Modes too soft to count elsewhere are given their classical energy here. For a nominal isotope one unit heavier than the element's mean mass m, whether or not it has one, ln β = (K/kT − 3/2)/(m + 1), to first order in the mass. For the first site below at 300 K that is (42.758/25.852 − 1.5)/(22.99 + 1) = 6.42×10⁻³. Between two phases at equilibrium the difference of their 1000 ln β is the vibrational part of the fractionation, per thousand. In the heaviest elements the nucleus's size matters more.

| Element | Atoms | Nearest neighbour (Å) | K at 20 K (meV) | K at 300 K | K at 600 K | Force constant (N/m) | 1000 ln β at 300 K | At 600 K |
| --- | --- | --- | --- | --- | --- | --- | --- | --- |
| Na | 1 | 2.847 | 21.475 | 42.758 | 79.578 | 74 | 6.42 | 1.63 |
| Na | 1 | 2.824 | 21.233 | 42.670 | 79.533 | 72 | 6.28 | 1.59 |
| Na | 1 | 2.843 | 21.269 | 42.677 | 79.536 | 73 | 6.29 | 1.60 |
| Na | 1 | 2.838 | 21.302 | 42.701 | 79.549 | 73 | 6.33 | 1.61 |
| Zn | 1 | 2.682 | 13.017 | 40.316 | 78.330 | 80 | 0.90 | 0.23 |
| Zn | 1 | 2.675 | 13.398 | 40.406 | 78.376 | 85 | 0.95 | 0.24 |
| Zn | 1 | 2.660 | 13.533 | 40.441 | 78.394 | 87 | 0.97 | 0.24 |
| Zn | 1 | 2.681 | 13.356 | 40.400 | 78.373 | 85 | 0.95 | 0.24 |
| Zn | 1 | 2.694 | 12.890 | 40.283 | 78.314 | 79 | 0.88 | 0.22 |
| Zn | 1 | 2.663 | 13.406 | 40.416 | 78.381 | 86 | 0.95 | 0.24 |
| Zn | 1 | 2.670 | 13.489 | 40.427 | 78.387 | 86 | 0.96 | 0.24 |
| Zn | 1 | 2.645 | 13.489 | 40.441 | 78.394 | 87 | 0.97 | 0.24 |
| Zn | 1 | 2.692 | 13.026 | 40.315 | 78.330 | 80 | 0.90 | 0.23 |
| Zn | 1 | 2.674 | 13.456 | 40.419 | 78.382 | 86 | 0.96 | 0.24 |
| Zn | 1 | 2.659 | 13.534 | 40.441 | 78.394 | 87 | 0.97 | 0.24 |
| Zn | 1 | 2.673 | 13.453 | 40.424 | 78.385 | 86 | 0.96 | 0.24 |
| Ag | 1 | 2.800 | 10.094 | 39.724 | 78.031 | 81 | 0.34 | 0.08 |
| Ag | 1 | 2.806 | 10.055 | 39.717 | 78.028 | 81 | 0.33 | 0.08 |
| Ag | 1 | 2.739 | 10.555 | 39.817 | 78.079 | 90 | 0.37 | 0.09 |
| Au | 1 | 2.706 | 7.164 | 39.281 | 77.809 | 79 | 0.10 | 0.02 |
| Au | 1 | 2.685 | 7.156 | 39.276 | 77.806 | 78 | 0.10 | 0.02 |
| Au | 1 | 2.673 | 8.224 | 39.438 | 77.887 | 104 | 0.13 | 0.03 |
| Au | 1 | 2.666 | 7.999 | 39.406 | 77.872 | 99 | 0.12 | 0.03 |
| Au | 1 | 2.674 | 7.765 | 39.364 | 77.850 | 92 | 0.11 | 0.03 |
| Au | 1 | 2.697 | 7.999 | 39.395 | 77.866 | 97 | 0.12 | 0.03 |
| Au | 1 | 2.704 | 7.317 | 39.303 | 77.820 | 82 | 0.10 | 0.03 |
| Au | 1 | 2.705 | 7.283 | 39.296 | 77.816 | 81 | 0.10 | 0.03 |
| Au | 1 | 2.678 | 8.202 | 39.438 | 77.888 | 104 | 0.13 | 0.03 |
| Au | 1 | 2.660 | 8.089 | 39.416 | 77.876 | 100 | 0.12 | 0.03 |
| Au | 1 | 2.692 | 7.738 | 39.357 | 77.847 | 91 | 0.11 | 0.03 |
| Au | 1 | 2.679 | 7.762 | 39.363 | 77.849 | 92 | 0.11 | 0.03 |
| Au | 1 | 2.728 | 7.277 | 39.292 | 77.814 | 81 | 0.10 | 0.03 |
| Au | 1 | 2.693 | 7.155 | 39.278 | 77.807 | 78 | 0.10 | 0.02 |
| Au | 1 | 2.679 | 8.079 | 39.416 | 77.876 | 100 | 0.12 | 0.03 |
| Au | 1 | 2.685 | 8.109 | 39.422 | 77.880 | 101 | 0.13 | 0.03 |
| Au | 1 | 2.685 | 7.744 | 39.358 | 77.847 | 91 | 0.11 | 0.03 |
| Au | 1 | 2.672 | 7.709 | 39.354 | 77.845 | 90 | 0.11 | 0.03 |
| Au | 1 | 2.706 | 7.340 | 39.302 | 77.819 | 82 | 0.10 | 0.03 |
| Au | 1 | 2.707 | 7.295 | 39.295 | 77.816 | 81 | 0.10 | 0.03 |
| Au | 1 | 2.645 | 8.178 | 39.440 | 77.888 | 104 | 0.13 | 0.03 |
| Au | 1 | 2.692 | 8.363 | 39.460 | 77.898 | 107 | 0.13 | 0.03 |
| Au | 1 | 2.824 | 7.476 | 39.322 | 77.829 | 85 | 0.11 | 0.03 |
| Au | 1 | 2.670 | 7.644 | 39.346 | 77.841 | 89 | 0.11 | 0.03 |
| Au | 1 | 2.710 | 7.209 | 39.284 | 77.810 | 79 | 0.10 | 0.02 |
| Au | 1 | 2.721 | 7.136 | 39.273 | 77.805 | 78 | 0.10 | 0.02 |
| Au | 1 | 2.674 | 8.096 | 39.420 | 77.879 | 101 | 0.13 | 0.03 |
| Au | 1 | 2.691 | 8.267 | 39.448 | 77.892 | 105 | 0.13 | 0.03 |
| Au | 1 | 2.675 | 7.979 | 39.397 | 77.867 | 97 | 0.12 | 0.03 |
| Au | 1 | 2.672 | 7.908 | 39.384 | 77.860 | 95 | 0.12 | 0.03 |
| Au | 1 | 2.719 | 7.203 | 39.285 | 77.810 | 80 | 0.10 | 0.02 |
| Au | 1 | 2.679 | 7.262 | 39.297 | 77.816 | 81 | 0.10 | 0.03 |
| Au | 1 | 2.690 | 8.338 | 39.459 | 77.898 | 107 | 0.13 | 0.03 |
| Au | 1 | 2.659 | 8.245 | 39.440 | 77.888 | 104 | 0.13 | 0.03 |
| Au | 1 | 2.692 | 7.843 | 39.373 | 77.855 | 93 | 0.12 | 0.03 |
| Au | 1 | 2.689 | 8.051 | 39.407 | 77.872 | 99 | 0.12 | 0.03 |
| Hg | 1 | 2.800 | 7.448 | 39.316 | 77.826 | 86 | 0.10 | 0.03 |
| Hg | 1 | 2.806 | 7.379 | 39.305 | 77.821 | 84 | 0.10 | 0.03 |
| Hg | 1 | 2.843 | 7.694 | 39.354 | 77.845 | 92 | 0.11 | 0.03 |
| Tl | 1 | 2.862 | 7.460 | 39.325 | 77.831 | 89 | 0.10 | 0.03 |
| Tl | 1 | 2.861 | 7.469 | 39.327 | 77.832 | 90 | 0.10 | 0.03 |

### Ordering F2-435

The phonons are the learned potential's, from a supercell of 2700 atoms and a mesh of 6×6×6 wave vectors. Distances are those of its static structure, with no thermal expansion.

#### Near contacts

Each row is a set of contacts that symmetry makes equal, in the first shell of its two elements. Two elements are listed if their shortest distance is within 1.25 times the larger of their nearest-neighbour distances. A shell ends at the widest gap in their distances that begins within 1.35 times the shortest. σ² is in Å². The last column is the share of the two atoms' separate motion at 300 K that their moving together removes.

| Pair | Length (Å) | In the primitive cell | σ² at 20 K | σ² at 100 K | σ² at 200 K | σ² at 300 K | σ² at 450 K | σ² at 600 K | Correlation |
| --- | --- | --- | --- | --- | --- | --- | --- | --- | --- |
| Na–Na | 2.867 | 1 | 0.0066 | 0.0079 | 0.0115 | 0.0159 | 0.0230 | 0.0302 | 39% |
| Na–Ag | 2.822 | 1 | 0.0043 | 0.0054 | 0.0081 | 0.0113 | 0.0164 | 0.0216 | 52% |
| Na–Ag | 2.884 | 1 | 0.0047 | 0.0060 | 0.0093 | 0.0132 | 0.0192 | 0.0253 | 45% |
| Na–Au | 2.869 | 1 | 0.0040 | 0.0051 | 0.0078 | 0.0110 | 0.0159 | 0.0210 | 47% |
| Na–Au | 2.876 | 1 | 0.0039 | 0.0054 | 0.0084 | 0.0118 | 0.0172 | 0.0227 | 47% |
| Na–Au | 2.877 | 1 | 0.0042 | 0.0054 | 0.0083 | 0.0117 | 0.0170 | 0.0224 | 48% |
| Na–Au | 2.880 | 1 | 0.0041 | 0.0053 | 0.0083 | 0.0116 | 0.0169 | 0.0223 | 47% |
| Na–Au | 2.881 | 1 | 0.0040 | 0.0053 | 0.0081 | 0.0114 | 0.0165 | 0.0218 | 47% |
| Na–Au | 2.890 | 1 | 0.0042 | 0.0054 | 0.0084 | 0.0119 | 0.0173 | 0.0228 | 45% |
| Na–Au | 2.891 | 1 | 0.0040 | 0.0052 | 0.0080 | 0.0113 | 0.0164 | 0.0216 | 44% |
| Na–Au | 2.893 | 1 | 0.0041 | 0.0053 | 0.0082 | 0.0116 | 0.0168 | 0.0222 | 45% |
| Na–Au | 2.896 | 1 | 0.0042 | 0.0054 | 0.0084 | 0.0119 | 0.0173 | 0.0228 | 46% |
| Na–Au | 2.899 | 1 | 0.0040 | 0.0053 | 0.0083 | 0.0117 | 0.0169 | 0.0223 | 43% |
| Na–Au | 2.902 | 1 | 0.0042 | 0.0055 | 0.0086 | 0.0122 | 0.0177 | 0.0234 | 46% |
| Na–Au | 2.903 | 1 | 0.0042 | 0.0056 | 0.0087 | 0.0123 | 0.0179 | 0.0236 | 47% |
| Na–Au | 2.913 | 1 | 0.0043 | 0.0059 | 0.0094 | 0.0133 | 0.0194 | 0.0256 | 45% |
| Na–Au | 2.922 | 1 | 0.0042 | 0.0056 | 0.0087 | 0.0123 | 0.0179 | 0.0236 | 41% |
| Na–Au | 2.925 | 1 | 0.0041 | 0.0057 | 0.0090 | 0.0127 | 0.0185 | 0.0244 | 41% |
| Na–Au | 2.938 | 1 | 0.0043 | 0.0059 | 0.0094 | 0.0133 | 0.0194 | 0.0256 | 45% |
| Na–Au | 2.942 | 1 | 0.0044 | 0.0060 | 0.0095 | 0.0135 | 0.0198 | 0.0261 | 41% |
| Na–Au | 2.959 | 1 | 0.0042 | 0.0059 | 0.0093 | 0.0132 | 0.0192 | 0.0254 | 39% |
| Na–Au | 2.960 | 1 | 0.0043 | 0.0060 | 0.0095 | 0.0135 | 0.0197 | 0.0260 | 43% |
| Na–Au | 2.960 | 1 | 0.0044 | 0.0060 | 0.0095 | 0.0135 | 0.0197 | 0.0260 | 39% |
| Na–Au | 2.974 | 1 | 0.0045 | 0.0062 | 0.0100 | 0.0142 | 0.0207 | 0.0274 | 43% |
| Na–Au | 2.979 | 1 | 0.0042 | 0.0058 | 0.0093 | 0.0131 | 0.0191 | 0.0253 | 36% |
| Na–Au | 2.988 | 1 | 0.0046 | 0.0062 | 0.0100 | 0.0142 | 0.0207 | 0.0273 | 37% |
| Na–Au | 2.999 | 1 | 0.0043 | 0.0062 | 0.0100 | 0.0142 | 0.0208 | 0.0275 | 32% |
| Na–Au | 3.007 | 1 | 0.0044 | 0.0064 | 0.0104 | 0.0148 | 0.0217 | 0.0287 | 37% |
| Na–Au | 3.008 | 1 | 0.0044 | 0.0062 | 0.0100 | 0.0143 | 0.0209 | 0.0276 | 34% |
| Na–Au | 3.008 | 1 | 0.0044 | 0.0064 | 0.0104 | 0.0148 | 0.0217 | 0.0287 | 37% |
| Na–Au | 3.027 | 1 | 0.0047 | 0.0067 | 0.0109 | 0.0156 | 0.0228 | 0.0302 | 39% |
| Na–Au | 3.063 | 1 | 0.0046 | 0.0068 | 0.0110 | 0.0158 | 0.0231 | 0.0306 | 32% |
| Na–Au | 3.067 | 1 | 0.0048 | 0.0072 | 0.0119 | 0.0171 | 0.0251 | 0.0332 | 34% |
| Na–Au | 3.082 | 1 | 0.0047 | 0.0070 | 0.0114 | 0.0164 | 0.0240 | 0.0318 | 30% |
| Na–Au | 3.082 | 1 | 0.0047 | 0.0071 | 0.0118 | 0.0169 | 0.0248 | 0.0328 | 30% |
| Na–Au | 3.090 | 1 | 0.0046 | 0.0069 | 0.0113 | 0.0161 | 0.0237 | 0.0313 | 31% |
| Na–Au | 3.094 | 1 | 0.0047 | 0.0071 | 0.0118 | 0.0169 | 0.0249 | 0.0329 | 31% |
| Na–Au | 3.116 | 1 | 0.0048 | 0.0073 | 0.0120 | 0.0173 | 0.0254 | 0.0336 | 29% |
| Na–Au | 3.178 | 1 | 0.0050 | 0.0078 | 0.0131 | 0.0189 | 0.0279 | 0.0369 | 23% |
| Na–Hg | 2.872 | 1 | 0.0039 | 0.0049 | 0.0074 | 0.0103 | 0.0150 | 0.0197 | 53% |
| Na–Hg | 2.879 | 1 | 0.0039 | 0.0050 | 0.0075 | 0.0105 | 0.0153 | 0.0201 | 52% |
| Na–Hg | 2.893 | 1 | 0.0038 | 0.0050 | 0.0076 | 0.0106 | 0.0153 | 0.0202 | 47% |
| Na–Hg | 2.908 | 1 | 0.0039 | 0.0051 | 0.0078 | 0.0110 | 0.0159 | 0.0210 | 47% |
| Na–Hg | 2.919 | 1 | 0.0040 | 0.0053 | 0.0081 | 0.0114 | 0.0166 | 0.0218 | 47% |
| Na–Hg | 2.948 | 1 | 0.0044 | 0.0057 | 0.0089 | 0.0126 | 0.0184 | 0.0243 | 46% |
| Na–Tl | 2.860 | 1 | 0.0036 | 0.0045 | 0.0066 | 0.0091 | 0.0131 | 0.0173 | 58% |
| Na–Tl | 2.967 | 1 | 0.0039 | 0.0051 | 0.0078 | 0.0110 | 0.0159 | 0.0210 | 47% |
| Zn–Zn | 2.812 | 1 | 0.0038 | 0.0057 | 0.0096 | 0.0139 | 0.0206 | 0.0273 | 42% |
| Zn–Zn | 2.848 | 1 | 0.0037 | 0.0056 | 0.0096 | 0.0138 | 0.0204 | 0.0271 | 32% |
| Zn–Zn | 2.887 | 1 | 0.0037 | 0.0057 | 0.0097 | 0.0140 | 0.0207 | 0.0274 | 29% |
| Zn–Zn | 2.892 | 1 | 0.0038 | 0.0059 | 0.0101 | 0.0147 | 0.0217 | 0.0288 | 28% |
| Zn–Zn | 2.893 | 1 | 0.0041 | 0.0064 | 0.0111 | 0.0162 | 0.0239 | 0.0318 | 33% |
| Zn–Zn | 2.906 | 1 | 0.0038 | 0.0061 | 0.0104 | 0.0152 | 0.0224 | 0.0297 | 26% |
| Zn–Zn | 2.908 | 1 | 0.0039 | 0.0061 | 0.0106 | 0.0154 | 0.0227 | 0.0301 | 28% |
| Zn–Zn | 2.928 | 1 | 0.0040 | 0.0063 | 0.0109 | 0.0158 | 0.0234 | 0.0310 | 26% |
| Zn–Zn | 2.936 | 1 | 0.0038 | 0.0061 | 0.0104 | 0.0152 | 0.0224 | 0.0297 | 25% |
| Zn–Zn | 2.937 | 1 | 0.0038 | 0.0060 | 0.0103 | 0.0150 | 0.0221 | 0.0294 | 25% |
| Zn–Zn | 2.971 | 1 | 0.0039 | 0.0062 | 0.0107 | 0.0156 | 0.0231 | 0.0306 | 25% |
| Zn–Zn | 2.988 | 1 | 0.0041 | 0.0067 | 0.0116 | 0.0169 | 0.0250 | 0.0332 | 24% |
| Zn–Zn | 3.216 | 1 | 0.0043 | 0.0076 | 0.0135 | 0.0198 | 0.0294 | 0.0390 | 13% |
| Zn–Zn | 3.246 | 1 | 0.0046 | 0.0082 | 0.0148 | 0.0216 | 0.0321 | 0.0427 | 13% |
| Zn–Zn | 3.248 | 1 | 0.0046 | 0.0083 | 0.0149 | 0.0219 | 0.0325 | 0.0432 | 14% |
| Zn–Zn | 3.278 | 1 | 0.0044 | 0.0078 | 0.0139 | 0.0203 | 0.0301 | 0.0400 | 12% |
| Zn–Zn | 3.326 | 1 | 0.0043 | 0.0075 | 0.0132 | 0.0193 | 0.0287 | 0.0380 | 15% |
| Zn–Ag | 2.850 | 1 | 0.0038 | 0.0064 | 0.0115 | 0.0168 | 0.0250 | 0.0332 | 38% |
| Zn–Au | 2.653 | 1 | 0.0024 | 0.0034 | 0.0057 | 0.0082 | 0.0121 | 0.0160 | 58% |
| Zn–Au | 2.654 | 1 | 0.0024 | 0.0034 | 0.0057 | 0.0082 | 0.0121 | 0.0161 | 58% |
| Zn–Au | 2.654 | 1 | 0.0023 | 0.0034 | 0.0056 | 0.0081 | 0.0119 | 0.0158 | 59% |
| Zn–Au | 2.656 | 1 | 0.0024 | 0.0035 | 0.0058 | 0.0084 | 0.0124 | 0.0164 | 59% |
| Zn–Au | 2.662 | 1 | 0.0024 | 0.0036 | 0.0060 | 0.0087 | 0.0128 | 0.0169 | 57% |
| Zn–Au | 2.664 | 1 | 0.0024 | 0.0036 | 0.0060 | 0.0087 | 0.0128 | 0.0170 | 57% |
| Zn–Au | 2.672 | 1 | 0.0024 | 0.0036 | 0.0060 | 0.0087 | 0.0129 | 0.0170 | 56% |
| Zn–Au | 2.674 | 1 | 0.0025 | 0.0038 | 0.0064 | 0.0092 | 0.0136 | 0.0181 | 57% |
| Zn–Au | 2.674 | 1 | 0.0025 | 0.0037 | 0.0063 | 0.0092 | 0.0135 | 0.0179 | 54% |
| Zn–Au | 2.676 | 1 | 0.0025 | 0.0037 | 0.0062 | 0.0090 | 0.0132 | 0.0175 | 55% |
| Zn–Au | 2.677 | 1 | 0.0025 | 0.0037 | 0.0063 | 0.0091 | 0.0134 | 0.0177 | 57% |
| Zn–Au | 2.677 | 1 | 0.0025 | 0.0037 | 0.0064 | 0.0092 | 0.0136 | 0.0180 | 55% |
| Zn–Au | 2.677 | 1 | 0.0025 | 0.0036 | 0.0062 | 0.0089 | 0.0131 | 0.0174 | 53% |
| Zn–Au | 2.678 | 1 | 0.0025 | 0.0036 | 0.0061 | 0.0089 | 0.0131 | 0.0173 | 55% |
| Zn–Au | 2.678 | 1 | 0.0025 | 0.0038 | 0.0065 | 0.0095 | 0.0140 | 0.0186 | 56% |
| Zn–Au | 2.678 | 1 | 0.0025 | 0.0038 | 0.0064 | 0.0093 | 0.0137 | 0.0181 | 56% |
| Zn–Au | 2.679 | 1 | 0.0025 | 0.0038 | 0.0065 | 0.0095 | 0.0140 | 0.0185 | 59% |
| Zn–Au | 2.680 | 1 | 0.0025 | 0.0037 | 0.0063 | 0.0092 | 0.0136 | 0.0180 | 55% |
| Zn–Au | 2.681 | 1 | 0.0025 | 0.0037 | 0.0064 | 0.0092 | 0.0136 | 0.0181 | 56% |
| Zn–Au | 2.682 | 1 | 0.0026 | 0.0039 | 0.0068 | 0.0098 | 0.0145 | 0.0192 | 56% |
| Zn–Au | 2.683 | 1 | 0.0025 | 0.0037 | 0.0063 | 0.0092 | 0.0135 | 0.0179 | 57% |
| Zn–Au | 2.684 | 1 | 0.0025 | 0.0037 | 0.0062 | 0.0090 | 0.0133 | 0.0176 | 54% |
| Zn–Au | 2.691 | 1 | 0.0025 | 0.0038 | 0.0065 | 0.0094 | 0.0139 | 0.0184 | 56% |
| Zn–Au | 2.692 | 1 | 0.0025 | 0.0039 | 0.0066 | 0.0096 | 0.0141 | 0.0187 | 54% |
| Zn–Au | 2.693 | 1 | 0.0026 | 0.0041 | 0.0070 | 0.0102 | 0.0151 | 0.0201 | 54% |
| Zn–Au | 2.693 | 1 | 0.0026 | 0.0039 | 0.0068 | 0.0098 | 0.0145 | 0.0192 | 53% |
| Zn–Au | 2.694 | 1 | 0.0025 | 0.0038 | 0.0065 | 0.0095 | 0.0140 | 0.0186 | 53% |
| Zn–Au | 2.694 | 1 | 0.0026 | 0.0039 | 0.0067 | 0.0098 | 0.0144 | 0.0191 | 53% |
| Zn–Au | 2.695 | 1 | 0.0026 | 0.0040 | 0.0069 | 0.0101 | 0.0149 | 0.0197 | 51% |
| Zn–Au | 2.696 | 1 | 0.0026 | 0.0040 | 0.0068 | 0.0099 | 0.0147 | 0.0195 | 55% |
| Zn–Au | 2.697 | 1 | 0.0025 | 0.0039 | 0.0067 | 0.0097 | 0.0144 | 0.0191 | 54% |
| Zn–Au | 2.698 | 1 | 0.0026 | 0.0039 | 0.0068 | 0.0098 | 0.0145 | 0.0192 | 51% |
| Zn–Au | 2.701 | 1 | 0.0026 | 0.0039 | 0.0067 | 0.0098 | 0.0145 | 0.0192 | 51% |
| Zn–Au | 2.703 | 1 | 0.0027 | 0.0041 | 0.0071 | 0.0103 | 0.0152 | 0.0202 | 52% |
| Zn–Au | 2.706 | 1 | 0.0026 | 0.0041 | 0.0071 | 0.0103 | 0.0152 | 0.0202 | 51% |
| Zn–Au | 2.708 | 1 | 0.0027 | 0.0043 | 0.0074 | 0.0108 | 0.0160 | 0.0212 | 52% |
| Zn–Au | 2.709 | 1 | 0.0026 | 0.0041 | 0.0071 | 0.0103 | 0.0153 | 0.0202 | 52% |
| Zn–Au | 2.709 | 1 | 0.0026 | 0.0040 | 0.0069 | 0.0100 | 0.0148 | 0.0196 | 51% |
| Zn–Au | 2.709 | 1 | 0.0026 | 0.0041 | 0.0070 | 0.0102 | 0.0150 | 0.0199 | 51% |
| Zn–Au | 2.711 | 1 | 0.0027 | 0.0041 | 0.0070 | 0.0102 | 0.0151 | 0.0201 | 53% |
| Zn–Au | 2.711 | 1 | 0.0026 | 0.0041 | 0.0070 | 0.0102 | 0.0151 | 0.0200 | 50% |
| Zn–Au | 2.712 | 1 | 0.0026 | 0.0041 | 0.0071 | 0.0103 | 0.0153 | 0.0203 | 52% |
| Zn–Au | 2.713 | 1 | 0.0026 | 0.0040 | 0.0069 | 0.0100 | 0.0148 | 0.0196 | 49% |
| Zn–Au | 2.713 | 1 | 0.0027 | 0.0041 | 0.0070 | 0.0101 | 0.0150 | 0.0199 | 50% |
| Zn–Au | 2.716 | 1 | 0.0026 | 0.0040 | 0.0069 | 0.0101 | 0.0149 | 0.0198 | 48% |
| Zn–Au | 2.716 | 1 | 0.0027 | 0.0042 | 0.0073 | 0.0106 | 0.0157 | 0.0209 | 50% |
| Zn–Au | 2.716 | 1 | 0.0026 | 0.0041 | 0.0071 | 0.0103 | 0.0152 | 0.0202 | 51% |
| Zn–Au | 2.716 | 1 | 0.0027 | 0.0042 | 0.0073 | 0.0106 | 0.0157 | 0.0208 | 49% |
| Zn–Au | 2.719 | 1 | 0.0026 | 0.0041 | 0.0071 | 0.0104 | 0.0153 | 0.0204 | 50% |
| Zn–Au | 2.720 | 1 | 0.0027 | 0.0044 | 0.0077 | 0.0112 | 0.0165 | 0.0219 | 52% |
| Zn–Au | 2.720 | 1 | 0.0027 | 0.0043 | 0.0074 | 0.0108 | 0.0160 | 0.0212 | 50% |
| Zn–Au | 2.721 | 1 | 0.0027 | 0.0042 | 0.0074 | 0.0107 | 0.0158 | 0.0210 | 50% |
| Zn–Au | 2.722 | 1 | 0.0027 | 0.0043 | 0.0074 | 0.0108 | 0.0160 | 0.0212 | 51% |
| Zn–Au | 2.723 | 1 | 0.0027 | 0.0043 | 0.0076 | 0.0110 | 0.0163 | 0.0216 | 49% |
| Zn–Au | 2.723 | 1 | 0.0028 | 0.0045 | 0.0078 | 0.0114 | 0.0169 | 0.0225 | 50% |
| Zn–Au | 2.726 | 1 | 0.0027 | 0.0042 | 0.0073 | 0.0107 | 0.0158 | 0.0209 | 49% |
| Zn–Au | 2.726 | 1 | 0.0027 | 0.0043 | 0.0075 | 0.0110 | 0.0162 | 0.0215 | 46% |
| Zn–Au | 2.726 | 1 | 0.0028 | 0.0044 | 0.0077 | 0.0112 | 0.0166 | 0.0220 | 51% |
| Zn–Au | 2.727 | 1 | 0.0028 | 0.0045 | 0.0079 | 0.0115 | 0.0171 | 0.0227 | 48% |
| Zn–Au | 2.727 | 1 | 0.0027 | 0.0044 | 0.0076 | 0.0111 | 0.0164 | 0.0217 | 50% |
| Zn–Au | 2.729 | 1 | 0.0028 | 0.0044 | 0.0077 | 0.0112 | 0.0166 | 0.0220 | 54% |
| Zn–Au | 2.729 | 1 | 0.0028 | 0.0044 | 0.0076 | 0.0111 | 0.0164 | 0.0217 | 48% |
| Zn–Au | 2.730 | 1 | 0.0027 | 0.0043 | 0.0075 | 0.0110 | 0.0162 | 0.0215 | 48% |
| Zn–Au | 2.739 | 1 | 0.0028 | 0.0046 | 0.0080 | 0.0116 | 0.0172 | 0.0229 | 49% |
| Zn–Au | 2.739 | 1 | 0.0027 | 0.0043 | 0.0075 | 0.0110 | 0.0163 | 0.0216 | 47% |
| Zn–Au | 2.740 | 1 | 0.0028 | 0.0045 | 0.0080 | 0.0116 | 0.0172 | 0.0228 | 49% |
| Zn–Au | 2.740 | 1 | 0.0028 | 0.0048 | 0.0085 | 0.0124 | 0.0184 | 0.0244 | 39% |
| Zn–Au | 2.742 | 1 | 0.0028 | 0.0045 | 0.0079 | 0.0115 | 0.0170 | 0.0225 | 48% |
| Zn–Au | 2.743 | 1 | 0.0028 | 0.0045 | 0.0079 | 0.0115 | 0.0170 | 0.0225 | 46% |
| Zn–Au | 2.744 | 1 | 0.0028 | 0.0046 | 0.0080 | 0.0117 | 0.0173 | 0.0230 | 47% |
| Zn–Au | 2.746 | 1 | 0.0029 | 0.0047 | 0.0083 | 0.0122 | 0.0180 | 0.0239 | 45% |
| Zn–Au | 2.747 | 1 | 0.0028 | 0.0045 | 0.0080 | 0.0116 | 0.0172 | 0.0228 | 44% |
| Zn–Au | 2.747 | 1 | 0.0030 | 0.0049 | 0.0087 | 0.0127 | 0.0188 | 0.0249 | 46% |
| Zn–Au | 2.748 | 1 | 0.0029 | 0.0048 | 0.0084 | 0.0122 | 0.0181 | 0.0241 | 47% |
| Zn–Au | 2.749 | 1 | 0.0029 | 0.0047 | 0.0082 | 0.0120 | 0.0177 | 0.0235 | 49% |
| Zn–Au | 2.750 | 1 | 0.0029 | 0.0047 | 0.0082 | 0.0120 | 0.0178 | 0.0236 | 50% |
| Zn–Au | 2.753 | 1 | 0.0028 | 0.0047 | 0.0083 | 0.0121 | 0.0179 | 0.0238 | 44% |
| Zn–Au | 2.757 | 1 | 0.0029 | 0.0048 | 0.0085 | 0.0125 | 0.0185 | 0.0246 | 45% |
| Zn–Au | 2.759 | 1 | 0.0029 | 0.0049 | 0.0086 | 0.0126 | 0.0186 | 0.0248 | 44% |
| Zn–Au | 2.763 | 1 | 0.0030 | 0.0053 | 0.0095 | 0.0140 | 0.0207 | 0.0275 | 45% |
| Zn–Au | 2.763 | 1 | 0.0029 | 0.0049 | 0.0087 | 0.0126 | 0.0187 | 0.0249 | 44% |
| Zn–Au | 2.764 | 1 | 0.0029 | 0.0048 | 0.0084 | 0.0123 | 0.0182 | 0.0242 | 43% |
| Zn–Au | 2.769 | 1 | 0.0030 | 0.0048 | 0.0085 | 0.0124 | 0.0183 | 0.0243 | 44% |
| Zn–Au | 2.771 | 1 | 0.0030 | 0.0052 | 0.0092 | 0.0135 | 0.0200 | 0.0266 | 50% |
| Zn–Au | 2.771 | 1 | 0.0029 | 0.0049 | 0.0088 | 0.0128 | 0.0190 | 0.0252 | 43% |
| Zn–Au | 2.777 | 1 | 0.0029 | 0.0048 | 0.0085 | 0.0124 | 0.0184 | 0.0244 | 40% |
| Zn–Au | 2.782 | 1 | 0.0030 | 0.0052 | 0.0093 | 0.0136 | 0.0201 | 0.0267 | 41% |
| Zn–Au | 2.783 | 1 | 0.0031 | 0.0053 | 0.0095 | 0.0140 | 0.0207 | 0.0275 | 40% |
| Zn–Au | 2.788 | 1 | 0.0030 | 0.0052 | 0.0092 | 0.0135 | 0.0200 | 0.0265 | 42% |
| Zn–Au | 2.805 | 1 | 0.0032 | 0.0056 | 0.0100 | 0.0147 | 0.0219 | 0.0291 | 39% |
| Zn–Au | 2.805 | 1 | 0.0031 | 0.0056 | 0.0100 | 0.0147 | 0.0218 | 0.0289 | 36% |
| Zn–Au | 2.805 | 1 | 0.0031 | 0.0055 | 0.0099 | 0.0144 | 0.0214 | 0.0285 | 37% |
| Zn–Au | 2.812 | 1 | 0.0033 | 0.0059 | 0.0107 | 0.0157 | 0.0233 | 0.0309 | 32% |
| Zn–Au | 2.816 | 1 | 0.0030 | 0.0054 | 0.0096 | 0.0141 | 0.0210 | 0.0279 | 31% |
| Zn–Au | 2.825 | 1 | 0.0030 | 0.0054 | 0.0096 | 0.0141 | 0.0210 | 0.0278 | 30% |
| Zn–Au | 2.839 | 1 | 0.0035 | 0.0065 | 0.0119 | 0.0175 | 0.0260 | 0.0345 | 35% |
| Zn–Au | 2.858 | 1 | 0.0034 | 0.0065 | 0.0119 | 0.0175 | 0.0261 | 0.0347 | 26% |
| Zn–Au | 2.862 | 1 | 0.0032 | 0.0059 | 0.0106 | 0.0156 | 0.0232 | 0.0308 | 28% |
| Zn–Au | 2.868 | 1 | 0.0032 | 0.0060 | 0.0109 | 0.0160 | 0.0237 | 0.0315 | 25% |
| Zn–Au | 2.869 | 1 | 0.0033 | 0.0063 | 0.0115 | 0.0170 | 0.0253 | 0.0336 | 22% |
| Zn–Au | 2.894 | 1 | 0.0038 | 0.0077 | 0.0142 | 0.0209 | 0.0311 | 0.0414 | 17% |
| Zn–Au | 2.895 | 1 | 0.0033 | 0.0063 | 0.0114 | 0.0167 | 0.0249 | 0.0330 | 21% |
| Zn–Au | 2.914 | 1 | 0.0033 | 0.0064 | 0.0116 | 0.0171 | 0.0255 | 0.0339 | 21% |
| Zn–Au | 2.932 | 1 | 0.0034 | 0.0068 | 0.0125 | 0.0185 | 0.0275 | 0.0365 | 19% |
| Zn–Au | 2.933 | 1 | 0.0039 | 0.0084 | 0.0156 | 0.0231 | 0.0345 | 0.0458 | 12% |
| Zn–Au | 2.941 | 1 | 0.0038 | 0.0080 | 0.0148 | 0.0218 | 0.0325 | 0.0432 | 18% |
| Zn–Au | 2.958 | 1 | 0.0035 | 0.0070 | 0.0129 | 0.0190 | 0.0283 | 0.0377 | 16% |
| Zn–Au | 3.230 | 1 | 0.0042 | 0.0097 | 0.0181 | 0.0269 | 0.0401 | 0.0534 | −2% |
| Tl–Zn | 2.982 | 1 | 0.0030 | 0.0051 | 0.0090 | 0.0132 | 0.0195 | 0.0259 | 43% |
| Ag–Au | 2.832 | 1 | 0.0022 | 0.0035 | 0.0062 | 0.0090 | 0.0134 | 0.0177 | 57% |
| Ag–Au | 2.845 | 1 | 0.0022 | 0.0037 | 0.0065 | 0.0096 | 0.0142 | 0.0188 | 56% |
| Ag–Au | 2.845 | 1 | 0.0022 | 0.0036 | 0.0063 | 0.0093 | 0.0138 | 0.0183 | 56% |
| Ag–Au | 2.858 | 1 | 0.0022 | 0.0038 | 0.0067 | 0.0098 | 0.0145 | 0.0193 | 53% |
| Ag–Au | 2.860 | 1 | 0.0023 | 0.0039 | 0.0069 | 0.0101 | 0.0150 | 0.0199 | 54% |
| Ag–Au | 2.872 | 1 | 0.0023 | 0.0039 | 0.0070 | 0.0103 | 0.0153 | 0.0203 | 53% |
| Ag–Au | 2.878 | 1 | 0.0023 | 0.0041 | 0.0074 | 0.0108 | 0.0161 | 0.0214 | 52% |
| Ag–Au | 2.890 | 1 | 0.0024 | 0.0043 | 0.0078 | 0.0115 | 0.0171 | 0.0228 | 52% |
| Ag–Au | 2.901 | 1 | 0.0024 | 0.0043 | 0.0078 | 0.0115 | 0.0171 | 0.0228 | 47% |
| Ag–Au | 2.912 | 1 | 0.0024 | 0.0044 | 0.0080 | 0.0117 | 0.0174 | 0.0232 | 47% |
| Ag–Au | 2.918 | 1 | 0.0025 | 0.0047 | 0.0085 | 0.0125 | 0.0186 | 0.0248 | 49% |
| Ag–Au | 2.926 | 1 | 0.0027 | 0.0051 | 0.0093 | 0.0137 | 0.0204 | 0.0271 | 48% |
| Ag–Au | 2.942 | 1 | 0.0025 | 0.0046 | 0.0085 | 0.0125 | 0.0185 | 0.0246 | 39% |
| Ag–Au | 2.987 | 1 | 0.0027 | 0.0055 | 0.0101 | 0.0149 | 0.0222 | 0.0295 | 33% |
| Ag–Au | 2.993 | 1 | 0.0028 | 0.0057 | 0.0105 | 0.0155 | 0.0231 | 0.0307 | 38% |
| Ag–Au | 3.007 | 1 | 0.0028 | 0.0061 | 0.0113 | 0.0167 | 0.0249 | 0.0331 | 30% |
| Ag–Au | 3.008 | 1 | 0.0029 | 0.0062 | 0.0115 | 0.0170 | 0.0253 | 0.0337 | 35% |
| Ag–Au | 3.014 | 1 | 0.0028 | 0.0058 | 0.0108 | 0.0159 | 0.0237 | 0.0315 | 31% |
| Ag–Au | 3.018 | 1 | 0.0029 | 0.0060 | 0.0111 | 0.0164 | 0.0244 | 0.0325 | 28% |
| Ag–Au | 3.022 | 1 | 0.0029 | 0.0060 | 0.0112 | 0.0165 | 0.0246 | 0.0327 | 32% |
| Ag–Au | 3.045 | 1 | 0.0031 | 0.0067 | 0.0125 | 0.0185 | 0.0276 | 0.0368 | 30% |
| Ag–Au | 3.052 | 1 | 0.0031 | 0.0066 | 0.0125 | 0.0185 | 0.0275 | 0.0366 | 23% |
| Ag–Au | 3.074 | 1 | 0.0031 | 0.0070 | 0.0131 | 0.0194 | 0.0289 | 0.0385 | 20% |
| Ag–Au | 3.141 | 1 | 0.0034 | 0.0080 | 0.0152 | 0.0226 | 0.0338 | 0.0450 | 10% |
| Ag–Au | 3.148 | 1 | 0.0035 | 0.0083 | 0.0158 | 0.0235 | 0.0350 | 0.0466 | 14% |
| Ag–Au | 3.152 | 1 | 0.0035 | 0.0084 | 0.0159 | 0.0236 | 0.0352 | 0.0468 | 11% |
| Ag–Hg | 2.832 | 1 | 0.0021 | 0.0034 | 0.0060 | 0.0087 | 0.0129 | 0.0171 | 61% |
| Ag–Hg | 2.886 | 1 | 0.0023 | 0.0039 | 0.0069 | 0.0101 | 0.0150 | 0.0199 | 52% |
| Ag–Hg | 2.903 | 1 | 0.0023 | 0.0039 | 0.0071 | 0.0104 | 0.0154 | 0.0205 | 48% |
| Tl–Ag | 2.851 | 1 | 0.0021 | 0.0034 | 0.0059 | 0.0086 | 0.0128 | 0.0170 | 63% |
| Tl–Ag | 2.862 | 1 | 0.0021 | 0.0034 | 0.0060 | 0.0087 | 0.0129 | 0.0171 | 56% |
| Tl–Ag | 2.883 | 1 | 0.0021 | 0.0036 | 0.0063 | 0.0092 | 0.0137 | 0.0182 | 55% |
| Tl–Ag | 2.903 | 1 | 0.0022 | 0.0038 | 0.0069 | 0.0101 | 0.0150 | 0.0199 | 49% |
| Au–Au | 2.778 | 1 | 0.0015 | 0.0024 | 0.0043 | 0.0063 | 0.0093 | 0.0123 | 65% |
| Au–Au | 2.796 | 1 | 0.0016 | 0.0027 | 0.0047 | 0.0069 | 0.0103 | 0.0136 | 63% |
| Au–Au | 2.801 | 1 | 0.0016 | 0.0026 | 0.0046 | 0.0067 | 0.0100 | 0.0133 | 65% |
| Au–Au | 2.803 | 1 | 0.0015 | 0.0026 | 0.0046 | 0.0067 | 0.0100 | 0.0133 | 60% |
| Au–Au | 2.804 | 1 | 0.0016 | 0.0026 | 0.0047 | 0.0068 | 0.0102 | 0.0135 | 62% |
| Au–Au | 2.815 | 1 | 0.0016 | 0.0027 | 0.0048 | 0.0071 | 0.0105 | 0.0139 | 63% |
| Au–Au | 2.818 | 1 | 0.0017 | 0.0028 | 0.0050 | 0.0073 | 0.0109 | 0.0145 | 61% |
| Au–Au | 2.818 | 1 | 0.0016 | 0.0028 | 0.0049 | 0.0072 | 0.0107 | 0.0142 | 66% |
| Au–Au | 2.823 | 1 | 0.0017 | 0.0029 | 0.0053 | 0.0078 | 0.0115 | 0.0153 | 55% |
| Au–Au | 2.827 | 1 | 0.0017 | 0.0030 | 0.0053 | 0.0078 | 0.0116 | 0.0155 | 66% |
| Au–Au | 2.829 | 1 | 0.0017 | 0.0029 | 0.0053 | 0.0077 | 0.0115 | 0.0152 | 58% |
| Au–Au | 2.830 | 1 | 0.0017 | 0.0029 | 0.0052 | 0.0076 | 0.0113 | 0.0151 | 59% |
| Au–Au | 2.841 | 1 | 0.0017 | 0.0030 | 0.0055 | 0.0080 | 0.0119 | 0.0158 | 55% |
| Au–Au | 2.846 | 1 | 0.0018 | 0.0033 | 0.0061 | 0.0090 | 0.0134 | 0.0178 | 54% |
| Au–Au | 2.847 | 1 | 0.0017 | 0.0031 | 0.0056 | 0.0082 | 0.0122 | 0.0162 | 60% |
| Au–Au | 2.852 | 1 | 0.0018 | 0.0031 | 0.0057 | 0.0083 | 0.0124 | 0.0165 | 59% |
| Au–Au | 2.855 | 1 | 0.0018 | 0.0032 | 0.0059 | 0.0086 | 0.0128 | 0.0170 | 57% |
| Au–Au | 2.855 | 1 | 0.0018 | 0.0032 | 0.0058 | 0.0085 | 0.0127 | 0.0168 | 53% |
| Au–Au | 2.860 | 1 | 0.0019 | 0.0035 | 0.0064 | 0.0095 | 0.0141 | 0.0187 | 55% |
| Au–Au | 2.861 | 1 | 0.0018 | 0.0032 | 0.0059 | 0.0086 | 0.0128 | 0.0170 | 47% |
| Au–Au | 2.862 | 1 | 0.0018 | 0.0032 | 0.0058 | 0.0086 | 0.0128 | 0.0170 | 55% |
| Au–Au | 2.865 | 1 | 0.0018 | 0.0033 | 0.0059 | 0.0087 | 0.0130 | 0.0172 | 53% |
| Au–Au | 2.867 | 1 | 0.0018 | 0.0033 | 0.0060 | 0.0089 | 0.0132 | 0.0176 | 52% |
| Au–Au | 2.867 | 1 | 0.0019 | 0.0035 | 0.0065 | 0.0095 | 0.0142 | 0.0189 | 50% |
| Au–Au | 2.870 | 1 | 0.0018 | 0.0032 | 0.0059 | 0.0087 | 0.0129 | 0.0172 | 55% |
| Au–Au | 2.870 | 1 | 0.0018 | 0.0032 | 0.0057 | 0.0084 | 0.0125 | 0.0166 | 54% |
| Au–Au | 2.870 | 1 | 0.0018 | 0.0033 | 0.0061 | 0.0090 | 0.0134 | 0.0178 | 53% |
| Au–Au | 2.871 | 1 | 0.0018 | 0.0035 | 0.0063 | 0.0093 | 0.0138 | 0.0184 | 55% |
| Au–Au | 2.873 | 1 | 0.0018 | 0.0033 | 0.0061 | 0.0090 | 0.0134 | 0.0178 | 53% |
| Au–Au | 2.875 | 1 | 0.0018 | 0.0034 | 0.0062 | 0.0091 | 0.0135 | 0.0179 | 51% |
| Au–Au | 2.875 | 1 | 0.0018 | 0.0034 | 0.0061 | 0.0090 | 0.0134 | 0.0178 | 53% |
| Au–Au | 2.875 | 1 | 0.0018 | 0.0035 | 0.0063 | 0.0094 | 0.0139 | 0.0185 | 55% |
| Au–Au | 2.878 | 1 | 0.0019 | 0.0037 | 0.0068 | 0.0100 | 0.0149 | 0.0198 | 49% |
| Au–Au | 2.878 | 1 | 0.0018 | 0.0035 | 0.0064 | 0.0094 | 0.0139 | 0.0185 | 55% |
| Au–Au | 2.879 | 1 | 0.0019 | 0.0035 | 0.0063 | 0.0093 | 0.0139 | 0.0184 | 50% |
| Au–Au | 2.879 | 1 | 0.0018 | 0.0034 | 0.0062 | 0.0092 | 0.0137 | 0.0182 | 48% |
| Au–Au | 2.881 | 1 | 0.0019 | 0.0037 | 0.0068 | 0.0100 | 0.0148 | 0.0197 | 51% |
| Au–Au | 2.881 | 1 | 0.0019 | 0.0036 | 0.0065 | 0.0096 | 0.0143 | 0.0190 | 49% |
| Au–Au | 2.882 | 1 | 0.0019 | 0.0035 | 0.0064 | 0.0094 | 0.0140 | 0.0186 | 52% |
| Au–Au | 2.882 | 1 | 0.0019 | 0.0036 | 0.0066 | 0.0097 | 0.0144 | 0.0192 | 53% |
| Au–Au | 2.883 | 1 | 0.0018 | 0.0033 | 0.0060 | 0.0089 | 0.0132 | 0.0175 | 53% |
| Au–Au | 2.883 | 1 | 0.0019 | 0.0036 | 0.0065 | 0.0096 | 0.0144 | 0.0191 | 52% |
| Au–Au | 2.884 | 1 | 0.0019 | 0.0035 | 0.0065 | 0.0096 | 0.0143 | 0.0190 | 52% |
| Au–Au | 2.884 | 1 | 0.0019 | 0.0036 | 0.0066 | 0.0097 | 0.0144 | 0.0192 | 47% |
| Au–Au | 2.884 | 1 | 0.0019 | 0.0037 | 0.0067 | 0.0099 | 0.0148 | 0.0196 | 51% |
| Au–Au | 2.886 | 1 | 0.0019 | 0.0037 | 0.0069 | 0.0101 | 0.0150 | 0.0200 | 45% |
| Au–Au | 2.887 | 1 | 0.0019 | 0.0035 | 0.0064 | 0.0094 | 0.0140 | 0.0187 | 48% |
| Au–Au | 2.887 | 1 | 0.0019 | 0.0038 | 0.0070 | 0.0104 | 0.0155 | 0.0206 | 45% |
| Au–Au | 2.887 | 1 | 0.0019 | 0.0037 | 0.0068 | 0.0100 | 0.0150 | 0.0199 | 50% |
| Au–Au | 2.888 | 1 | 0.0019 | 0.0037 | 0.0068 | 0.0100 | 0.0149 | 0.0198 | 52% |
| Au–Au | 2.889 | 1 | 0.0019 | 0.0037 | 0.0069 | 0.0102 | 0.0152 | 0.0202 | 47% |
| Au–Au | 2.890 | 1 | 0.0019 | 0.0035 | 0.0065 | 0.0095 | 0.0142 | 0.0188 | 51% |
| Au–Au | 2.890 | 1 | 0.0018 | 0.0034 | 0.0063 | 0.0093 | 0.0138 | 0.0183 | 51% |
| Au–Au | 2.891 | 1 | 0.0019 | 0.0038 | 0.0069 | 0.0102 | 0.0152 | 0.0203 | 47% |
| Au–Au | 2.892 | 1 | 0.0020 | 0.0038 | 0.0070 | 0.0104 | 0.0154 | 0.0205 | 51% |
| Au–Au | 2.892 | 1 | 0.0019 | 0.0036 | 0.0066 | 0.0098 | 0.0145 | 0.0193 | 45% |
| Au–Au | 2.894 | 1 | 0.0020 | 0.0039 | 0.0071 | 0.0105 | 0.0157 | 0.0208 | 45% |
| Au–Au | 2.894 | 1 | 0.0018 | 0.0035 | 0.0063 | 0.0093 | 0.0139 | 0.0185 | 47% |
| Au–Au | 2.895 | 1 | 0.0020 | 0.0039 | 0.0072 | 0.0106 | 0.0158 | 0.0210 | 50% |
| Au–Au | 2.895 | 1 | 0.0019 | 0.0037 | 0.0068 | 0.0101 | 0.0150 | 0.0199 | 48% |
| Au–Au | 2.901 | 1 | 0.0020 | 0.0041 | 0.0077 | 0.0113 | 0.0169 | 0.0224 | 43% |
| Au–Au | 2.903 | 1 | 0.0020 | 0.0040 | 0.0075 | 0.0110 | 0.0165 | 0.0219 | 43% |
| Au–Au | 2.903 | 1 | 0.0019 | 0.0037 | 0.0068 | 0.0100 | 0.0149 | 0.0198 | 49% |
| Au–Au | 2.905 | 1 | 0.0020 | 0.0040 | 0.0075 | 0.0110 | 0.0164 | 0.0219 | 48% |
| Au–Au | 2.906 | 1 | 0.0020 | 0.0038 | 0.0071 | 0.0104 | 0.0155 | 0.0206 | 51% |
| Au–Au | 2.908 | 1 | 0.0020 | 0.0040 | 0.0074 | 0.0110 | 0.0163 | 0.0217 | 43% |
| Au–Au | 2.909 | 1 | 0.0020 | 0.0038 | 0.0070 | 0.0103 | 0.0153 | 0.0204 | 41% |
| Au–Au | 2.909 | 1 | 0.0021 | 0.0043 | 0.0081 | 0.0119 | 0.0178 | 0.0236 | 49% |
| Au–Au | 2.909 | 1 | 0.0020 | 0.0041 | 0.0076 | 0.0112 | 0.0167 | 0.0223 | 43% |
| Au–Au | 2.910 | 1 | 0.0020 | 0.0040 | 0.0074 | 0.0109 | 0.0163 | 0.0217 | 41% |
| Au–Au | 2.911 | 1 | 0.0020 | 0.0040 | 0.0074 | 0.0110 | 0.0164 | 0.0218 | 42% |
| Au–Au | 2.913 | 1 | 0.0021 | 0.0042 | 0.0079 | 0.0117 | 0.0174 | 0.0231 | 46% |
| Au–Au | 2.913 | 1 | 0.0020 | 0.0041 | 0.0075 | 0.0111 | 0.0166 | 0.0221 | 42% |
| Au–Au | 2.913 | 1 | 0.0020 | 0.0041 | 0.0075 | 0.0111 | 0.0165 | 0.0220 | 44% |
| Au–Au | 2.913 | 1 | 0.0020 | 0.0039 | 0.0073 | 0.0107 | 0.0160 | 0.0213 | 49% |
| Au–Au | 2.917 | 1 | 0.0021 | 0.0042 | 0.0077 | 0.0115 | 0.0171 | 0.0227 | 43% |
| Au–Au | 2.918 | 1 | 0.0020 | 0.0039 | 0.0072 | 0.0106 | 0.0158 | 0.0210 | 47% |
| Au–Au | 2.920 | 1 | 0.0020 | 0.0039 | 0.0072 | 0.0107 | 0.0159 | 0.0211 | 48% |
| Au–Au | 2.920 | 1 | 0.0020 | 0.0042 | 0.0077 | 0.0114 | 0.0170 | 0.0226 | 42% |
| Au–Au | 2.920 | 1 | 0.0020 | 0.0039 | 0.0071 | 0.0105 | 0.0157 | 0.0208 | 47% |
| Au–Au | 2.921 | 1 | 0.0021 | 0.0042 | 0.0077 | 0.0114 | 0.0170 | 0.0227 | 46% |
| Au–Au | 2.923 | 1 | 0.0021 | 0.0042 | 0.0079 | 0.0116 | 0.0173 | 0.0230 | 38% |
| Au–Au | 2.925 | 1 | 0.0020 | 0.0041 | 0.0076 | 0.0113 | 0.0168 | 0.0224 | 44% |
| Au–Au | 2.927 | 1 | 0.0020 | 0.0041 | 0.0076 | 0.0112 | 0.0167 | 0.0222 | 42% |
| Au–Au | 2.927 | 1 | 0.0021 | 0.0042 | 0.0078 | 0.0116 | 0.0172 | 0.0229 | 42% |
| Au–Au | 2.930 | 1 | 0.0022 | 0.0046 | 0.0085 | 0.0126 | 0.0188 | 0.0251 | 39% |
| Au–Au | 2.932 | 1 | 0.0021 | 0.0044 | 0.0082 | 0.0121 | 0.0180 | 0.0240 | 43% |
| Au–Au | 2.935 | 1 | 0.0021 | 0.0044 | 0.0081 | 0.0120 | 0.0179 | 0.0238 | 46% |
| Au–Au | 2.935 | 1 | 0.0021 | 0.0042 | 0.0078 | 0.0116 | 0.0173 | 0.0230 | 43% |
| Au–Au | 2.938 | 1 | 0.0021 | 0.0044 | 0.0081 | 0.0120 | 0.0179 | 0.0239 | 34% |
| Au–Au | 2.942 | 1 | 0.0021 | 0.0044 | 0.0083 | 0.0123 | 0.0183 | 0.0243 | 40% |
| Au–Au | 2.943 | 1 | 0.0021 | 0.0044 | 0.0082 | 0.0122 | 0.0182 | 0.0242 | 38% |
| Au–Au | 2.944 | 1 | 0.0021 | 0.0044 | 0.0081 | 0.0120 | 0.0179 | 0.0238 | 40% |
| Au–Au | 2.947 | 1 | 0.0021 | 0.0044 | 0.0083 | 0.0123 | 0.0183 | 0.0244 | 37% |
| Au–Au | 2.947 | 1 | 0.0022 | 0.0045 | 0.0085 | 0.0126 | 0.0188 | 0.0250 | 42% |
| Au–Au | 2.952 | 1 | 0.0022 | 0.0048 | 0.0089 | 0.0132 | 0.0197 | 0.0262 | 43% |
| Au–Au | 2.952 | 1 | 0.0021 | 0.0045 | 0.0085 | 0.0125 | 0.0187 | 0.0249 | 37% |
| Au–Au | 2.953 | 1 | 0.0021 | 0.0045 | 0.0083 | 0.0123 | 0.0184 | 0.0244 | 37% |
| Au–Au | 2.958 | 1 | 0.0021 | 0.0045 | 0.0084 | 0.0125 | 0.0186 | 0.0248 | 34% |
| Au–Au | 2.959 | 1 | 0.0022 | 0.0046 | 0.0086 | 0.0128 | 0.0190 | 0.0253 | 38% |
| Au–Au | 2.961 | 1 | 0.0022 | 0.0047 | 0.0089 | 0.0132 | 0.0196 | 0.0261 | 37% |
| Au–Au | 2.964 | 1 | 0.0021 | 0.0045 | 0.0084 | 0.0124 | 0.0184 | 0.0245 | 34% |
| Au–Au | 2.965 | 1 | 0.0022 | 0.0048 | 0.0091 | 0.0134 | 0.0200 | 0.0266 | 39% |
| Au–Au | 2.965 | 1 | 0.0022 | 0.0046 | 0.0086 | 0.0128 | 0.0191 | 0.0254 | 33% |
| Au–Au | 2.965 | 1 | 0.0022 | 0.0046 | 0.0087 | 0.0128 | 0.0191 | 0.0255 | 37% |
| Au–Au | 2.980 | 1 | 0.0022 | 0.0045 | 0.0085 | 0.0126 | 0.0188 | 0.0250 | 32% |
| Au–Au | 2.984 | 1 | 0.0023 | 0.0051 | 0.0096 | 0.0142 | 0.0212 | 0.0282 | 33% |
| Au–Au | 3.072 | 1 | 0.0026 | 0.0062 | 0.0119 | 0.0177 | 0.0264 | 0.0352 | 13% |
| Au–Au | 3.174 | 1 | 0.0028 | 0.0073 | 0.0140 | 0.0208 | 0.0311 | 0.0414 | 5% |
| Au–Au | 3.210 | 1 | 0.0031 | 0.0081 | 0.0156 | 0.0233 | 0.0348 | 0.0464 | 17% |
| Au–Au | 3.238 | 1 | 0.0032 | 0.0086 | 0.0167 | 0.0248 | 0.0371 | 0.0494 | 13% |
| Au–Au | 3.242 | 1 | 0.0031 | 0.0082 | 0.0158 | 0.0235 | 0.0352 | 0.0469 | 12% |
| Au–Au | 3.280 | 1 | 0.0033 | 0.0088 | 0.0170 | 0.0253 | 0.0378 | 0.0504 | 11% |
| Hg–Au | 2.848 | 1 | 0.0017 | 0.0030 | 0.0055 | 0.0081 | 0.0120 | 0.0160 | 56% |
| Hg–Au | 2.871 | 1 | 0.0018 | 0.0033 | 0.0060 | 0.0088 | 0.0131 | 0.0174 | 58% |
| Hg–Au | 2.888 | 1 | 0.0019 | 0.0035 | 0.0064 | 0.0095 | 0.0141 | 0.0188 | 50% |
| Hg–Au | 2.892 | 1 | 0.0019 | 0.0036 | 0.0067 | 0.0099 | 0.0147 | 0.0196 | 50% |
| Hg–Au | 2.893 | 1 | 0.0019 | 0.0035 | 0.0065 | 0.0096 | 0.0143 | 0.0190 | 50% |
| Hg–Au | 2.904 | 1 | 0.0020 | 0.0039 | 0.0071 | 0.0105 | 0.0157 | 0.0208 | 49% |
| Hg–Au | 2.916 | 1 | 0.0020 | 0.0040 | 0.0073 | 0.0109 | 0.0162 | 0.0215 | 46% |
| Hg–Au | 2.925 | 1 | 0.0021 | 0.0042 | 0.0078 | 0.0115 | 0.0171 | 0.0228 | 48% |
| Hg–Au | 2.926 | 1 | 0.0021 | 0.0044 | 0.0082 | 0.0121 | 0.0180 | 0.0239 | 42% |
| Hg–Au | 2.927 | 1 | 0.0021 | 0.0041 | 0.0077 | 0.0113 | 0.0169 | 0.0224 | 49% |
| Hg–Au | 2.931 | 1 | 0.0020 | 0.0041 | 0.0075 | 0.0111 | 0.0166 | 0.0220 | 46% |
| Hg–Au | 2.937 | 1 | 0.0021 | 0.0042 | 0.0079 | 0.0117 | 0.0174 | 0.0231 | 44% |
| Hg–Au | 2.943 | 1 | 0.0021 | 0.0043 | 0.0081 | 0.0119 | 0.0178 | 0.0237 | 45% |
| Hg–Au | 2.967 | 1 | 0.0022 | 0.0048 | 0.0091 | 0.0135 | 0.0201 | 0.0268 | 40% |
| Hg–Au | 2.968 | 1 | 0.0022 | 0.0046 | 0.0087 | 0.0129 | 0.0192 | 0.0255 | 42% |
| Hg–Au | 2.970 | 1 | 0.0021 | 0.0043 | 0.0081 | 0.0120 | 0.0178 | 0.0237 | 43% |
| Hg–Au | 2.972 | 1 | 0.0022 | 0.0045 | 0.0085 | 0.0126 | 0.0187 | 0.0249 | 38% |
| Hg–Au | 2.980 | 1 | 0.0023 | 0.0050 | 0.0094 | 0.0140 | 0.0209 | 0.0278 | 33% |
| Hg–Au | 2.981 | 1 | 0.0023 | 0.0051 | 0.0096 | 0.0142 | 0.0212 | 0.0282 | 37% |
| Hg–Au | 2.998 | 1 | 0.0024 | 0.0055 | 0.0104 | 0.0155 | 0.0231 | 0.0307 | 34% |
| Hg–Au | 3.009 | 1 | 0.0024 | 0.0053 | 0.0100 | 0.0148 | 0.0221 | 0.0294 | 35% |
| Hg–Au | 3.046 | 1 | 0.0025 | 0.0057 | 0.0109 | 0.0162 | 0.0242 | 0.0322 | 32% |
| Hg–Au | 3.047 | 1 | 0.0025 | 0.0059 | 0.0112 | 0.0166 | 0.0248 | 0.0330 | 28% |
| Hg–Au | 3.059 | 1 | 0.0025 | 0.0060 | 0.0114 | 0.0170 | 0.0253 | 0.0337 | 25% |
| Hg–Au | 3.062 | 1 | 0.0026 | 0.0061 | 0.0117 | 0.0174 | 0.0259 | 0.0345 | 27% |
| Hg–Au | 3.066 | 1 | 0.0023 | 0.0050 | 0.0095 | 0.0141 | 0.0210 | 0.0280 | 28% |
| Hg–Au | 3.079 | 1 | 0.0026 | 0.0063 | 0.0120 | 0.0178 | 0.0266 | 0.0355 | 25% |
| Tl–Au | 2.884 | 1 | 0.0018 | 0.0034 | 0.0062 | 0.0092 | 0.0136 | 0.0181 | 56% |
| Tl–Au | 2.906 | 1 | 0.0018 | 0.0036 | 0.0066 | 0.0097 | 0.0144 | 0.0191 | 52% |
| Tl–Au | 2.914 | 1 | 0.0019 | 0.0036 | 0.0067 | 0.0098 | 0.0146 | 0.0194 | 54% |
| Tl–Au | 2.917 | 1 | 0.0019 | 0.0036 | 0.0065 | 0.0096 | 0.0143 | 0.0191 | 52% |
| Tl–Au | 2.923 | 1 | 0.0019 | 0.0039 | 0.0072 | 0.0106 | 0.0158 | 0.0210 | 50% |
| Tl–Au | 2.951 | 1 | 0.0021 | 0.0042 | 0.0078 | 0.0116 | 0.0173 | 0.0230 | 49% |
| Tl–Au | 2.959 | 1 | 0.0020 | 0.0042 | 0.0077 | 0.0114 | 0.0170 | 0.0227 | 48% |
| Tl–Au | 2.975 | 1 | 0.0022 | 0.0048 | 0.0090 | 0.0133 | 0.0199 | 0.0265 | 45% |
| Tl–Au | 2.981 | 1 | 0.0021 | 0.0043 | 0.0080 | 0.0119 | 0.0177 | 0.0236 | 46% |
| Tl–Au | 2.988 | 1 | 0.0022 | 0.0048 | 0.0091 | 0.0135 | 0.0201 | 0.0267 | 41% |
| Tl–Au | 2.990 | 1 | 0.0022 | 0.0046 | 0.0087 | 0.0128 | 0.0191 | 0.0255 | 41% |
| Tl–Au | 3.011 | 1 | 0.0022 | 0.0047 | 0.0088 | 0.0130 | 0.0194 | 0.0258 | 40% |
| Tl–Au | 3.020 | 1 | 0.0022 | 0.0047 | 0.0088 | 0.0130 | 0.0194 | 0.0259 | 38% |
| Tl–Au | 3.030 | 1 | 0.0023 | 0.0050 | 0.0093 | 0.0138 | 0.0207 | 0.0275 | 42% |
| Tl–Au | 3.081 | 1 | 0.0023 | 0.0054 | 0.0103 | 0.0153 | 0.0228 | 0.0304 | 32% |
| Tl–Au | 3.097 | 1 | 0.0024 | 0.0057 | 0.0108 | 0.0161 | 0.0240 | 0.0319 | 29% |
| Tl–Au | 3.161 | 1 | 0.0026 | 0.0063 | 0.0119 | 0.0177 | 0.0265 | 0.0352 | 24% |

Where a shell is narrow, a measurement sees its thermal σ² and the static variance of its lengths added together. By kind, and split at any gap of over 0.2 Å, these are:

| Pair | Contacts in the primitive cell | Mean length (Å) | Static variance (Å²) | Thermal σ² at 20 K (Å²) | At 300 K | Range of lengths (Å) | Range of σ² at 300 K |
| --- | --- | --- | --- | --- | --- | --- | --- |
| Na–Na | 1 | 2.867 | 0.0000 | 0.0066 | 0.0159 | 2.867 to 2.867 | 0.0159 to 0.0159 |
| Na–Ag | 2 | 2.853 | 0.0010 | 0.0045 | 0.0122 | 2.822 to 2.884 | 0.0113 to 0.0132 |
| Na–Au | 36 | 2.970 | 0.0066 | 0.0044 | 0.0138 | 2.869 to 3.178 | 0.0110 to 0.0189 |
| Na–Hg | 6 | 2.903 | 0.0007 | 0.0040 | 0.0111 | 2.872 to 2.948 | 0.0103 to 0.0126 |
| Na–Tl | 2 | 2.913 | 0.0029 | 0.0037 | 0.0100 | 2.860 to 2.967 | 0.0091 to 0.0110 |
| Zn–Zn from 2.81 Å | 12 | 2.909 | 0.0022 | 0.0039 | 0.0151 | 2.812 to 2.988 | 0.0138 to 0.0169 |
| Zn–Zn from 3.22 Å | 5 | 3.263 | 0.0014 | 0.0045 | 0.0206 | 3.216 to 3.326 | 0.0193 to 0.0219 |
| Zn–Ag | 1 | 2.850 | 0.0000 | 0.0038 | 0.0168 | 2.850 to 2.850 | 0.0168 to 0.0168 |
| Zn–Au from 2.65 Å | 107 | 2.741 | 0.0046 | 0.0028 | 0.0117 | 2.653 to 2.958 | 0.0081 to 0.0231 |
| Zn–Au from 3.23 Å | 1 | 3.230 | 0.0000 | 0.0042 | 0.0269 | 3.230 to 3.230 | 0.0269 to 0.0269 |
| Tl–Zn | 1 | 2.982 | 0.0000 | 0.0030 | 0.0132 | 2.982 to 2.982 | 0.0132 to 0.0132 |
| Ag–Au | 26 | 2.967 | 0.0092 | 0.0027 | 0.0147 | 2.832 to 3.152 | 0.0090 to 0.0236 |
| Ag–Hg | 3 | 2.874 | 0.0009 | 0.0022 | 0.0097 | 2.832 to 2.903 | 0.0087 to 0.0104 |
| Tl–Ag | 4 | 2.875 | 0.0004 | 0.0021 | 0.0092 | 2.851 to 2.903 | 0.0086 to 0.0101 |
| Au–Au | 113 | 2.910 | 0.0068 | 0.0020 | 0.0108 | 2.778 to 3.280 | 0.0063 to 0.0253 |
| Hg–Au | 27 | 2.963 | 0.0041 | 0.0022 | 0.0128 | 2.848 to 3.079 | 0.0081 to 0.0178 |
| Tl–Au | 17 | 2.988 | 0.0052 | 0.0021 | 0.0125 | 2.884 to 3.161 | 0.0092 to 0.0177 |

#### Pair distribution

Every pair within 13.5 Å adds a Gaussian of variance σ² at its distance. With ρᵢⱼ(r) the pairs of two elements per Å and per atom, each counted from both of its atoms, ρ the atoms per Å³ and w an element's weight, G(r) = Σ wᵢ·wⱼ·ρᵢⱼ(r)/(⟨w⟩²·r) − 4πr·ρ. Here ρ = 1/16.717. For X-rays w is taken as the atomic number, and for neutrons it is the natural element's scattering length in pymatgen's table. At 300 K, in 1/Å²:

| r (Å) | X-rays | neutrons |
| --- | --- | --- |
| 1.20 | −0.90 | −0.90 |
| 1.30 | −0.98 | −0.98 |
| 1.40 | −1.05 | −1.05 |
| 1.50 | −1.13 | −1.13 |
| 1.60 | −1.20 | −1.20 |
| 1.70 | −1.28 | −1.28 |
| 1.80 | −1.35 | −1.35 |
| 1.90 | −1.43 | −1.43 |
| 2.00 | −1.50 | −1.50 |
| 2.10 | −1.58 | −1.58 |
| 2.20 | −1.65 | −1.65 |
| 2.30 | −1.73 | −1.73 |
| 2.40 | −1.77 | −1.76 |
| 2.50 | −1.52 | −1.37 |
| 2.60 | −0.21 | 0.42 |
| 2.70 | 2.69 | 3.54 |
| 2.80 | 7.35 | 7.32 |
| 2.90 | 9.42 | 8.76 |
| 3.00 | 5.57 | 5.26 |
| 3.10 | 1.04 | 1.07 |
| 3.20 | −1.15 | −1.09 |
| 3.30 | −1.95 | −1.94 |
| 3.40 | −2.28 | −2.29 |
| 3.50 | −2.40 | −2.43 |
| 3.60 | −2.37 | −2.41 |
| 3.70 | −2.22 | −2.24 |
| 3.80 | −1.96 | −1.90 |
| 3.90 | −1.34 | −1.24 |
| 4.00 | −0.32 | −0.32 |
| 4.10 | 0.25 | 0.11 |
| 4.20 | −0.36 | −0.53 |
| 4.30 | −1.41 | −1.56 |
| 4.40 | −1.95 | −2.13 |
| 4.50 | −1.97 | −2.22 |
| 4.60 | −1.70 | −1.88 |
| 4.70 | −0.83 | −0.68 |
| 4.80 | 1.21 | 1.82 |
| 4.90 | 4.25 | 4.95 |
| 5.00 | 6.25 | 6.50 |
| 5.10 | 5.18 | 4.93 |
| 5.20 | 2.15 | 1.70 |
| 5.30 | −0.31 | −0.81 |
| 5.40 | −1.52 | −1.92 |
| 5.50 | −1.92 | −2.04 |
| 5.60 | −1.59 | −1.38 |
| 5.70 | −0.62 | −0.27 |
| 5.80 | 0.08 | 0.29 |
| 5.90 | −0.24 | −0.24 |
| 6.00 | −1.02 | −1.11 |
| 6.10 | −1.52 | −1.53 |
| 6.20 | −1.42 | −1.32 |
| 6.30 | −0.43 | −0.30 |
| 6.40 | 1.31 | 1.32 |
| 6.50 | 2.29 | 2.18 |
| 6.60 | 1.20 | 1.09 |
| 6.70 | −1.01 | −1.05 |
| 6.80 | −2.54 | −2.50 |
| 6.90 | −2.83 | −2.76 |
| 7.00 | −2.43 | −2.37 |
| 7.10 | −1.83 | −1.84 |
| 7.20 | −1.01 | −1.10 |
| 7.30 | 0.14 | 0.06 |
| 7.40 | 1.49 | 1.65 |
| 7.50 | 3.19 | 3.67 |
| 7.60 | 5.06 | 5.55 |
| 7.70 | 5.51 | 5.63 |
| 7.80 | 3.36 | 3.14 |
| 7.90 | −0.09 | −0.36 |
| 8.00 | −2.60 | −2.80 |

#### Kinetic energies and isotopes

An atom's kinetic energy K is half of its share of every mode's energy, and its mean force constant is its mass times its mean square angular frequency. K exceeds the classical 3kT/2 by an amount that, when hot, goes as the force constant over the mass, so among one element's sites the stiffest draws the heavy isotopes most. Modes too soft to count elsewhere are given their classical energy here. For a nominal isotope one unit heavier than the element's mean mass m, whether or not it has one, ln β = (K/kT − 3/2)/(m + 1), to first order in the mass. For the first site below at 300 K that is (42.505/25.852 − 1.5)/(22.99 + 1) = 6.01×10⁻³. Between two phases at equilibrium the difference of their 1000 ln β is the vibrational part of the fractionation, per thousand. In the heaviest elements the nucleus's size matters more.

| Element | Atoms | Nearest neighbour (Å) | K at 20 K (meV) | K at 300 K | K at 600 K | Force constant (N/m) | 1000 ln β at 300 K | At 600 K |
| --- | --- | --- | --- | --- | --- | --- | --- | --- |
| Na | 1 | 2.860 | 20.679 | 42.505 | 79.449 | 69 | 6.01 | 1.53 |
| Na | 1 | 2.872 | 21.556 | 42.780 | 79.590 | 75 | 6.45 | 1.64 |
| Na | 1 | 2.822 | 19.853 | 42.206 | 79.294 | 64 | 5.53 | 1.40 |
| Na | 1 | 2.869 | 21.286 | 42.693 | 79.545 | 73 | 6.31 | 1.60 |
| Zn | 1 | 2.674 | 13.231 | 40.370 | 78.358 | 83 | 0.93 | 0.23 |
| Zn | 1 | 2.684 | 12.401 | 40.170 | 78.257 | 73 | 0.81 | 0.20 |
| Zn | 1 | 2.703 | 12.408 | 40.182 | 78.262 | 73 | 0.82 | 0.21 |
| Zn | 1 | 2.656 | 13.213 | 40.366 | 78.356 | 83 | 0.93 | 0.23 |
| Zn | 1 | 2.678 | 13.339 | 40.396 | 78.371 | 85 | 0.94 | 0.24 |
| Zn | 1 | 2.678 | 13.116 | 40.334 | 78.340 | 81 | 0.91 | 0.23 |
| Zn | 1 | 2.662 | 13.957 | 40.551 | 78.450 | 93 | 1.03 | 0.26 |
| Zn | 1 | 2.664 | 13.516 | 40.436 | 78.391 | 87 | 0.97 | 0.24 |
| Zn | 1 | 2.654 | 13.673 | 40.479 | 78.413 | 89 | 0.99 | 0.25 |
| Zn | 1 | 2.721 | 12.387 | 40.167 | 78.255 | 73 | 0.81 | 0.20 |
| Zn | 1 | 2.653 | 13.779 | 40.507 | 78.428 | 91 | 1.01 | 0.25 |
| Zn | 1 | 2.682 | 11.349 | 39.954 | 78.147 | 61 | 0.69 | 0.17 |
| Ag | 1 | 2.822 | 9.741 | 39.676 | 78.007 | 77 | 0.32 | 0.08 |
| Ag | 1 | 2.832 | 9.872 | 39.688 | 78.013 | 78 | 0.32 | 0.08 |
| Ag | 1 | 2.832 | 9.768 | 39.677 | 78.007 | 77 | 0.32 | 0.08 |
| Au | 1 | 2.727 | 7.429 | 39.319 | 77.828 | 85 | 0.11 | 0.03 |
| Au | 1 | 2.763 | 7.088 | 39.266 | 77.801 | 77 | 0.10 | 0.02 |
| Au | 1 | 2.711 | 7.825 | 39.375 | 77.856 | 94 | 0.12 | 0.03 |
| Au | 1 | 2.674 | 7.654 | 39.347 | 77.842 | 89 | 0.11 | 0.03 |
| Au | 1 | 2.678 | 8.066 | 39.416 | 77.877 | 100 | 0.12 | 0.03 |
| Au | 1 | 2.654 | 8.171 | 39.428 | 77.882 | 102 | 0.13 | 0.03 |
| Au | 1 | 2.677 | 7.282 | 39.299 | 77.817 | 82 | 0.10 | 0.03 |
| Au | 1 | 2.708 | 7.404 | 39.311 | 77.824 | 84 | 0.10 | 0.03 |
| Au | 1 | 2.693 | 7.666 | 39.347 | 77.842 | 89 | 0.11 | 0.03 |
| Au | 1 | 2.678 | 7.806 | 39.366 | 77.851 | 92 | 0.11 | 0.03 |
| Au | 1 | 2.664 | 8.246 | 39.442 | 77.889 | 104 | 0.13 | 0.03 |
| Au | 1 | 2.654 | 8.089 | 39.420 | 77.879 | 101 | 0.13 | 0.03 |
| Au | 1 | 2.694 | 7.412 | 39.312 | 77.824 | 84 | 0.10 | 0.03 |
| Au | 1 | 2.691 | 7.247 | 39.291 | 77.814 | 81 | 0.10 | 0.03 |
| Au | 1 | 2.713 | 7.846 | 39.375 | 77.856 | 94 | 0.12 | 0.03 |
| Au | 1 | 2.680 | 7.613 | 39.344 | 77.840 | 89 | 0.11 | 0.03 |
| Au | 1 | 2.695 | 8.057 | 39.420 | 77.878 | 101 | 0.13 | 0.03 |
| Au | 1 | 2.706 | 8.176 | 39.430 | 77.883 | 102 | 0.13 | 0.03 |
| Au | 1 | 2.712 | 7.306 | 39.299 | 77.817 | 82 | 0.10 | 0.03 |
| Au | 1 | 2.683 | 7.231 | 39.288 | 77.812 | 80 | 0.10 | 0.03 |
| Au | 1 | 2.677 | 7.863 | 39.379 | 77.857 | 94 | 0.12 | 0.03 |
| Au | 1 | 2.719 | 7.933 | 39.391 | 77.864 | 96 | 0.12 | 0.03 |
| Au | 1 | 2.682 | 9.103 | 39.602 | 77.970 | 130 | 0.16 | 0.04 |
| Au | 1 | 2.698 | 8.309 | 39.454 | 77.895 | 106 | 0.13 | 0.03 |
| Au | 1 | 2.711 | 7.402 | 39.308 | 77.822 | 83 | 0.10 | 0.03 |
| Au | 1 | 2.697 | 7.365 | 39.311 | 77.824 | 84 | 0.10 | 0.03 |
| Au | 1 | 2.694 | 7.969 | 39.394 | 77.865 | 97 | 0.12 | 0.03 |
| Au | 1 | 2.676 | 8.151 | 39.425 | 77.881 | 102 | 0.13 | 0.03 |
| Au | 1 | 2.684 | 8.592 | 39.502 | 77.920 | 114 | 0.14 | 0.04 |
| Au | 1 | 2.674 | 7.895 | 39.391 | 77.864 | 96 | 0.12 | 0.03 |
| Au | 1 | 2.742 | 7.560 | 39.336 | 77.836 | 88 | 0.11 | 0.03 |
| Au | 1 | 2.679 | 7.463 | 39.332 | 77.834 | 87 | 0.11 | 0.03 |
| Au | 1 | 2.743 | 8.065 | 39.419 | 77.878 | 101 | 0.13 | 0.03 |
| Au | 1 | 2.653 | 7.916 | 39.389 | 77.863 | 96 | 0.12 | 0.03 |
| Au | 1 | 2.656 | 8.200 | 39.433 | 77.885 | 103 | 0.13 | 0.03 |
| Au | 1 | 2.662 | 8.178 | 39.437 | 77.887 | 104 | 0.13 | 0.03 |
| Hg | 1 | 2.832 | 7.382 | 39.306 | 77.821 | 84 | 0.10 | 0.03 |
| Hg | 1 | 2.879 | 7.387 | 39.304 | 77.820 | 84 | 0.10 | 0.03 |
| Hg | 1 | 2.848 | 7.607 | 39.340 | 77.838 | 90 | 0.11 | 0.03 |
| Tl | 1 | 2.851 | 7.595 | 39.337 | 77.837 | 91 | 0.11 | 0.03 |
| Tl | 1 | 2.860 | 7.722 | 39.366 | 77.852 | 96 | 0.11 | 0.03 |

### Limits

As a test, six supercells were drawn from the harmonic phonons' own distribution of displacements, with zero-point motion. This is the rms force that the harmonic constants miss in them, as a share of the whole, at the first of 100, 300 and 600 K where it passes 40%. The test's supercell is smaller than the phonons', and has harmonic constants of its own. A large share need not shift an element's mean frequency much.

| T (K) | All atoms of ordering F2-166 | Au | Zn | Na | Tl | Hg | Ag |
| --- | --- | --- | --- | --- | --- | --- | --- |
| 600 | 46% | 47% | 45% | 30% | 40% | 47% | 44% |

| T (K) | All atoms of ordering F2-1 | Na | Zn | Ag | Au | Hg | Tl |
| --- | --- | --- | --- | --- | --- | --- | --- |
| 600 | 47% | 28% | 46% | 44% | 48% | 46% | 47% |

| T (K) | All atoms of ordering F2-435 | Au | Na | Tl | Zn | Hg | Ag |
| --- | --- | --- | --- | --- | --- | --- | --- |
| 600 | 47% | 47% | 28% | 52% | 49% | 42% | 49% |

The motion is harmonic, so the peaks are symmetric. These values have no error bar of their own. In ordering F2-166 46% of the rms force at 600 K isn't harmonic, so its values at that temperature and above are rough. In ordering F2-1 47% of the rms force at 600 K isn't harmonic, so its values at that temperature and above are rough. In ordering F2-435 47% of the rms force at 600 K isn't harmonic, so its values at that temperature and above are rough. No separate long-range electric term is added to the phonons, so the splitting of longitudinal from transverse optical modes is missing at Γ and rough near it. Neutrons are strongly absorbed by natural Hg, and that absorption is left out.

